# Simulated properties of AlCrGaAgBr8O, polymorph F2

The nominal charges in AlCrGaAgBr8O are Al +3, Cr +3, Ga +3, Ag +1, Br -1 and O -2. A structure search gave the polymorphs and their orderings their names. “The learned potential” is the interatomic potential of that search. Our DFT code, like VASP, is a plane-wave DFT code. r²SCAN+EpsX is a hybrid whose share of exact exchange is set by the crystal's calculated ε∞. These logs supplement a report on the compound, whose other calculations supply the inputs that aren't derived here.

F2-15, an ordering of polymorph F2, as relaxed in r²SCAN+rVV10 with no U, in fractional coordinates:
P1; a 8.999, b 13.470, c 13.683, α 112.9, β 96.6, γ 96.7
Al 0.931 0.505 0.322
Al 0.378 0.207 0.742
Al 0.431 0.005 0.322
Al 0.878 0.706 0.741
Cr 0.582 0.163 0.905
Cr 0.919 0.337 0.095
Cr 0.082 0.663 0.905
Cr 0.419 0.836 0.094
Ga 0.570 0.990 0.674
Ga 0.130 0.293 0.261
Ga 0.070 0.490 0.674
Ga 0.630 0.793 0.261
Ag 0.314 0.557 0.260
Ag 0.181 0.948 0.741
Ag 0.814 0.057 0.260
Ag 0.682 0.448 0.741
Br 0.788 0.503 0.162
Br 0.284 0.990 0.440
Br 0.220 0.509 0.557
Br 0.323 0.774 0.898
Br 0.383 0.837 0.616
Br 0.713 0.997 0.839
Br 0.179 0.725 0.102
Br 0.570 0.699 0.366
Br 0.930 0.802 0.637
Br 0.448 0.326 0.928
Br 0.146 0.440 0.071
Br 0.110 0.662 0.384
Br 0.625 0.632 0.699
Br 0.356 0.060 0.929
Br 0.052 0.174 0.072
Br 0.882 0.874 0.303
Br 0.288 0.003 0.162
Br 0.784 0.490 0.441
Br 0.720 0.010 0.557
Br 0.822 0.275 0.898
Br 0.883 0.336 0.616
Br 0.212 0.497 0.839
Br 0.679 0.225 0.102
Br 0.070 0.198 0.365
Br 0.429 0.302 0.638
Br 0.949 0.826 0.927
Br 0.646 0.939 0.071
Br 0.610 0.162 0.384
Br 0.125 0.131 0.699
Br 0.856 0.560 0.929
Br 0.552 0.674 0.072
Br 0.383 0.374 0.303
O 0.996 0.384 0.250
O 0.503 0.120 0.751
O 0.496 0.884 0.250
O 0.003 0.619 0.751
Al has 4 Br/O at 1.75–2.39 Å; Cr has 6 Br/O at 1.98–2.56 Å; Ga has 4 Br/O at 1.85–2.43 Å; Ag has 4 Br at 2.61–2.87 Å.
By those neighbours, no two Al share an anion; the Cr polyhedra share edges with one another and form isolated groups; no two Ga share an anion; no two Ag share an anion. All the bonds between cations and anions together form chains.

F2-3, an ordering of polymorph F2, as relaxed in r²SCAN+rVV10 with no U, in fractional coordinates:
P1; a 8.997, b 13.454, c 13.674, α 112.9, β 96.6, γ 96.7
Al 0.568 0.996 0.679
Al 0.123 0.293 0.258
Al 0.377 0.206 0.742
Al 0.622 0.793 0.259
Cr 0.581 0.163 0.906
Cr 0.918 0.337 0.095
Cr 0.082 0.663 0.905
Cr 0.418 0.836 0.094
Ga 0.930 0.509 0.326
Ga 0.071 0.488 0.673
Ga 0.430 0.009 0.326
Ga 0.871 0.707 0.738
Ag 0.318 0.552 0.259
Ag 0.183 0.945 0.740
Ag 0.818 0.051 0.259
Ag 0.684 0.445 0.741
Br 0.788 0.503 0.161
Br 0.279 0.990 0.443
Br 0.220 0.508 0.555
Br 0.323 0.774 0.898
Br 0.389 0.840 0.617
Br 0.711 0.997 0.838
Br 0.177 0.725 0.102
Br 0.570 0.698 0.364
Br 0.929 0.803 0.633
Br 0.447 0.326 0.927
Br 0.144 0.440 0.071
Br 0.116 0.663 0.384
Br 0.618 0.627 0.696
Br 0.355 0.060 0.929
Br 0.051 0.173 0.072
Br 0.875 0.868 0.302
Br 0.288 0.003 0.160
Br 0.781 0.489 0.444
Br 0.716 0.011 0.560
Br 0.821 0.275 0.898
Br 0.885 0.334 0.615
Br 0.212 0.496 0.839
Br 0.677 0.225 0.102
Br 0.071 0.197 0.362
Br 0.430 0.300 0.637
Br 0.949 0.826 0.927
Br 0.645 0.939 0.071
Br 0.616 0.163 0.383
Br 0.124 0.130 0.700
Br 0.854 0.561 0.929
Br 0.551 0.673 0.073
Br 0.375 0.368 0.300
O 0.997 0.380 0.249
O 0.501 0.117 0.749
O 0.497 0.880 0.249
O 0.006 0.618 0.751
Al has 4 Br/O at 1.75–2.39 Å; Cr has 6 Br/O at 1.96–2.56 Å; Ga has 4 Br/O at 1.84–2.43 Å; Ag has 4 Br at 2.61–2.86 Å.
By those neighbours, the Al polyhedra share corners with one another and form isolated groups; the Cr polyhedra share edges with one another and form isolated groups; the Ga polyhedra share corners with one another and form isolated groups; no two Ag share an anion. All the bonds between cations and anions together form chains.

F2-20, an ordering of polymorph F2, as relaxed in r²SCAN+rVV10 with no U, in fractional coordinates:
P1; a 9.010, b 13.481, c 13.666, α 112.9, β 96.5, γ 96.8
Al 0.570 0.996 0.678
Al 0.069 0.495 0.678
Al 0.432 0.004 0.322
Al 0.622 0.794 0.258
Cr 0.582 0.164 0.906
Cr 0.917 0.337 0.095
Cr 0.082 0.664 0.906
Cr 0.418 0.837 0.094
Ga 0.929 0.511 0.327
Ga 0.128 0.292 0.261
Ga 0.371 0.208 0.739
Ga 0.871 0.708 0.740
Ag 0.314 0.555 0.259
Ag 0.187 0.944 0.740
Ag 0.816 0.054 0.259
Ag 0.687 0.443 0.742
Br 0.788 0.504 0.161
Br 0.283 0.990 0.440
Br 0.216 0.509 0.559
Br 0.322 0.775 0.898
Br 0.390 0.839 0.616
Br 0.711 0.997 0.838
Br 0.179 0.725 0.103
Br 0.569 0.699 0.362
Br 0.931 0.803 0.636
Br 0.448 0.326 0.928
Br 0.144 0.439 0.071
Br 0.116 0.665 0.385
Br 0.619 0.627 0.699
Br 0.354 0.061 0.930
Br 0.051 0.174 0.072
Br 0.874 0.869 0.300
Br 0.289 0.003 0.162
Br 0.778 0.494 0.445
Br 0.719 0.009 0.560
Br 0.821 0.275 0.897
Br 0.889 0.339 0.616
Br 0.211 0.497 0.838
Br 0.677 0.225 0.102
Br 0.070 0.196 0.365
Br 0.432 0.303 0.635
Br 0.948 0.826 0.929
Br 0.644 0.940 0.070
Br 0.612 0.159 0.384
Br 0.119 0.127 0.697
Br 0.855 0.561 0.930
Br 0.552 0.675 0.072
Br 0.381 0.373 0.303
O 0.993 0.381 0.249
O 0.505 0.117 0.750
O 0.498 0.883 0.251
O 0.005 0.617 0.750
Al has 4 Br/O at 1.75–2.39 Å; Cr has 6 Br/O at 1.96–2.56 Å; Ga has 4 Br/O at 1.85–2.43 Å; Ag has 4 Br at 2.61–2.88 Å.
By those neighbours, the Al polyhedra share corners with one another and form isolated groups; the Cr polyhedra share edges with one another and form isolated groups; the Ga polyhedra share corners with one another and form isolated groups; no two Ag share an anion. All the bonds between cations and anions together form chains.

A calculation below may use another cell or other axes, or relax the structure again.

## Magnetism of AlCrGaAgBr8O, polymorph F2

These runs look for the magnetic ground state. They fix a Hubbard U, try several fillings of the open shells, and go on to compare spin orders where there are any to compare.

Starting structure, polymorph F2 (state F2-1), as r²SCAN+rVV10 relaxed it
atoms  volume (Å³ an atom)
26     28.799

Our DFT code, linear response in r²SCAN+U, polymorph F2, in a first state, with U in = Cr 4.0 eV, cell repeated 1×1×1
Crystal: 26 atoms, lattice volume = 748.783 Å³
Cr (atom 4 and its equivalents): n₀ = 4.4192, χ₀ = -0.3120 eV⁻¹, χ = -0.1454 eV⁻¹, U = 3.670 eV

Our DFT code, linear response in r²SCAN+U, polymorph F2, in the lowest state of the search below, with U in = Cr 3.67 eV, cell repeated 1×1×1
Crystal: 26 atoms, lattice volume = 748.783 Å³
Cr (atom 4 and its equivalents): n₀ = 4.4265, χ₀ = -0.3163 eV⁻¹, χ = -0.1467 eV⁻¹, U = 3.657 eV

U by element, polymorph F2. The U used comes from the state before the last search, as the mean over that element's sites, and the last column is how far it moves when recalculated in that search's lowest state
element  U used (eV)  from             change (eV)
Cr       3.67         linear response  -0.01

Occupation-matrix control in r²SCAN+U, polymorph F2, Cr with 3 electrons: 12 of 12 starts converged, and the lowest 10 end within 1 meV an ion of each other
above lowest (eV an ion)  gap (eV)  moments (μB)
0.0000                    1.39      Cr +2.63,+2.63

Our DFT code, U-ramping in r²SCAN+U, polymorph F2 (some columns)
ramp step   1: up U = 0.0000 eV  F+E_penalty+E_count = -76482.97477065 eV  (n_scf = 18, accepted)
ramp step   2: up U = 0.2500 eV  F+E_penalty+E_count = -76482.69157927 eV  (n_scf = 11, accepted)
ramp step   3: up U = 0.5000 eV  F+E_penalty+E_count = -76482.41034147 eV  (n_scf = 10, accepted)
ramp step   4: up U = 1.0000 eV  F+E_penalty+E_count = -76481.85370420 eV  (n_scf = 11, accepted)
ramp step   5: up U = 1.5000 eV  F+E_penalty+E_count = -76481.30484268 eV  (n_scf = 11, accepted)
ramp step   6: up U = 2.2500 eV  F+E_penalty+E_count = -76480.49621475 eV  (n_scf = 11, accepted)
ramp step   7: up U = 3.0000 eV  F+E_penalty+E_count = -76479.70551418 eV  (n_scf = 11, accepted)
ramp step   8: up U = 3.6700 eV  F+E_penalty+E_count = -76479.01487741 eV  (n_scf = 13, accepted)

The routes to the ground state at that U, polymorph F2. Each is named for its start, which the run is free to leave. The fillings tried have the nominal charge's count of electrons, or one within an electron of it. Where none of them beat the state that the search began with, an element's lowest filling is that state's
route                          E (eV)        gap (eV)  moments (μB)
lowest of all                  -76479.01488  1.39      Cr +2.63,+2.63
each element's lowest filling  -76479.01488  1.391     Cr +2.63,+2.63
Our code's search              -76479.01488  1.39      Cr +2.63,+2.63
U-ramping                      -76479.01488  1.39      Cr +2.63,+2.63

Unlike fillings after relaxation of the cell and atoms in r²SCAN+U+D4, polymorph F2. The spin orders are calculated on filling 1
state      atoms  volume (Å³ an atom)  space group  E (eV)        gap (eV)  moments (μB)
filling 1  26     29.746               P-1          -76481.53658  1.261     Cr +2.67,+2.67
filling 2  26     29.633               P-1          -76479.01282  1.307     Cr +0.97,+0.97

The same in HSE06+D4, polymorph F2
state      E (eV)        gap (eV)  moments (μB)
filling 1  -76309.01273  2.537     Cr +2.56,+2.56
filling 2  -76306.7843   2.93      Cr +0.88,+0.88

The primitive cell to which the supercells and wavevectors below refer, and its spins, polymorph F2
a =   7.6856   0.0196   0.0177  (Å; length 7.686)
b =  -3.2864   7.9497  -0.0503  (Å; length 8.602)
c =  -1.9700  -1.3884  12.6477  (Å; length 12.875)
element  fractional position   moment (μB)
Cr       0.8390 0.4185 0.0940  +2.67
Cr       0.1613 0.5817 0.9056  +2.67

Collinear spin orders in r²SCAN+U, polymorph F2: the lowest 14 of 24, each against parallel spins in its own supercell (rows of the matrix on the primitive cell)
supercell    spins   above parallel (meV a primitive cell)  gap (eV)
100/011/002  uddu    -1.025                                 1.39
100/020/001  uudd    -1.023                                 1.38
200/010/001  uddu    1.312                                  1.33
101/010/002  uudd    1.319                                  1.33
110/020/001  uddu    1.587                                  1.35
101/011/002  uudd    1.592                                  1.35
100/011/003  ududdu  4.013                                  1.37
102/012/003  uuuddd  4.896                                  1.37
101/012/003  ududdu  5.384                                  1.34
101/012/003  uududd  5.686                                  1.34
102/012/003  uududd  5.752                                  1.34
100/011/003  uuuudd  9.442                                  1.31
102/012/003  uuuddu  9.584                                  1.35
101/012/003  uuuddu  9.637                                  1.33

The order that is called the lowest from here on, polymorph F2
uddu in 100/011/002

Heisenberg fit, E = −Σ J s·s′ over pairs of unit spins within 11.0 Å, polymorph F2: 24 orders, rms energy 9.836 meV, rms miss of an order that is left out 0.004 meV
pair   distance (Å)  pairs a cell  J (meV)  error (meV)
Cr–Cr  3.67–3.67     1             7.036    0.002
Cr–Cr  6.09–6.09     1             0.274    0.003
Cr–Cr  7.13–7.13     1             -0.328   0.002
Cr–Cr  7.69–7.69     2             0.352    0.001
Cr–Cr  8.60–8.60     2             -0.119   0.001
Cr–Cr  8.81–8.81     1             0.049    0.003
Cr–Cr  9.10–9.10     2             0.002    0.001
Cr–Cr  9.87–9.87     1             0.002    0.003
Cr–Cr  10.27–10.27   1             0.002    0.002
Cr–Cr  10.40–10.40   1             0.003    0.003

Our DFT code, HSE06, polymorph F2, the lowest order, run in supercell 100/011/002
Crystal: 52 atoms, lattice volume = 1546.789 Å³
Magnetization: 0.0000 μB (222.0000 up, 222.0000 down)
Absolute magnetization: 14.3621 μB (∫|ρ↑−ρ↓|, with the PAW one-centre terms)
E sigma→0 (E₀):  -152606.247126 eV

Our DFT code, HSE06, polymorph F2, a rival (uu in 100/010/001), run in supercell 100/011/002
Crystal: 52 atoms, lattice volume = 1546.789 Å³
Magnetization: 12.0000 μB (228.0000 up, 216.0000 down)
Absolute magnetization: 14.3659 μB (∫|ρ↑−ρ↓|, with the PAW one-centre terms)
E sigma→0 (E₀):  -152606.246070 eV

That rival above the lowest order, polymorph F2. It is the closest among the orders that fit one supercell with the lowest, kept their moments before the hybrid and differ from it in the fitted pairs' alignments. The hybrid's difference is rounded to a hundredth of a meV
functional  meV a primitive cell
r²SCAN+U    1.025
HSE06       0.530
other orders that lie below that rival in r²SCAN+U and weren't run in HSE06: 1, the nearest within 0.002 meV of the lowest

The lowest order after its own relaxation in r²SCAN+U+D4, polymorph F2. A supercell has its own k-mesh, so this energy doesn't compare with the primitive cell's
state         atoms  volume (Å³ an atom)  space group  E (eV)         gap (eV)  moments (μB)
lowest order  52     29.746               P-1          -152963.08049  1.394     Cr +2.67,-2.67,-2.67,+2.67



Our DFT code, the lowest of the runs with spin–orbit coupling, polymorph F2. Fully relativistic potentials give this energy a zero of its own.
r²SCAN+U gives a shell that isn't half full too little orbital moment, in an f shell by several times, so its orbital and total moments here are unreliable
Magnetization: |M| = 0.0000 μB,  M = (+0.0000, +0.0000, +0.0000) μB
E sigma→0 (E₀):  -152803.083648 eV
--- Hubbard shell moments (per corrected site; Tr N in electrons; μ in μ_B) ---
  shell 0 (Cr): Tr N=4.4071  μ_S=(+2.9726, +1.1498, +0.6371)  μ_L=(-0.0092, -0.0037, -0.0015)  μ=(+2.9634, +1.1461, +0.6356)
  shell 1 (Cr): Tr N=4.4071  μ_S=(-2.9727, -1.1499, -0.6372)  μ_L=(+0.0092, +0.0037, +0.0015)  μ=(-2.9635, -1.1462, -0.6357)
  shell 2 (Cr): Tr N=4.4071  μ_S=(-2.9726, -1.1498, -0.6371)  μ_L=(+0.0092, +0.0037, +0.0015)  μ=(-2.9634, -1.1461, -0.6356)
  shell 3 (Cr): Tr N=4.4071  μ_S=(+2.9727, +1.1499, +0.6372)  μ_L=(-0.0092, -0.0037, -0.0015)  μ=(+2.9635, +1.1462, +0.6357)

Our DFT code, high-frequency dielectric tensor by linear response in HSE06, polymorph F2, and the hybrid's share of exact exchange
  3.380    0.134   -0.092
  0.134    3.030   -0.061
 -0.092   -0.061    3.110
3 / trace = 3 / 9.520 = 0.315
Our DFT code warned that the k-mesh looks too coarse for this response.

On the structure relaxed in r2SCAN+EpsX+D4, polymorph F2 (52 atoms, P-1, 29.134 Å³ an atom). The gaps are between the points of a coarse k-mesh, and so are upper limits
method and order                E (eV)         gap (eV)  net moment (μB)  moments (μB)
r2SCAN+EpsX+D4, lowest order    -152935.50066  4.437     0.0              Cr +2.54,-2.54,-2.54,+2.54
r2SCAN+EpsX+D4, parallel spins  -152935.49964  4.304     12.0             Cr +2.54,+2.54,+2.54,+2.54
HSE06+D4, lowest order          -152618.17899  2.892     0.0              Cr +2.50,-2.50,-2.50,+2.50

The lowest order's own cell after that relaxation, and its moments over 0.3 μB, polymorph F2
a =   7.6934   0.0554   0.0305  (Å; length 7.694)
b =   2.4838   6.5416  12.4562  (Å; length 14.287)
c =   1.2955  -9.2475  12.5297  (Å; length 15.627)
element  fractional position   moment (μB)
Cr       0.5838 0.2555 0.8376  +2.54
Cr       0.4165 0.7444 0.1620  -2.54
Cr       0.0838 0.7555 0.3376  -2.54
Cr       0.9165 0.2444 0.6621  +2.54

### Limits

An order is the lowest only among the collinear ones that were tried, and on the one state of the open shells that they started from. Any temperature is for classical spins with fitted couplings. For an open f shell that isn't half filled, those leave out the shell's large anisotropy, and the temperature is no prediction.

## Charges and bonding of AlCrGaAgBr8O in polymorph F2

Values are weighted means over 3 orderings of this polymorph, ordering F2-15 (P1) (48%), ordering F2-3 (P1) (35%) and ordering F2-20 (P1) (14%), which together stand for 97% of its weight at 300 K. Each one's share includes the orderings that it stands for, which have no DFT of their own.

Bader's analysis divides space at the surfaces across which the electron density has no gradient, so that each nucleus has a basin. The basins were found in the density of all electrons, rebuilt from the projector-augmented waves, with the weights of Yu and Trinkle in critic2. The smooth valence density was then added up in them, since a grid can't resolve the cusps at the nuclei.

### Ordering F2-15 (P1)

The cell has 52 atoms, and these vectors in Å, which fix the axes x, y and z and all fractional coordinates: a₁ = (8.9984, -0.0234, 0.0305); a₂ = (-1.5306, 13.3832, -0.0028); a₃ = (-1.6326, -5.5437, 12.4024). The density is that of r²SCAN+rVV10 in VASP at 600 eV, on a 2×2×2 mesh of k-points, and is tabulated on a grid of 150×240×240 points. A Hubbard U − J of 2.3 eV on the d shell of Cr is added, as calculated in VASP for this composition, chosen within the range tried to match HSE06's moment, and the structure is kept as it was relaxed, without a U and with the relaxation's own spins. The spins are parallel, as in the relaxation, which need not be the lowest order.

```
       N       E                     dE             d eps       ncg     rms          rms(c)
DAV:   1     0.641236359743E+04    0.64124E+04   -0.20729E+05 10185   0.168E+03
DAV:   2     0.469099994141E+03   -0.59433E+04   -0.56282E+04 13425   0.706E+02
DAV:   3    -0.685356149098E+03   -0.11545E+04   -0.10991E+04 17505   0.369E+02
DAV:   4    -0.838379256815E+03   -0.15302E+03   -0.14717E+03 18105   0.156E+02
DAV:   5    -0.855097009143E+03   -0.16718E+02   -0.16037E+02 18240   0.594E+01
DAV:   6    -0.857953591356E+03   -0.28566E+01   -0.27564E+01 18195   0.194E+01    0.505E+01
DAV:   7    -0.704432491407E+03    0.15352E+03   -0.14581E+02 16050   0.777E+01    0.230E+01
DAV:   8    -0.706794727126E+03   -0.23622E+01   -0.27266E+01 17640   0.245E+01    0.181E+01
DAV:   9    -0.707483647354E+03   -0.68892E+00   -0.60202E+00 17880   0.135E+01    0.116E+01
DAV:  10    -0.707750785199E+03   -0.26714E+00   -0.31506E+00 17475   0.102E+01    0.517E+00
DAV:  11    -0.708028824446E+03   -0.27804E+00   -0.11999E+00 17445   0.512E+00    0.231E+00
DAV:  12    -0.708043604602E+03   -0.14780E-01   -0.18484E-01 17295   0.229E+00    0.230E+00
DAV:  13    -0.708043919650E+03   -0.31505E-03   -0.26805E-02 18240   0.843E-01    0.292E+00
DAV:  14    -0.708040672690E+03    0.32470E-02   -0.90990E-02 16815   0.276E+00    0.136E+00
DAV:  15    -0.708046077674E+03   -0.54050E-02   -0.59687E-02 18045   0.808E-01    0.137E+00
DAV:  16    -0.708045652047E+03    0.42563E-03   -0.73899E-03 18045   0.349E-01    0.168E+00
DAV:  17    -0.708045468167E+03    0.18388E-03   -0.23978E-03 17220   0.169E-01    0.182E+00
DAV:  18    -0.708045578272E+03   -0.11010E-03   -0.10074E-03 16785   0.111E-01    0.200E+00
DAV:  19    -0.708043806415E+03    0.17719E-02   -0.62416E-03 15855   0.832E-01    0.154E+00
DAV:  20    -0.708044398734E+03   -0.59232E-03   -0.82765E-03 17580   0.340E-01    0.127E+00
DAV:  21    -0.708043611662E+03    0.78707E-03   -0.11904E-03 17400   0.249E-01    0.113E+00
DAV:  22    -0.708043260659E+03    0.35100E-03   -0.11276E-03 17280   0.139E-01    0.973E-01
DAV:  23    -0.708042977431E+03    0.28323E-03   -0.24993E-04 11160   0.746E-02    0.781E-01
DAV:  24    -0.708042678924E+03    0.29851E-03   -0.19890E-04 11595   0.644E-02    0.534E-01
DAV:  25    -0.708042459566E+03    0.21936E-03   -0.18402E-04 13110   0.484E-02    0.400E-01
DAV:  26    -0.708042162111E+03    0.29745E-03   -0.92005E-05 10800   0.568E-02    0.212E-01
DAV:  27    -0.708042036050E+03    0.12606E-03   -0.68061E-05 10185   0.380E-02    0.139E-01
DAV:  28    -0.708041908935E+03    0.12712E-03   -0.48355E-05  9720   0.445E-02    0.556E-02
DAV:  29    -0.708041826848E+03    0.82086E-04   -0.97384E-05 11670   0.425E-02    0.331E-02
DAV:  30    -0.708041760267E+03    0.66581E-04   -0.27763E-05  8505   0.343E-02    0.745E-02
DAV:  31    -0.708041755714E+03    0.45532E-05   -0.10054E-05  7800   0.294E-02
   1 F= -.70804176E+03 E0= -.70804176E+03  d E =-.181671E-33  mag=    12.0001
```

This is critic2's table, with the atoms in order of atomic number. Volumes are in bohr³, each of 0.14818 Å³. The last column has the valence electrons in each basin, and the columns cp, ncp and mult, which label the sites, aren't used. Nor are Pop and Lap, the sums of the whole density and its Laplacian, which the cusps spoil.

```
* Integrated atomic properties
# Integrable properties 1 to 4
# Id   cp   ncp   Name  Z   mult     Volume            Pop             Lap          electrons
  1    1    1      O    8   --   1.02950939E+02  9.43636084E+00  4.71895377E-01  7.42414035E+00
  2    2    2      O    8   --   1.03985868E+02  9.42523470E+00  9.47617415E-02  7.43017221E+00
  3    3    3      O    8   --   1.02968647E+02  9.43794680E+00  3.78075463E-01  7.42411186E+00
  4    4    4      O    8   --   1.04033826E+02  9.42619642E+00  1.89957332E-01  7.43027041E+00
  5    5    5      Al   13  --   3.38680856E+01  1.05396696E+01 -8.75544236E-02  6.42164278E-01
  6    6    6      Al   13  --   3.36814398E+01  1.05114679E+01  6.42109828E-02  6.38530290E-01
  7    7    7      Al   13  --   3.38701010E+01  1.05466775E+01 -9.81634347E-02  6.42186646E-01
  8    8    8      Al   13  --   3.36770345E+01  1.05265642E+01  1.70608016E-01  6.38520414E-01
  9    9    9      Cr   24  --   6.43812915E+01  2.21723568E+01 -5.94977706E-01  1.23918656E+01
  10   10   10     Cr   24  --   6.43828756E+01  2.27670087E+01 -8.68401019E-01  1.23914451E+01
  11   11   11     Cr   24  --   6.43837042E+01  2.23142748E+01 -6.92873119E-01  1.23918799E+01
  12   12   12     Cr   24  --   6.43900169E+01  2.26461245E+01 -7.31716495E-01  1.23913528E+01
  13   13   13     Ga   31  --   7.95965611E+01  2.84342843E+01 -7.06178767E-02  1.14646393E+01
  14   14   14     Ga   31  --   7.84284856E+01  2.81785629E+01 -3.57711445E-02  1.14576284E+01
  15   15   15     Ga   31  --   7.96061827E+01  2.83059406E+01 -3.86791831E-02  1.14646769E+01
  16   16   16     Ga   31  --   7.84386590E+01  2.81696562E+01 -6.49844252E-02  1.14576032E+01
  17   17   17     Br   35  --   2.49933017E+02  3.58639569E+01  4.40614852E-01  7.67065994E+00
  18   18   18     Br   35  --   2.94405493E+02  3.46393029E+01  1.20829707E+00  7.76868671E+00
  19   19   19     Br   35  --   2.80544650E+02  3.46207372E+01  5.69743467E-01  7.49400354E+00
  20   20   20     Br   35  --   2.36351021E+02  3.41338325E+01 -9.12228526E-01  7.53475660E+00
  21   21   21     Br   35  --   2.60034759E+02  3.44788874E+01 -8.38239299E-02  7.46072555E+00
  22   22   22     Br   35  --   2.41447863E+02  3.48255587E+01 -7.59036900E-01  7.50490526E+00
  23   23   23     Br   35  --   2.35711716E+02  3.46610808E+01  7.54388963E-01  7.53608012E+00
  24   24   24     Br   35  --   2.64133104E+02  3.42028261E+01  3.66193709E-02  7.44821914E+00
  25   25   25     Br   35  --   2.75268290E+02  3.44016223E+01 -2.18241105E-01  7.68877327E+00
  26   26   26     Br   35  --   2.55366771E+02  3.46103902E+01  5.94033929E-02  7.66756553E+00
  27   27   27     Br   35  --   2.29452935E+02  3.47936801E+01 -1.82738610E-01  7.50987336E+00
  28   28   28     Br   35  --   2.70726683E+02  3.45495751E+01 -2.35230503E-01  7.70597511E+00
  29   29   29     Br   35  --   2.93883629E+02  3.51057371E+01 -8.70114162E-01  7.71258435E+00
  30   30   30     Br   35  --   2.29731569E+02  3.44751098E+01  7.18211620E-03  7.51156156E+00
  31   31   31     Br   35  --   2.47894913E+02  3.48018778E+01  1.99130587E-01  7.49048316E+00
  32   32   32     Br   35  --   2.82838510E+02  3.41708431E+01 -1.60167815E+00  7.45559405E+00
  33   33   33     Br   35  --   2.49937148E+02  3.53144673E+01  1.19784943E-02  7.67078840E+00
  34   34   34     Br   35  --   2.94176397E+02  3.47802423E+01  1.19798705E+00  7.76871175E+00
  35   35   35     Br   35  --   2.80502729E+02  3.45877075E+01  5.68691183E-01  7.49415639E+00
  36   36   36     Br   35  --   2.36310343E+02  3.42295337E+01 -6.09474677E-01  7.53480543E+00
  37   37   37     Br   35  --   2.59881026E+02  3.43590562E+01 -4.86637302E-02  7.46037750E+00
  38   38   38     Br   35  --   2.41506959E+02  3.48609612E+01 -2.24040496E-01  7.50496555E+00
  39   39   39     Br   35  --   2.35677226E+02  3.49274371E+01  3.18341683E-01  7.53632321E+00
  40   40   40     Br   35  --   2.64191421E+02  3.41368567E+01  5.62897958E-02  7.44819668E+00
  41   41   41     Br   35  --   2.75497200E+02  3.44506207E+01 -1.98165130E-02  7.68899472E+00
  42   42   42     Br   35  --   2.55193576E+02  3.45708736E+01  2.56453375E-01  7.66765838E+00
  43   43   43     Br   35  --   2.29737224E+02  3.53426607E+01  6.63911777E-01  7.50992077E+00
  44   44   44     Br   35  --   2.70816456E+02  3.45464901E+01  7.76375746E-02  7.70606883E+00
  45   45   45     Br   35  --   2.93902529E+02  3.49899242E+01 -6.73069903E-01  7.71245790E+00
  46   46   46     Br   35  --   2.30015155E+02  3.43430903E+01 -7.88356230E-01  7.51150574E+00
  47   47   47     Br   35  --   2.47879715E+02  3.44340792E+01  1.41210151E-02  7.49055225E+00
  48   48   48     Br   35  --   2.82766381E+02  3.41061916E+01 -1.65987732E+00  7.45558927E+00
  49   49   49     Ag   47  --   1.65375540E+02  4.51021809E+01  1.41144951E+00  1.84996785E+01
  50   50   50     Ag   47  --   1.66138705E+02  4.52146696E+01  5.07159933E-01  1.84989957E+01
  51   51   51     Ag   47  --   1.65444174E+02  4.51123367E+01  1.66856034E+00  1.84996204E+01
  52   52   52     Ag   47  --   1.66222963E+02  4.50410569E+01  7.72659124E-01  1.84989908E+01
------------------------------------------------------------------------------------------------
  Sum                            1.00815415E+04  1.57162378E+03 -1.62850844E-11  4.43999993E+02
```

critic2 took 26.8 s, reading the grids included, with 16 threads (AMD EPYC).

The basins hold 444.000 of the cell's 444 valence electrons, and fill 1493.93 of its 1493.93 Å³. An atom's charge is the valence count that the calculation gives it, less the electrons N in its basin. Its radius is that of a sphere of the basin's volume.

The moments are sums of VASP's spin density in soft-edged spheres round the atoms, as large as can be without overlapping (radii Cr 0.90 Å). They miss the spin between the spheres, so they can lie below VASP's projected moments.

| Site | Atoms | Fractional position | Valence | N | Charge (e) | Volume (Å³) | Radius (Å) | Moment in a sphere (μB) |
| --- | --- | --- | --- | --- | --- | --- | --- | --- |
| Al1 | 1 | 0.931 0.505 0.322 | 3 | 0.642 | +2.358 | 5.02 | 1.06 | 0.00 |
| Al2 | 1 | 0.378 0.207 0.742 | 3 | 0.638 | +2.361 | 4.99 | 1.06 | 0.00 |
| Al3 | 1 | 0.431 0.005 0.322 | 3 | 0.642 | +2.358 | 5.02 | 1.06 | 0.00 |
| Al4 | 1 | 0.878 0.706 0.741 | 3 | 0.638 | +2.361 | 4.99 | 1.06 | 0.00 |
| Cr1 | 1 | 0.582 0.163 0.905 | 14 | 12.392 | +1.608 | 9.54 | 1.32 | +2.53 |
| Cr2 | 1 | 0.919 0.337 0.095 | 14 | 12.391 | +1.609 | 9.54 | 1.32 | +2.53 |
| Cr3 | 1 | 0.082 0.663 0.905 | 14 | 12.392 | +1.608 | 9.54 | 1.32 | +2.53 |
| Cr4 | 1 | 0.419 0.836 0.094 | 14 | 12.391 | +1.609 | 9.54 | 1.32 | +2.53 |
| Ga1 | 1 | 0.570 0.990 0.674 | 13 | 11.465 | +1.535 | 11.80 | 1.41 | 0.00 |
| Ga2 | 1 | 0.130 0.293 0.261 | 13 | 11.458 | +1.542 | 11.62 | 1.41 | 0.00 |
| Ga3 | 1 | 0.070 0.490 0.674 | 13 | 11.465 | +1.535 | 11.80 | 1.41 | 0.00 |
| Ga4 | 1 | 0.630 0.793 0.261 | 13 | 11.458 | +1.542 | 11.62 | 1.41 | 0.00 |
| Ag1 | 1 | 0.314 0.557 0.260 | 19 | 18.500 | +0.500 | 24.51 | 1.80 | 0.00 |
| Ag2 | 1 | 0.181 0.948 0.741 | 19 | 18.499 | +0.501 | 24.62 | 1.80 | 0.00 |
| Ag3 | 1 | 0.814 0.057 0.260 | 19 | 18.500 | +0.500 | 24.52 | 1.80 | 0.00 |
| Ag4 | 1 | 0.682 0.448 0.741 | 19 | 18.499 | +0.501 | 24.63 | 1.80 | 0.00 |
| Br1 | 1 | 0.788 0.503 0.162 | 7 | 7.671 | -0.671 | 37.04 | 2.07 | -0.02 |
| Br2 | 1 | 0.284 0.990 0.440 | 7 | 7.769 | -0.769 | 43.63 | 2.18 | 0.00 |
| Br3 | 1 | 0.220 0.509 0.557 | 7 | 7.494 | -0.494 | 41.57 | 2.15 | 0.00 |
| Br4 | 1 | 0.323 0.774 0.898 | 7 | 7.535 | -0.535 | 35.02 | 2.03 | -0.03 |
| Br5 | 1 | 0.383 0.837 0.616 | 7 | 7.461 | -0.461 | 38.53 | 2.10 | 0.00 |
| Br6 | 1 | 0.713 0.997 0.839 | 7 | 7.505 | -0.505 | 35.78 | 2.04 | -0.02 |
| Br7 | 1 | 0.179 0.725 0.102 | 7 | 7.536 | -0.536 | 34.93 | 2.03 | -0.03 |
| Br8 | 1 | 0.570 0.699 0.366 | 7 | 7.448 | -0.448 | 39.14 | 2.11 | 0.00 |
| Br9 | 1 | 0.929 0.802 0.637 | 7 | 7.689 | -0.689 | 40.79 | 2.14 | 0.00 |
| Br10 | 1 | 0.448 0.326 0.928 | 7 | 7.668 | -0.668 | 37.84 | 2.08 | -0.02 |
| Br11 | 1 | 0.146 0.440 0.071 | 7 | 7.510 | -0.510 | 34.00 | 2.01 | -0.02 |
| Br12 | 1 | 0.110 0.662 0.384 | 7 | 7.706 | -0.706 | 40.12 | 2.12 | 0.00 |
| Br13 | 1 | 0.625 0.631 0.699 | 7 | 7.713 | -0.713 | 43.55 | 2.18 | 0.00 |
| Br14 | 1 | 0.356 0.060 0.929 | 7 | 7.512 | -0.512 | 34.04 | 2.01 | -0.02 |
| Br15 | 1 | 0.052 0.174 0.072 | 7 | 7.490 | -0.490 | 36.73 | 2.06 | -0.02 |
| Br16 | 1 | 0.882 0.874 0.303 | 7 | 7.456 | -0.456 | 41.91 | 2.15 | 0.00 |
| Br17 | 1 | 0.288 0.003 0.162 | 7 | 7.671 | -0.671 | 37.04 | 2.07 | -0.02 |
| Br18 | 1 | 0.784 0.490 0.441 | 7 | 7.769 | -0.769 | 43.59 | 2.18 | 0.00 |
| Br19 | 1 | 0.720 0.010 0.557 | 7 | 7.494 | -0.494 | 41.57 | 2.15 | 0.00 |
| Br20 | 1 | 0.822 0.275 0.898 | 7 | 7.535 | -0.535 | 35.02 | 2.03 | -0.03 |
| Br21 | 1 | 0.883 0.336 0.616 | 7 | 7.460 | -0.460 | 38.51 | 2.09 | 0.00 |
| Br22 | 1 | 0.212 0.497 0.839 | 7 | 7.505 | -0.505 | 35.79 | 2.04 | -0.02 |
| Br23 | 1 | 0.679 0.225 0.102 | 7 | 7.536 | -0.536 | 34.92 | 2.03 | -0.03 |
| Br24 | 1 | 0.070 0.198 0.365 | 7 | 7.448 | -0.448 | 39.15 | 2.11 | 0.00 |
| Br25 | 1 | 0.429 0.302 0.638 | 7 | 7.689 | -0.689 | 40.82 | 2.14 | 0.00 |
| Br26 | 1 | 0.949 0.826 0.927 | 7 | 7.668 | -0.668 | 37.82 | 2.08 | -0.02 |
| Br27 | 1 | 0.646 0.939 0.071 | 7 | 7.510 | -0.510 | 34.04 | 2.01 | -0.02 |
| Br28 | 1 | 0.610 0.162 0.384 | 7 | 7.706 | -0.706 | 40.13 | 2.12 | 0.00 |
| Br29 | 1 | 0.125 0.131 0.699 | 7 | 7.713 | -0.713 | 43.55 | 2.18 | 0.00 |
| Br30 | 1 | 0.856 0.560 0.929 | 7 | 7.511 | -0.511 | 34.08 | 2.01 | -0.02 |
| Br31 | 1 | 0.552 0.674 0.072 | 7 | 7.491 | -0.491 | 36.73 | 2.06 | -0.02 |
| Br32 | 1 | 0.383 0.374 0.303 | 7 | 7.456 | -0.456 | 41.90 | 2.15 | 0.00 |
| O1 | 1 | 0.996 0.384 0.250 | 6 | 7.424 | -1.424 | 15.26 | 1.54 | 0.00 |
| O2 | 1 | 0.503 0.120 0.751 | 6 | 7.430 | -1.430 | 15.41 | 1.54 | 0.00 |
| O3 | 1 | 0.496 0.884 0.250 | 6 | 7.424 | -1.424 | 15.26 | 1.54 | 0.00 |
| O4 | 1 | 0.003 0.619 0.751 | 6 | 7.430 | -1.430 | 15.42 | 1.54 | 0.00 |

For an error bar the charges were found again in r²SCAN+U with lighter settings: 500 eV, a 1×1×1 mesh, a grid of 128×192×192 points and no rVV10.

```
* Integrated atomic properties
# Integrable properties 1 to 4
# Id   cp   ncp   Name  Z   mult     Volume            Pop             Lap          electrons
  1    1    1      O    8   --   1.02915262E+02  9.40832092E+00  4.25295798E-01  7.42078514E+00
  2    2    2      O    8   --   1.03953130E+02  9.44278611E+00 -4.92446890E-02  7.42701797E+00
  3    3    3      O    8   --   1.02931526E+02  9.40614483E+00  3.61902874E-01  7.42072893E+00
  4    4    4      O    8   --   1.04001546E+02  9.44569728E+00  9.47667821E-02  7.42713428E+00
  5    5    5      Al   13  --   3.40638408E+01  1.09830196E+01 -3.05768497E-02  6.46479688E-01
  6    6    6      Al   13  --   3.39683710E+01  1.03678103E+01 -7.57003132E-02  6.43727409E-01
  7    7    7      Al   13  --   3.40660718E+01  1.09450347E+01 -2.92500098E-03  6.46503539E-01
  8    8    8      Al   13  --   3.39645071E+01  1.03679671E+01  5.27136374E-02  6.43731647E-01
  9    9    9      Cr   24  --   6.43120649E+01  2.13575691E+01 -2.53442338E-01  1.23892105E+01
  10   10   10     Cr   24  --   6.43142549E+01  2.13557554E+01 -3.25020027E-01  1.23888472E+01
  11   11   11     Cr   24  --   6.43144179E+01  2.13229409E+01 -1.61481705E-01  1.23892265E+01
  12   12   12     Cr   24  --   6.43220250E+01  2.13565150E+01 -2.66406089E-01  1.23887683E+01
  13   13   13     Ga   31  --   7.96609620E+01  2.91774679E+01 -7.71657982E-01  1.14691293E+01
  14   14   14     Ga   31  --   7.85227898E+01  2.87941245E+01  1.61216545E+00  1.14627035E+01
  15   15   15     Ga   31  --   7.96719224E+01  3.01967812E+01 -8.15598068E-01  1.14692294E+01
  16   16   16     Ga   31  --   7.85326712E+01  2.87192847E+01  1.38674529E+00  1.14627108E+01
  17   17   17     Br   35  --   2.49855201E+02  3.44478393E+01 -2.97929855E-01  7.67105980E+00
  18   18   18     Br   35  --   2.94215687E+02  3.43327340E+01  5.32216684E+00  7.76657595E+00
  19   19   19     Br   35  --   2.80314935E+02  3.71494850E+01 -2.28831608E+00  7.49163704E+00
  20   20   20     Br   35  --   2.36284510E+02  3.39826100E+01 -3.32686055E-01  7.53657785E+00
  21   21   21     Br   35  --   2.59703555E+02  3.40718081E+01 -4.65177996E-01  7.46025006E+00
  22   22   22     Br   35  --   2.41440281E+02  3.45450594E+01 -5.25231453E-01  7.50571369E+00
  23   23   23     Br   35  --   2.35595685E+02  3.42659163E+01  1.29506654E+00  7.53783352E+00
  24   24   24     Br   35  --   2.64076998E+02  3.88807450E+01 -1.32798533E+00  7.44884314E+00
  25   25   25     Br   35  --   2.75124908E+02  3.49453880E+01 -3.62992093E-01  7.68909153E+00
  26   26   26     Br   35  --   2.55312347E+02  3.41771427E+01  5.25744658E-01  7.66737767E+00
  27   27   27     Br   35  --   2.29397556E+02  3.39532674E+01  1.81758471E+00  7.51147903E+00
  28   28   28     Br   35  --   2.70380064E+02  3.61502080E+01 -1.33778897E+00  7.70603165E+00
  29   29   29     Br   35  --   2.94524410E+02  3.87993783E+01 -5.24700563E+00  7.71045740E+00
  30   30   30     Br   35  --   2.29696283E+02  3.39438985E+01  1.14872183E+00  7.51323806E+00
  31   31   31     Br   35  --   2.47905580E+02  3.40787970E+01  4.47223096E-01  7.49092994E+00
  32   32   32     Br   35  --   2.83455454E+02  3.58859590E+01  4.10914186E+00  7.45291770E+00
  33   33   33     Br   35  --   2.49856418E+02  3.45512366E+01 -4.00552013E-01  7.67118564E+00
  34   34   34     Br   35  --   2.93985859E+02  3.42945215E+01  2.24375252E+00  7.76659851E+00
  35   35   35     Br   35  --   2.80271573E+02  4.04007707E+01 -1.50280738E+00  7.49181206E+00
  36   36   36     Br   35  --   2.36243782E+02  3.40359384E+01 -9.75825206E-02  7.53662592E+00
  37   37   37     Br   35  --   2.59549420E+02  3.41413709E+01 -9.83884361E-01  7.45990691E+00
  38   38   38     Br   35  --   2.41493119E+02  3.54503037E+01 -1.00717701E+00  7.50573247E+00
  39   39   39     Br   35  --   2.35563409E+02  3.44691393E+01  9.05194740E-01  7.53808562E+00
  40   40   40     Br   35  --   2.64135442E+02  4.36925221E+01 -2.28228602E+00  7.44883387E+00
  41   41   41     Br   35  --   2.75359256E+02  3.46298557E+01  1.74800473E-01  7.68932390E+00
  42   42   42     Br   35  --   2.55139224E+02  3.41399057E+01  3.79738624E-01  7.66745129E+00
  43   43   43     Br   35  --   2.29680543E+02  3.39562669E+01  1.46744109E+00  7.51152751E+00
  44   44   44     Br   35  --   2.70468979E+02  3.58614679E+01 -1.79971313E+00  7.70612605E+00
  45   45   45     Br   35  --   2.94543919E+02  3.79012688E+01 -5.48694936E+00  7.71034828E+00
  46   46   46     Br   35  --   2.29980216E+02  3.39342976E+01  1.31522644E+00  7.51317399E+00
  47   47   47     Br   35  --   2.47889350E+02  3.40812201E+01  3.71502293E-01  7.49099262E+00
  48   48   48     Br   35  --   2.83382704E+02  3.68385815E+01  5.73213428E+00  7.45291771E+00
  49   49   49     Ag   47  --   1.65393396E+02  5.02811952E+01 -5.07459020E+00  1.84961817E+01
  50   50   50     Ag   47  --   1.66129969E+02  4.57000554E+01  2.69424869E+00  1.84955557E+01
  51   51   51     Ag   47  --   1.65462833E+02  4.83262684E+01 -3.27107805E+00  1.84961274E+01
  52   52   52     Ag   47  --   1.66213274E+02  4.58346484E+01  2.96050804E+00  1.84955523E+01
------------------------------------------------------------------------------------------------
  Sum                            1.00815415E+04  1.60877829E+03 -2.05635509E-11  4.44000008E+02
```

critic2 took 14.7 s, reading the grids included, with 16 threads (AMD EPYC).

Then they were found with those settings in the hybrid HSE06, with no U.

```
       N       E                     dE             d eps       ncg     rms          rms(c)
DAV:   1    -0.243792476495E+03   -0.24379E+03   -0.54649E+00  2040   0.235E+01    0.126E+01
DAV:   2    -0.243967291063E+03   -0.17481E+00   -0.15258E+00  1470   0.341E+00    0.103E+01
DAV:   3    -0.243968778195E+03   -0.14871E-02   -0.13209E-01  2040   0.201E+00    0.865E+00
DAV:   4    -0.243961079929E+03    0.76983E-02   -0.23717E-02  2040   0.903E-01    0.675E+00
DAV:   5    -0.243960302807E+03    0.77712E-03   -0.11440E-02  1830   0.530E-01    0.508E+00
DAV:   6    -0.243960694228E+03   -0.39142E-03   -0.14064E-03   930   0.309E-01    0.381E+00
DAV:   7    -0.243960995954E+03   -0.30173E-03   -0.12461E-03   870   0.239E-01    0.285E+00
DAV:   8    -0.243961316647E+03   -0.32069E-03   -0.14862E-03   810   0.237E-01    0.214E+00
DAV:   9    -0.243961543429E+03   -0.22678E-03   -0.63476E-04   720   0.204E-01    0.160E+00
DAV:  10    -0.243961704198E+03   -0.16077E-03   -0.55763E-04   810   0.207E-01    0.120E+00
DAV:  11    -0.243961822796E+03   -0.11860E-03   -0.46733E-04   720   0.186E-01    0.898E-01
DAV:  12    -0.243961911199E+03   -0.88402E-04   -0.39411E-04   720   0.181E-01    0.673E-01
DAV:  13    -0.243961977538E+03   -0.66339E-04   -0.32831E-04   720   0.160E-01    0.504E-01
DAV:  14    -0.243962029040E+03   -0.51503E-04   -0.28243E-04   720   0.157E-01
   1 F= -.24396203E+03 E0= -.24396203E+03  d E =-.208485E-72  mag=    12.0000
```

```
* Integrated atomic properties
# Integrable properties 1 to 4
# Id   cp   ncp   Name  Z   mult     Volume            Pop             Lap          electrons
  1    1    1      O    8   --   1.02746125E+02  9.41347540E+00  4.93278658E-01  7.42314104E+00
  2    2    2      O    8   --   1.03758422E+02  9.44738444E+00 -4.15238547E-02  7.42902987E+00
  3    3    3      O    8   --   1.02763704E+02  9.41126154E+00  4.39931232E-01  7.42310902E+00
  4    4    4      O    8   --   1.03806788E+02  9.45033324E+00  1.01515923E-01  7.42915260E+00
  5    5    5      Al   13  --   3.46498594E+01  1.10019626E+01  6.91999747E-03  6.64923833E-01
  6    6    6      Al   13  --   3.45292405E+01  1.03864084E+01 -8.33788394E-02  6.61887207E-01
  7    7    7      Al   13  --   3.46522564E+01  1.09639796E+01  2.27006728E-02  6.64949751E-01
  8    8    8      Al   13  --   3.45247614E+01  1.03865529E+01  4.18831892E-02  6.61884736E-01
  9    9    9      Cr   24  --   6.53727138E+01  2.13902354E+01 -2.57523336E-01  1.24220537E+01
  10   10   10     Cr   24  --   6.53727328E+01  2.13881142E+01 -3.34839229E-01  1.24216053E+01
  11   11   11     Cr   24  --   6.53752051E+01  2.13555711E+01 -1.81288291E-01  1.24220833E+01
  12   12   12     Cr   24  --   6.53804527E+01  2.13888048E+01 -2.70010006E-01  1.24215199E+01
  13   13   13     Ga   31  --   7.84841472E+01  2.91486597E+01 -4.21240144E-01  1.14411177E+01
  14   14   14     Ga   31  --   7.73802785E+01  2.87648089E+01  1.18381938E+00  1.14343509E+01
  15   15   15     Ga   31  --   7.84931463E+01  3.01678749E+01 -6.44887924E-01  1.14411484E+01
  16   16   16     Ga   31  --   7.73900870E+01  2.86899854E+01  1.18538517E+00  1.14343631E+01
  17   17   17     Br   35  --   2.49685584E+02  3.44373595E+01 -3.05967575E-01  7.66067654E+00
  18   18   18     Br   35  --   2.94170439E+02  3.43280240E+01  4.79569661E+00  7.76229611E+00
  19   19   19     Br   35  --   2.80955933E+02  3.71585330E+01 -2.24634672E+00  7.50124343E+00
  20   20   20     Br   35  --   2.36028425E+02  3.39700033E+01 -1.87650726E-01  7.52380498E+00
  21   21   21     Br   35  --   2.60174400E+02  3.40794104E+01 -6.13032016E-01  7.46818052E+00
  22   22   22     Br   35  --   2.41665193E+02  3.45444908E+01 -4.74811580E-01  7.50533581E+00
  23   23   23     Br   35  --   2.35339771E+02  3.42532038E+01  1.20328077E+00  7.52494131E+00
  24   24   24     Br   35  --   2.64746405E+02  3.88875083E+01 -7.75407388E-01  7.45589403E+00
  25   25   25     Br   35  --   2.75208213E+02  3.49393696E+01 -3.85791932E-01  7.68341046E+00
  26   26   26     Br   35  --   2.55283219E+02  3.41668757E+01  5.54189003E-01  7.65728657E+00
  27   27   27     Br   35  --   2.29139302E+02  3.39447182E+01  1.65875931E+00  7.50270969E+00
  28   28   28     Br   35  --   2.70261393E+02  3.61444036E+01 -1.06817276E+00  7.70043756E+00
  29   29   29     Br   35  --   2.94578053E+02  3.87939158E+01 -4.53439411E+00  7.70533156E+00
  30   30   30     Br   35  --   2.29423759E+02  3.39351248E+01  1.14288138E+00  7.50427282E+00
  31   31   31     Br   35  --   2.48301805E+02  3.40795265E+01  4.89079752E-01  7.49184639E+00
  32   32   32     Br   35  --   2.84113584E+02  3.58943963E+01  3.91461573E+00  7.46172874E+00
  33   33   33     Br   35  --   2.49687959E+02  3.45407843E+01 -4.04399729E-01  7.66080495E+00
  34   34   34     Br   35  --   2.93941159E+02  3.42898077E+01  1.90483690E+00  7.76232571E+00
  35   35   35     Br   35  --   2.80911563E+02  4.04098087E+01 -2.12671186E+00  7.50140893E+00
  36   36   36     Br   35  --   2.35988867E+02  3.40233064E+01 -2.86417242E-02  7.52384912E+00
  37   37   37     Br   35  --   2.60018393E+02  3.41489747E+01 -1.34399934E+00  7.46782974E+00
  38   38   38     Br   35  --   2.41719096E+02  3.54497593E+01 -8.91992725E-01  7.50537738E+00
  39   39   39     Br   35  --   2.35306828E+02  3.44564154E+01  8.59709249E-01  7.52519722E+00
  40   40   40     Br   35  --   2.64804810E+02  4.36992656E+01 -1.11452541E+00  7.45588202E+00
  41   41   41     Br   35  --   2.75442800E+02  3.46238459E+01  1.04974463E-01  7.68364162E+00
  42   42   42     Br   35  --   2.55111187E+02  3.41296598E+01  4.09834727E-01  7.65737844E+00
  43   43   43     Br   35  --   2.29424464E+02  3.39477549E+01  1.34034477E+00  7.50276641E+00
  44   44   44     Br   35  --   2.70351822E+02  3.58556713E+01 -1.07151251E+00  7.70054703E+00
  45   45   45     Br   35  --   2.94596780E+02  3.78958001E+01 -4.93019961E+00  7.70520669E+00
  46   46   46     Br   35  --   2.29709128E+02  3.39255326E+01  1.36472050E+00  7.50420972E+00
  47   47   47     Br   35  --   2.48284764E+02  3.40819399E+01  4.10085928E-01  7.49189839E+00
  48   48   48     Br   35  --   2.84039717E+02  3.68470054E+01  5.59586906E+00  7.46171632E+00
  49   49   49     Ag   47  --   1.64202388E+02  5.02808368E+01 -5.16237288E+00  1.84964557E+01
  50   50   50     Ag   47  --   1.64945925E+02  4.56995866E+01  1.82442495E+00  1.84956981E+01
  51   51   51     Ag   47  --   1.64269782E+02  4.83259177E+01 -3.18671088E+00  1.84963885E+01
  52   52   52     Ag   47  --   1.65028677E+02  4.58341707E+01  2.03859579E+00  1.84957088E+01
------------------------------------------------------------------------------------------------
  Sum                            1.00815415E+04  1.60877812E+03  3.81072951E-12  4.44000008E+02
```

The error bar is the root of the sum of the squares of the two changes in each element's mean. It covers the settings and the choice between these two functionals, and not the choice of how to divide space.

| Element | First run (e) | Lighter settings (e) | HSE06 (e) | ± |
| --- | --- | --- | --- | --- |
| Al | +2.360 | +2.355 | +2.337 | 0.019 |
| Cr | +1.608 | +1.611 | +1.578 | 0.033 |
| Ga | +1.539 | +1.534 | +1.562 | 0.029 |
| Ag | +0.501 | +0.504 | +0.504 | 0.003 |
| Br | -0.573 | -0.573 | -0.569 | 0.003 |
| O | -1.427 | -1.424 | -1.426 | 0.004 |

Hirshfeld's rule divides space otherwise. It shares the density at each point among the atoms in proportion to their free, neutral densities, and usually gives smaller charges. Here it was applied to the smooth valence density of the first run.

```
* Integrated atomic properties
# Integrable properties 1 to 4
# Id   cp   ncp   Name  Z   mult     Volume            Pop             Lap          electrons
  1    1    1      O    8   --   5.81610991E+01  8.38483572E+00 -2.45736306E+00  6.36048283E+00
  2    2    2      O    8   --   5.83715006E+01  8.36941979E+00 -2.46318511E+00  6.36202692E+00
  3    3    3      O    8   --   5.81631183E+01  8.38644627E+00 -2.45776979E+00  6.36047786E+00
  4    4    4      O    8   --   5.83899999E+01  8.37032518E+00 -2.46326538E+00  6.36207932E+00
  5    5    5      Al   13  --   1.68560757E+02  1.26177986E+01  3.40817816E+00  2.72215890E+00
  6    6    6      Al   13  --   1.67068196E+02  1.25857388E+01  3.40736902E+00  2.71510250E+00
  7    7    7      Al   13  --   1.68636833E+02  1.26248209E+01  3.40572289E+00  2.72219502E+00
  8    8    8      Al   13  --   1.66990470E+02  1.26009443E+01  3.40859158E+00  2.71519395E+00
  9    9    9      Cr   24  --   1.30769660E+02  2.33661298E+01  1.84475979E+00  1.35434217E+01
  10   10   10     Cr   24  --   1.30647914E+02  2.39610067E+01  1.84029769E+00  1.35433378E+01
  11   11   11     Cr   24  --   1.30798685E+02  2.35080377E+01  1.84108240E+00  1.35434207E+01
  12   12   12     Cr   24  --   1.30688223E+02  2.38401265E+01  1.84172492E+00  1.35432597E+01
  13   13   13     Ga   31  --   1.67612143E+02  2.96362329E+01  1.84089990E+00  1.26506718E+01
  14   14   14     Ga   31  --   1.65780245E+02  2.93838687E+01  1.85448741E+00  1.26475485E+01
  15   15   15     Ga   31  --   1.67606597E+02  2.95077495E+01  1.84237340E+00  1.26505741E+01
  16   16   16     Ga   31  --   1.65798840E+02  2.93749239E+01  1.85407492E+00  1.26474923E+01
  17   17   17     Br   35  --   2.12193025E+02  3.52606229E+01 -8.52302186E-01  7.07796315E+00
  18   18   18     Br   35  --   2.40709369E+02  3.40145735E+01 -8.89859674E-01  7.14830259E+00
  19   19   19     Br   35  --   2.42224528E+02  3.42556384E+01 -4.91667640E-01  7.13632597E+00
  20   20   20     Br   35  --   2.10343924E+02  3.37207300E+01 -5.77648758E-01  7.13690913E+00
  21   21   21     Br   35  --   2.29984244E+02  3.41182825E+01 -3.99473376E-01  7.10888544E+00
  22   22   22     Br   35  --   2.12110519E+02  3.43954770E+01 -5.78850683E-01  7.08700399E+00
  23   23   23     Br   35  --   2.09452781E+02  3.42464513E+01 -5.85103245E-01  7.13667983E+00
  24   24   24     Br   35  --   2.30579114E+02  3.38284249E+01 -4.07140704E-01  7.08343839E+00
  25   25   25     Br   35  --   2.28757094E+02  3.37947692E+01 -7.64835208E-01  7.08907369E+00
  26   26   26     Br   35  --   2.19576405E+02  3.40015154E+01 -8.31812343E-01  7.06922990E+00
  27   27   27     Br   35  --   2.03705776E+02  3.44537968E+01 -3.93777944E-01  7.18251199E+00
  28   28   28     Br   35  --   2.28325364E+02  3.39515230E+01 -7.61124711E-01  7.11439186E+00
  29   29   29     Br   35  --   2.46428948E+02  3.45012564E+01 -7.75744422E-01  7.11426965E+00
  30   30   30     Br   35  --   2.03812231E+02  3.41340740E+01 -3.99787373E-01  7.18301534E+00
  31   31   31     Br   35  --   2.20675217E+02  3.43754117E+01 -5.49835466E-01  7.07615957E+00
  32   32   32     Br   35  --   2.48039117E+02  3.38114074E+01 -4.04186101E-01  7.10459983E+00
  33   33   33     Br   35  --   2.12176981E+02  3.47111114E+01 -8.49751847E-01  7.07806080E+00
  34   34   34     Br   35  --   2.40509956E+02  3.41552962E+01 -8.91271067E-01  7.14811688E+00
  35   35   35     Br   35  --   2.42194635E+02  3.42226852E+01 -4.91008706E-01  7.13655590E+00
  36   36   36     Br   35  --   2.10297069E+02  3.38163230E+01 -5.78141887E-01  7.13685560E+00
  37   37   37     Br   35  --   2.29878720E+02  3.39985172E+01 -3.98600796E-01  7.10860983E+00
  38   38   38     Br   35  --   2.12149608E+02  3.44309312E+01 -5.78962400E-01  7.08711996E+00
  39   39   39     Br   35  --   2.09405774E+02  3.45126280E+01 -5.86758770E-01  7.13673918E+00
  40   40   40     Br   35  --   2.30610017E+02  3.37624270E+01 -4.06972143E-01  7.08339222E+00
  41   41   41     Br   35  --   2.28908630E+02  3.38436741E+01 -7.65528150E-01  7.08919658E+00
  42   42   42     Br   35  --   2.19447142E+02  3.39619669E+01 -8.32149225E-01  7.06929252E+00
  43   43   43     Br   35  --   2.03924217E+02  3.50027642E+01 -3.96127427E-01  7.18254639E+00
  44   44   44     Br   35  --   2.28379606E+02  3.39484678E+01 -7.61414024E-01  7.11451083E+00
  45   45   45     Br   35  --   2.46434841E+02  3.43854542E+01 -7.74926204E-01  7.11416030E+00
  46   46   46     Br   35  --   2.04047378E+02  3.40020989E+01 -3.98485861E-01  7.18300466E+00
  47   47   47     Br   35  --   2.20677962E+02  3.40076241E+01 -5.48845605E-01  7.07623785E+00
  48   48   48     Br   35  --   2.47992137E+02  3.37467217E+01 -4.03906654E-01  7.10456591E+00
  49   49   49     Ag   47  --   2.02860700E+02  4.54185814E+01  1.98084303E-01  1.88043903E+01
  50   50   50     Ag   47  --   2.03786876E+02  4.55295233E+01  1.90716183E-01  1.88020622E+01
  51   51   51     Ag   47  --   2.02980284E+02  4.54287643E+01  1.98950760E-01  1.88043627E+01
  52   52   52     Ag   47  --   2.03917035E+02  4.53558612E+01  1.90270635E-01  1.88020082E+01
------------------------------------------------------------------------------------------------
  Sum                            1.00815415E+04  1.57162378E+03 -1.56285929E-10  4.43999993E+02
```

critic2 took 27.2 s, reading the grids included, with 16 threads (AMD EPYC).

| Element | Valence | Mean N | Hirshfeld charge (e) | Bader charge (e) |
| --- | --- | --- | --- | --- |
| Al | 3 | 2.719 | +0.281 | +2.360 |
| Cr | 14 | 13.543 | +0.457 | +1.608 |
| Ga | 13 | 12.649 | +0.351 | +1.539 |
| Ag | 19 | 18.803 | +0.197 | +0.501 |
| Br | 7 | 7.116 | -0.116 | -0.573 |
| O | 6 | 6.361 | -0.361 | -1.427 |

The nominal charges are oxidation states that were assumed with the composition, and not calculated, so they need not be this structure's. Against them the mean Bader charges are Al +2.36 for +3 (79%), Cr +1.61 for +3 (54%), Ga +1.54 for +3 (51%), Ag +0.50 for +1 (50%), Br -0.57 for -1 (57%) and O -1.43 for -2 (71%).

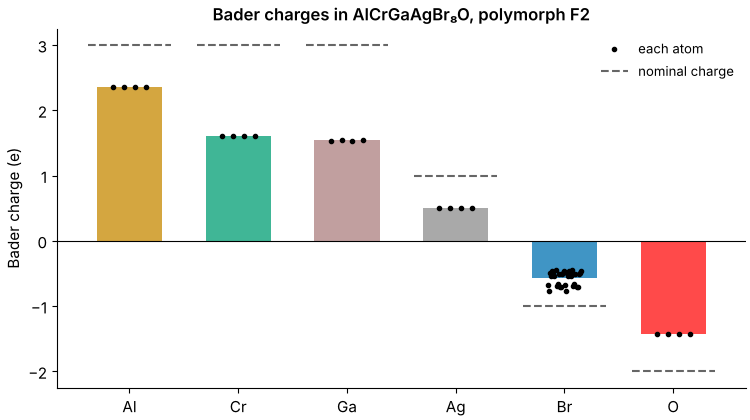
Ordering F2-15 (P1). The Bader charge of each atom (dots) and each element's mean (bars), with the assumed nominal charges (dashed).

Neighbours are pairs with no third atom in the sphere that they span, and within 1.2 times either atom's nearest distance, with each distance scaled by the two covalent radii. A contact with under a fifth of the density of the densest one between the same elements is left out, as is one whose line dips twice. Along each pair's straight line the density of all electrons was interpolated, and its least value found. That lies close to the bond critical point of an unbent bond. It is low where closed shells touch, and higher where electrons are shared. Its place divides the distance into two radii.

| Pair | Distance (Å) | In the cell | Least density (e/Å³) | First radius (Å) | Second radius (Å) |
| --- | --- | --- | --- | --- | --- |
| Ga2–O1 | 1.850 | 1 | 0.808 | 0.89 | 0.96 |
| Ga4–O3 | 1.850 | 1 | 0.808 | 0.89 | 0.96 |
| Ga1–O2 | 1.864 | 1 | 0.780 | 0.89 | 0.97 |
| Ga3–O4 | 1.864 | 1 | 0.779 | 0.89 | 0.97 |
| Al2–O2 | 1.746 | 1 | 0.690 | 0.75 | 1.00 |
| Al4–O4 | 1.746 | 1 | 0.690 | 0.75 | 1.00 |
| Al1–O1 | 1.755 | 1 | 0.671 | 0.75 | 1.00 |
| Al3–O3 | 1.755 | 1 | 0.671 | 0.75 | 1.00 |
| Cr1–O2 | 1.978 | 1 | 0.611 | 0.95 | 1.03 |
| Cr2–O1 | 1.978 | 1 | 0.610 | 0.95 | 1.03 |
| Cr4–O3 | 1.978 | 1 | 0.610 | 0.95 | 1.03 |
| Cr3–O4 | 1.979 | 1 | 0.610 | 0.95 | 1.03 |
| Ga1–Br19 | 2.279 | 1 | 0.618 | 1.00 | 1.28 |
| Ga3–Br3 | 2.279 | 1 | 0.618 | 1.00 | 1.28 |
| Ga2–Br32 | 2.305 | 1 | 0.592 | 1.01 | 1.29 |
| Ga4–Br16 | 2.305 | 1 | 0.593 | 1.01 | 1.29 |
| Ga1–Br5 | 2.312 | 1 | 0.583 | 1.02 | 1.29 |
| Ga3–Br21 | 2.312 | 1 | 0.583 | 1.02 | 1.29 |
| Ga2–Br24 | 2.325 | 1 | 0.566 | 1.02 | 1.30 |
| Ga4–Br8 | 2.325 | 1 | 0.566 | 1.02 | 1.30 |
| Ga2–Br15 | 2.412 | 1 | 0.476 | 1.04 | 1.37 |
| Ga4–Br31 | 2.412 | 1 | 0.475 | 1.04 | 1.37 |
| Ga1–Br6 | 2.429 | 1 | 0.458 | 1.04 | 1.38 |
| Ga3–Br22 | 2.430 | 1 | 0.458 | 1.04 | 1.39 |
| Al1–Br18 | 2.261 | 1 | 0.460 | 0.81 | 1.45 |
| Al3–Br2 | 2.261 | 1 | 0.460 | 0.81 | 1.45 |
| Al2–Br29 | 2.289 | 1 | 0.439 | 0.82 | 1.46 |
| Al4–Br13 | 2.289 | 1 | 0.439 | 0.82 | 1.46 |
| Al1–Br12 | 2.296 | 1 | 0.430 | 0.83 | 1.47 |
| Al3–Br28 | 2.296 | 1 | 0.430 | 0.83 | 1.47 |
| Al2–Br25 | 2.306 | 1 | 0.420 | 0.83 | 1.48 |
| Al4–Br9 | 2.306 | 1 | 0.420 | 0.83 | 1.48 |
| Al2–Br10 | 2.380 | 1 | 0.357 | 0.86 | 1.52 |
| Al4–Br26 | 2.380 | 1 | 0.357 | 0.86 | 1.52 |
| Al1–Br1 | 2.394 | 1 | 0.346 | 0.86 | 1.53 |
| Al3–Br17 | 2.394 | 1 | 0.346 | 0.86 | 1.53 |
| Cr1–Br14 | 2.458 | 1 | 0.427 | 1.06 | 1.40 |
| Cr3–Br30 | 2.458 | 1 | 0.427 | 1.06 | 1.40 |
| Cr2–Br11 | 2.459 | 1 | 0.426 | 1.06 | 1.40 |
| Cr4–Br27 | 2.459 | 1 | 0.426 | 1.06 | 1.40 |
| Cr2–Br20 | 2.496 | 1 | 0.378 | 1.07 | 1.42 |
| Cr4–Br4 | 2.497 | 1 | 0.378 | 1.07 | 1.42 |
| Cr1–Br23 | 2.500 | 1 | 0.374 | 1.07 | 1.43 |
| Cr3–Br7 | 2.500 | 1 | 0.374 | 1.07 | 1.43 |
| Cr4–Br7 | 2.520 | 1 | 0.372 | 1.08 | 1.44 |
| Cr1–Br20 | 2.521 | 1 | 0.371 | 1.08 | 1.44 |
| Cr2–Br23 | 2.521 | 1 | 0.371 | 1.08 | 1.44 |
| Cr3–Br4 | 2.521 | 1 | 0.371 | 1.08 | 1.44 |
| Cr3–Br22 | 2.543 | 1 | 0.345 | 1.09 | 1.45 |
| Cr1–Br6 | 2.544 | 1 | 0.345 | 1.09 | 1.45 |
| Cr2–Br1 | 2.551 | 1 | 0.339 | 1.10 | 1.45 |
| Cr4–Br17 | 2.551 | 1 | 0.338 | 1.10 | 1.45 |
| Cr2–Br15 | 2.552 | 1 | 0.338 | 1.10 | 1.45 |
| Cr4–Br31 | 2.552 | 1 | 0.338 | 1.10 | 1.45 |
| Cr1–Br10 | 2.556 | 1 | 0.335 | 1.10 | 1.46 |
| Cr3–Br26 | 2.556 | 1 | 0.335 | 1.10 | 1.46 |
| Ag3–Br27 | 2.614 | 1 | 0.365 | 1.25 | 1.36 |
| Ag1–Br11 | 2.615 | 1 | 0.365 | 1.26 | 1.36 |
| Ag2–Br14 | 2.619 | 1 | 0.362 | 1.26 | 1.36 |
| Ag4–Br30 | 2.619 | 1 | 0.362 | 1.26 | 1.36 |
| Ag2–Br9 | 2.661 | 1 | 0.329 | 1.28 | 1.38 |
| Ag4–Br25 | 2.661 | 1 | 0.328 | 1.28 | 1.38 |
| Ag3–Br24 | 2.662 | 1 | 0.329 | 1.28 | 1.38 |
| Ag1–Br8 | 2.663 | 1 | 0.328 | 1.28 | 1.38 |
| Ag1–Br12 | 2.774 | 1 | 0.265 | 1.33 | 1.44 |
| Ag3–Br28 | 2.775 | 1 | 0.264 | 1.33 | 1.44 |
| Ag4–Br21 | 2.797 | 1 | 0.254 | 1.34 | 1.45 |
| Ag2–Br5 | 2.799 | 1 | 0.253 | 1.34 | 1.46 |
| Ag2–Br29 | 2.832 | 1 | 0.236 | 1.36 | 1.47 |
| Ag4–Br13 | 2.833 | 1 | 0.236 | 1.36 | 1.47 |
| Ag1–Br32 | 2.870 | 1 | 0.220 | 1.38 | 1.49 |
| Ag3–Br16 | 2.871 | 1 | 0.220 | 1.38 | 1.49 |

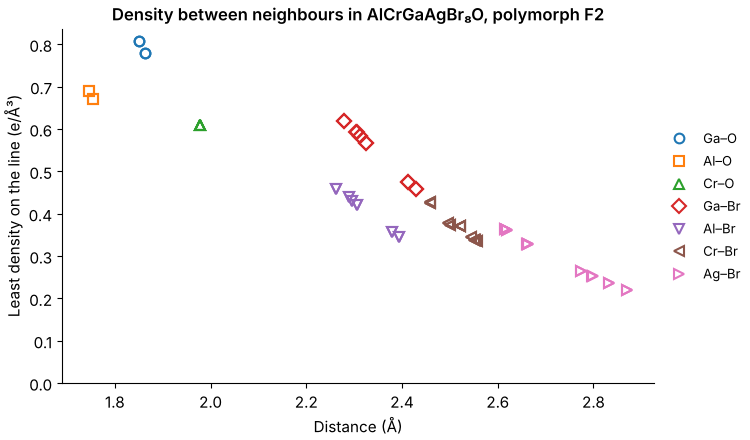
Ordering F2-15 (P1). The least electron density on the straight line between each pair of neighbours, against their distance.

This is the density in e/Å³ along the densest contact of each pair of elements, against the share of the way from the first atom to the second.

| Share | Ga–O, 1.85 Å | Al–O, 1.75 Å | Cr–O, 1.98 Å | Ga–Br, 2.28 Å | Al–Br, 2.26 Å | Cr–Br, 2.46 Å | Ag–Br, 2.61 Å |
| --- | --- | --- | --- | --- | --- | --- | --- |
| 0.15 | 52.8 | 27.4 | 16.2 | 32.1 | 13 | 12.7 | 17.5 |
| 0.20 | 25.1 | 11.8 | 11.2 | 11.2 | 4.05 | 6.61 | 10 |
| 0.25 | 10.5 | 4.8 | 6.4 | 3.86 | 1.35 | 2.87 | 4.56 |
| 0.30 | 4.39 | 2.03 | 3.26 | 1.58 | 0.616 | 1.25 | 1.99 |
| 0.35 | 2.03 | 1.02 | 1.65 | 0.869 | 0.464 | 0.641 | 0.932 |
| 0.40 | 1.15 | 0.719 | 0.925 | 0.654 | 0.481 | 0.451 | 0.518 |
| 0.45 | 0.847 | 0.708 | 0.652 | 0.62 | 0.557 | 0.432 | 0.379 |
| 0.50 | 0.819 | 0.847 | 0.617 | 0.674 | 0.671 | 0.494 | 0.374 |
| 0.55 | 0.953 | 1.11 | 0.73 | 0.793 | 0.827 | 0.614 | 0.453 |
| 0.60 | 1.25 | 1.51 | 0.985 | 0.973 | 1.03 | 0.801 | 0.614 |
| 0.65 | 1.74 | 2.1 | 1.43 | 1.23 | 1.3 | 1.06 | 0.866 |
| 0.70 | 2.49 | 2.95 | 2.12 | 1.65 | 1.74 | 1.44 | 1.23 |
| 0.75 | 3.58 | 4.12 | 3.18 | 2.85 | 2.98 | 2.24 | 1.88 |
| 0.80 | 5.02 | 5.58 | 4.67 | 8.06 | 8.4 | 5.55 | 4.17 |
| 0.85 | 6.87 | 7.56 | 6.57 | 31.2 | 32.2 | 22.6 | 17 |

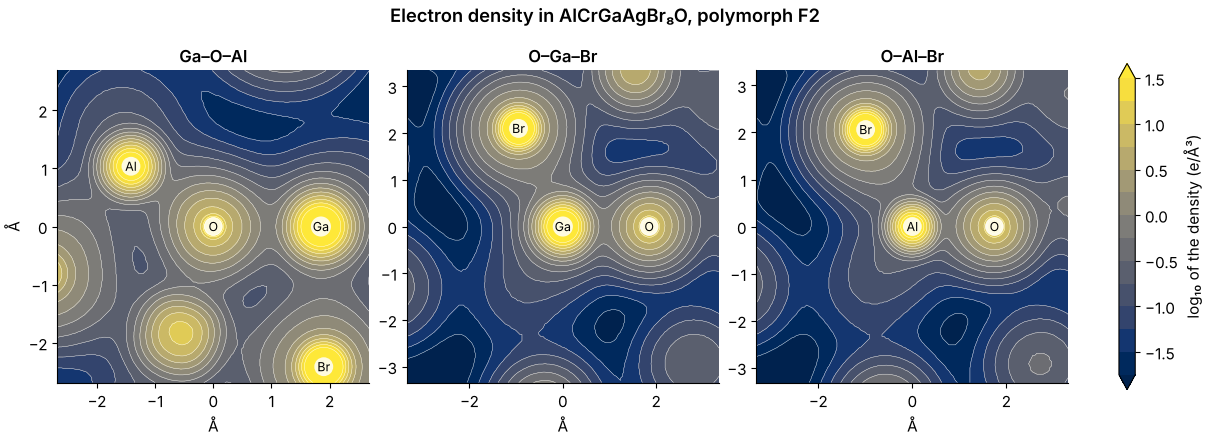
Ordering F2-15 (P1). The density of all electrons in planes through Ga–O–Al, O–Ga–Br and O–Al–Br, with contours a quarter of a decade apart. Atoms within 0.35 Å of a plane are labelled.

The electron localisation function, ELF, is near 1 where electrons pair, 0.5 in a uniform gas, and near 0 between closed shells. It was found from the smooth valence orbitals, as the mean of the two spins', on a grid of 54×84×84 points, so it is only qualitative near a nucleus, and means nothing inside the cores. These are its values along the same lines.

| Share | Ga–O | Al–O | Cr–O | Ga–Br | Al–Br | Cr–Br | Ag–Br |
| --- | --- | --- | --- | --- | --- | --- | --- |
| 0.25 | 0.04 | 0.19 | 0.66 | 0.12 | 0.55 | 0.55 | 0.58 |
| 0.30 | 0.10 | 0.37 | 0.56 | 0.19 | 0.74 | 0.32 | 0.45 |
| 0.35 | 0.15 | 0.56 | 0.36 | 0.21 | 0.82 | 0.14 | 0.27 |
| 0.40 | 0.17 | 0.68 | 0.16 | 0.27 | 0.86 | 0.15 | 0.15 |
| 0.45 | 0.19 | 0.76 | 0.10 | 0.48 | 0.87 | 0.34 | 0.14 |
| 0.50 | 0.31 | 0.81 | 0.23 | 0.70 | 0.87 | 0.64 | 0.27 |
| 0.55 | 0.54 | 0.84 | 0.47 | 0.79 | 0.87 | 0.81 | 0.55 |
| 0.60 | 0.74 | 0.86 | 0.72 | 0.81 | 0.86 | 0.86 | 0.77 |
| 0.65 | 0.83 | 0.86 | 0.84 | 0.81 | 0.84 | 0.87 | 0.85 |
| 0.70 | 0.83 | 0.84 | 0.85 | 0.78 | 0.81 | 0.85 | 0.87 |
| 0.75 | 0.80 | 0.80 | 0.83 | 0.72 | 0.74 | 0.81 | 0.85 |

| Pair | Mean ELF where the density is least |
| --- | --- |
| Ga–O | 0.24 |
| Al–O | 0.74 |
| Cr–O | 0.16 |
| Ga–Br | 0.40 |
| Al–Br | 0.82 |
| Cr–Br | 0.22 |
| Ag–Br | 0.16 |

Only the outer shell of Al counts in this ELF, which raises it beside that element even where a bond is ionic. A high value there doesn't show covalent bonding.

Its maxima above 0.6 that lie over 0.45 Å from every nucleus mark bonding pairs, lone pairs, or the closed outer shell of an anion or a cation. One this close to a heavy atom can lie inside its core. In a void with almost no density the function is unreliable. Those over 0.5 Å beyond the nearest atom's covalent radius aren't listed. This is the highest beside each site.

| Nearest site | ELF | Fractional position | Distance (Å) | Next nearest | Its distance (Å) |
| --- | --- | --- | --- | --- | --- |
| Br31 | 0.92 | 0.630 0.679 0.048 | 0.82 | Ga4 | 2.72 |
| Br15 | 0.92 | 0.130 0.179 0.048 | 0.81 | Ga2 | 2.71 |
| Br22 | 0.92 | 0.167 0.440 0.845 | 0.86 | Ga3 | 2.76 |
| Br6 | 0.92 | 0.667 0.940 0.845 | 0.86 | Ga1 | 2.75 |
| Br26 | 0.92 | 0.870 0.821 0.952 | 0.83 | Al4 | 2.71 |
| Br10 | 0.92 | 0.370 0.321 0.952 | 0.82 | Al2 | 2.70 |
| Br17 | 0.92 | 0.333 0.060 0.155 | 0.87 | Al3 | 2.74 |
| Br1 | 0.92 | 0.833 0.560 0.155 | 0.87 | Al1 | 2.75 |
| Br16 | 0.92 | 0.907 0.893 0.369 | 0.83 | Ga4 | 2.66 |
| Br32 | 0.92 | 0.407 0.393 0.369 | 0.84 | Ga2 | 2.66 |
| Br21 | 0.92 | 0.852 0.321 0.548 | 0.88 | Ga3 | 2.67 |
| Br24 | 0.92 | 0.130 0.155 0.357 | 0.83 | Ga2 | 2.67 |
| Br8 | 0.92 | 0.630 0.655 0.357 | 0.83 | Ga4 | 2.67 |
| Br5 | 0.92 | 0.352 0.821 0.548 | 0.88 | Ga1 | 2.67 |
| Br4 | 0.92 | 0.389 0.738 0.869 | 0.85 | Cr4 | 2.81 |
| Br20 | 0.92 | 0.889 0.238 0.869 | 0.85 | Cr2 | 2.81 |
| Br7 | 0.92 | 0.111 0.762 0.131 | 0.86 | Cr3 | 2.81 |
| Br23 | 0.92 | 0.611 0.262 0.131 | 0.87 | Cr1 | 2.81 |
| Br9 | 0.91 | 0.926 0.762 0.571 | 0.85 | Al4 | 2.77 |
| Br25 | 0.91 | 0.426 0.262 0.571 | 0.85 | Al2 | 2.77 |
| Br12 | 0.91 | 0.130 0.690 0.452 | 0.85 | Al1 | 2.72 |
| Br28 | 0.91 | 0.630 0.190 0.452 | 0.85 | Al3 | 2.72 |
| Br13 | 0.91 | 0.593 0.607 0.631 | 0.86 | Al4 | 2.72 |
| Br29 | 0.91 | 0.093 0.107 0.631 | 0.86 | Al2 | 2.72 |
| Br3 | 0.91 | 0.278 0.464 0.548 | 0.83 | Ga3 | 2.65 |
| Br19 | 0.91 | 0.778 0.964 0.548 | 0.83 | Ga1 | 2.65 |
| Br30 | 0.91 | 0.889 0.512 0.940 | 0.80 | Cr3 | 2.75 |
| Br14 | 0.91 | 0.389 0.024 0.964 | 0.85 | Cr1 | 2.82 |
| Br11 | 0.91 | 0.111 0.488 0.060 | 0.81 | Cr2 | 2.74 |
| Br27 | 0.91 | 0.611 0.988 0.060 | 0.82 | Cr4 | 2.74 |
| Br18 | 0.91 | 0.741 0.429 0.429 | 0.82 | Al1 | 2.73 |
| Br2 | 0.91 | 0.222 0.929 0.417 | 0.86 | Al3 | 2.72 |
| Al2 | 0.88 | 0.407 0.250 0.690 | 1.11 | Br25 | 1.20 |
| Al4 | 0.88 | 0.907 0.750 0.690 | 1.11 | Br9 | 1.20 |
| Al1 | 0.88 | 0.019 0.583 0.357 | 1.14 | Br12 | 1.16 |
| Al3 | 0.88 | 0.519 0.083 0.357 | 1.14 | Br28 | 1.16 |
| O3 | 0.87 | 0.481 0.929 0.286 | 0.65 | Al3 | 1.13 |
| O1 | 0.87 | 0.981 0.429 0.286 | 0.65 | Al1 | 1.13 |
| O2 | 0.86 | 0.444 0.143 0.738 | 0.68 | Al2 | 1.09 |
| O4 | 0.86 | 0.944 0.643 0.738 | 0.68 | Al4 | 1.09 |
| Cr1 | 0.78 | 0.593 0.143 0.929 | 0.50 | Br23 | 2.19 |
| Cr3 | 0.78 | 0.093 0.643 0.929 | 0.50 | Br7 | 2.19 |
| Cr2 | 0.78 | 0.907 0.357 0.071 | 0.50 | Br20 | 2.19 |
| Cr4 | 0.78 | 0.407 0.857 0.071 | 0.50 | Br4 | 2.19 |
| Ag2 | 0.62 | 0.167 0.976 0.726 | 0.52 | Br29 | 2.32 |
| Ag4 | 0.62 | 0.667 0.476 0.726 | 0.52 | Br13 | 2.33 |
| Ag3 | 0.62 | 0.778 0.071 0.286 | 0.51 | Br28 | 2.28 |
| Ag1 | 0.62 | 0.278 0.571 0.286 | 0.51 | Br12 | 2.28 |

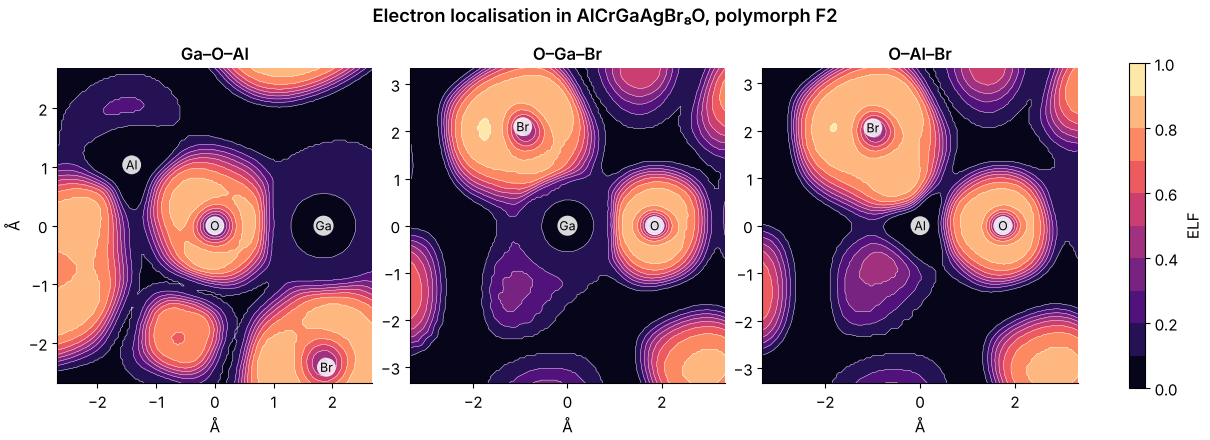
Ordering F2-15 (P1). The electron localisation function of the valence electrons in planes through Ga–O–Al, O–Ga–Br and O–Al–Br. Atoms within 0.35 Å of a plane are labelled, and values inside their cores mean nothing. Any specks or ragged edges where the density is low are numerical noise.

VASP averages an electron's electrostatic energy in the smooth density over a small sphere round each nucleus. Between atoms of one element, a lower energy tends to bind the core electrons more tightly. It isn't a core level, which also feels exchange and correlation, and the true shape of the atom's own shells inside its sphere. So calculated core levels can split by more or less. These are VASP's values in eV, with the atoms in order of atomic number.

```
 average (electrostatic) potential at core
       1-123.5826       2-123.5461       3-123.5815       4-123.5448       5 -82.3151
       6 -82.4926       7 -82.3132       8 -82.4920       9-103.2575      10-103.2738
      11-103.2569      12-103.2730      13-120.3807      14-120.5751      15-120.3824
      16-120.5738      17 -69.3578      18 -68.5844      19 -68.8341      20 -69.0905
      21 -69.0549      22 -69.4016      23 -69.0988      24 -69.4146      25 -69.2171
      26 -69.4373      27 -68.5815      28 -68.8864      29 -68.9339      30 -68.5616
      31 -69.5332      32 -69.1644      33 -69.3561      34 -68.5867      35 -68.8314
      36 -69.0919      37 -69.0583      38 -69.4007      39 -69.0997      40 -69.4158
      41 -69.2169      42 -69.4368      43 -68.5810      44 -68.8856      45 -68.9358
      46 -68.5613      47 -69.5317      48 -69.1656      49 -96.9234      50 -96.8799
      51 -96.9232      52 -96.8799
```

| Site | Energy at the core (eV) | Below the element's mean (eV) | Madelung potential of the Bader charges (V) | Of the nominal charges (V) |
| --- | --- | --- | --- | --- |
| Al1 | -82.315 | -0.09 | -18.75 | -24.01 |
| Al2 | -82.493 | +0.09 | -18.71 | -23.91 |
| Al3 | -82.313 | -0.09 | -18.75 | -24.01 |
| Al4 | -82.492 | +0.09 | -18.71 | -23.91 |
| Cr1 | -103.257 | -0.01 | -11.94 | -21.01 |
| Cr2 | -103.274 | +0.01 | -11.90 | -20.99 |
| Cr3 | -103.257 | -0.01 | -11.95 | -21.02 |
| Cr4 | -103.273 | +0.01 | -11.90 | -20.99 |
| Ga1 | -120.381 | -0.10 | -12.73 | -23.25 |
| Ga2 | -120.575 | +0.10 | -12.44 | -23.02 |
| Ga3 | -120.382 | -0.10 | -12.72 | -23.25 |
| Ga4 | -120.574 | +0.10 | -12.45 | -23.03 |
| Ag1 | -96.923 | +0.02 | -4.40 | -8.63 |
| Ag2 | -96.880 | -0.02 | -4.66 | -8.72 |
| Ag3 | -96.923 | +0.02 | -4.40 | -8.63 |
| Ag4 | -96.880 | -0.02 | -4.66 | -8.72 |
| Br1 | -69.358 | +0.29 | +7.79 | +11.53 |
| Br2 | -68.584 | -0.49 | +7.30 | +8.74 |
| Br3 | -68.834 | -0.24 | +4.25 | +8.80 |
| Br4 | -69.091 | +0.02 | +6.06 | +11.96 |
| Br5 | -69.055 | -0.02 | +3.70 | +8.46 |
| Br6 | -69.402 | +0.33 | +5.59 | +11.42 |
| Br7 | -69.099 | +0.03 | +6.16 | +12.01 |
| Br8 | -69.415 | +0.34 | +4.32 | +9.22 |
| Br9 | -69.217 | +0.14 | +6.91 | +9.16 |
| Br10 | -69.437 | +0.37 | +7.67 | +11.33 |
| Br11 | -68.582 | -0.49 | +4.63 | +9.37 |
| Br12 | -68.886 | -0.19 | +6.67 | +8.51 |
| Br13 | -68.934 | -0.14 | +6.62 | +8.51 |
| Br14 | -68.562 | -0.51 | +4.63 | +9.36 |
| Br15 | -69.533 | +0.46 | +5.39 | +11.36 |
| Br16 | -69.164 | +0.09 | +3.88 | +8.49 |
| Br17 | -69.356 | +0.28 | +7.79 | +11.52 |
| Br18 | -68.587 | -0.49 | +7.31 | +8.75 |
| Br19 | -68.831 | -0.24 | +4.24 | +8.79 |
| Br20 | -69.092 | +0.02 | +6.07 | +11.97 |
| Br21 | -69.058 | -0.01 | +3.70 | +8.46 |
| Br22 | -69.401 | +0.33 | +5.60 | +11.41 |
| Br23 | -69.100 | +0.03 | +6.16 | +12.02 |
| Br24 | -69.416 | +0.34 | +4.32 | +9.22 |
| Br25 | -69.217 | +0.14 | +6.91 | +9.17 |
| Br26 | -69.437 | +0.36 | +7.67 | +11.32 |
| Br27 | -68.581 | -0.49 | +4.63 | +9.36 |
| Br28 | -68.886 | -0.19 | +6.67 | +8.50 |
| Br29 | -68.936 | -0.14 | +6.62 | +8.51 |
| Br30 | -68.561 | -0.51 | +4.63 | +9.36 |
| Br31 | -69.532 | +0.46 | +5.39 | +11.36 |
| Br32 | -69.166 | +0.09 | +3.88 | +8.50 |
| O1 | -123.583 | +0.02 | +23.36 | +35.95 |
| O2 | -123.546 | -0.02 | +23.29 | +35.85 |
| O3 | -123.582 | +0.02 | +23.36 | +35.95 |
| O4 | -123.545 | -0.02 | +23.28 | +35.84 |

The Madelung potentials are Ewald sums over point charges at the other nuclei. A higher one binds electrons more tightly, but it leaves out the atom's own charge and the shapes of its neighbours, so it need not follow small shifts. Their energy, E = ½ Σ qV, is -5.60 eV per atom with the Bader charges and -14.00 with the nominal ones.

### Ordering F2-3 (P1)

The cell has 52 atoms, and these vectors in Å, which fix the axes x, y and z and all fractional coordinates: a₁ = (8.9968, 0.0000, 0.0000); a₂ = (-1.5669, 13.3629, 0.0000); a₃ = (-1.5650, -5.5322, 12.4067). The density is that of r²SCAN+rVV10 in VASP at 600 eV, on a 2×2×2 mesh of k-points, and is tabulated on a grid of 150×240×240 points. A Hubbard U − J of 2.3 eV on the d shell of Cr is added, as calculated in VASP for this composition, chosen within the range tried to match HSE06's moment, and the structure is kept as it was relaxed, without a U and with the relaxation's own spins. The spins are parallel, as in the relaxation, which need not be the lowest order.

```
       N       E                     dE             d eps       ncg     rms          rms(c)
DAV:   1    -0.708057566650E+03   -0.70806E+03   -0.28450E-02 15120   0.173E-01    0.182E+00
DAV:   2    -0.708057558203E+03    0.84475E-05   -0.66189E-04 11355   0.105E-01    0.173E+00
DAV:   3    -0.708055673515E+03    0.18847E-02   -0.71483E-04  9930   0.283E-01    0.211E-01
DAV:   4    -0.708055445801E+03    0.22771E-03   -0.20367E-04  9240   0.750E-02    0.114E-01
DAV:   5    -0.708055544572E+03   -0.98771E-04   -0.85328E-05  8160   0.164E-01
   1 F= -.70805554E+03 E0= -.70805554E+03  d E =-.457852E-48  mag=    12.0000
```

This is critic2's table, with the atoms in order of atomic number. Volumes are in bohr³, each of 0.14818 Å³. The last column has the valence electrons in each basin, and the columns cp, ncp and mult, which label the sites, aren't used. Nor are Pop and Lap, the sums of the whole density and its Laplacian, which the cusps spoil.

```
* Integrated atomic properties
# Integrable properties 1 to 4
# Id   cp   ncp   Name  Z   mult     Volume            Pop             Lap          electrons
  1    1    1      O    8   --   1.03842423E+02  9.43100301E+00  2.55187949E-01  7.43008648E+00
  2    2    2      O    8   --   1.08687139E+02  9.61589941E+00 -8.34416555E-02  7.57352819E+00
  3    3    3      O    8   --   1.03963806E+02  9.43040422E+00  4.58219948E-02  7.43078521E+00
  4    4    4      O    8   --   9.78481842E+01  9.28748245E+00  1.14577090E+00  7.27225106E+00
  5    5    5      Al   13  --   3.37521306E+01  1.06855996E+01 -1.44325347E-01  6.40886642E-01
  6    6    6      Al   13  --   3.36560657E+01  1.05408814E+01  4.15612002E-01  6.38646815E-01
  7    7    7      Al   13  --   3.35313992E+01  1.04771453E+01 -2.02187182E-01  6.37159612E-01
  8    8    8      Al   13  --   3.36745358E+01  1.06093631E+01  6.11942555E-01  6.38472626E-01
  9    9    9      Cr   24  --   6.44116457E+01  2.22760617E+01 -5.99068825E-01  1.23988425E+01
  10   10   10     Cr   24  --   6.43766715E+01  2.23057089E+01 -6.55471391E-01  1.23922460E+01
  11   11   11     Cr   24  --   6.43682360E+01  2.32907861E+01 -1.24299527E+00  1.23867002E+01
  12   12   12     Cr   24  --   6.43605519E+01  2.19920427E+01 -3.29789662E-01  1.23921016E+01
  13   13   13     Ga   31  --   7.95409526E+01  2.84704363E+01 -2.99150448E-02  1.14650727E+01
  14   14   14     Ga   31  --   7.97299976E+01  2.82940631E+01 -1.06318039E-01  1.14666782E+01
  15   15   15     Ga   31  --   7.95045864E+01  2.86622238E+01 -1.19121967E-01  1.14643823E+01
  16   16   16     Ga   31  --   7.86567208E+01  2.84935280E+01  1.48425208E-01  1.14590410E+01
  17   17   17     Br   35  --   2.41486288E+02  3.51256729E+01 -1.43120059E-01  7.50384629E+00
  18   18   18     Br   35  --   2.80246909E+02  3.46643803E+01  8.34770448E-01  7.49450838E+00
  19   19   19     Br   35  --   2.79940265E+02  3.60656972E+01  1.94891932E+00  7.49455227E+00
  20   20   20     Br   35  --   2.36290915E+02  3.41290383E+01 -1.80585101E-01  7.53530533E+00
  21   21   21     Br   35  --   2.70658065E+02  3.45581912E+01 -6.91790699E-01  7.70752293E+00
  22   22   22     Br   35  --   2.48970806E+02  3.46736278E+01 -5.15794133E-01  7.66883475E+00
  23   23   23     Br   35  --   2.36584451E+02  3.41389598E+01 -3.09285225E-01  7.53846926E+00
  24   24   24     Br   35  --   2.75248500E+02  3.42529287E+01 -5.84178198E-01  7.68836332E+00
  25   25   25     Br   35  --   2.64155132E+02  3.43899404E+01 -1.21941013E-01  7.44911225E+00
  26   26   26     Br   35  --   2.54196383E+02  3.49690010E+01  1.13299308E-01  7.66604702E+00
  27   27   27     Br   35  --   2.29091969E+02  3.43121838E+01 -6.18540598E-01  7.50985079E+00
  28   28   28     Br   35  --   2.58968485E+02  3.45529653E+01 -5.91853457E-01  7.46021156E+00
  29   29   29     Br   35  --   2.81846116E+02  3.41499177E+01 -2.29296611E+00  7.45701265E+00
  30   30   30     Br   35  --   2.28659761E+02  3.53238502E+01  1.46268407E+00  7.50957583E+00
  31   31   31     Br   35  --   2.54945705E+02  3.43769471E+01  1.16922402E-01  7.66706838E+00
  32   32   32     Br   35  --   2.93658482E+02  3.53191509E+01 -6.29377526E-01  7.71231857E+00
  33   33   33     Br   35  --   2.40890197E+02  3.42239305E+01 -1.26002533E+00  7.50505474E+00
  34   34   34     Br   35  --   2.80176872E+02  3.43651275E+01  8.24445364E-01  7.49336153E+00
  35   35   35     Br   35  --   2.93915872E+02  3.43688168E+01  7.45213703E-01  7.76918183E+00
  36   36   36     Br   35  --   2.35119655E+02  3.47660015E+01 -1.13572080E+00  7.53541797E+00
  37   37   37     Br   35  --   2.58297485E+02  3.51583987E+01  1.44953869E+00  7.46056319E+00
  38   38   38     Br   35  --   2.41790562E+02  3.51206660E+01  5.30492599E-01  7.50693157E+00
  39   39   39     Br   35  --   2.35569078E+02  3.41567517E+01 -6.92843561E-01  7.53038910E+00
  40   40   40     Br   35  --   2.75188955E+02  3.45171386E+01 -4.34161207E-01  7.68947191E+00
  41   41   41     Br   35  --   2.74962304E+02  3.48282799E+01 -8.05553130E-02  7.68914907E+00
  42   42   42     Br   35  --   2.48102316E+02  3.46978210E+01 -3.57502240E-02  7.49395312E+00
  43   43   43     Br   35  --   2.30227740E+02  3.51297436E+01  9.48223449E-01  7.51246394E+00
  44   44   44     Br   35  --   2.59023917E+02  3.44960308E+01  2.03296060E-01  7.46104963E+00
  45   45   45     Br   35  --   2.93199959E+02  3.46942752E+01 -8.53971242E-01  7.71289793E+00
  46   46   46     Br   35  --   2.30227349E+02  3.52046174E+01  2.34853969E-01  7.51109267E+00
  47   47   47     Br   35  --   2.54648468E+02  3.43848188E+01 -3.85849154E-01  7.66809909E+00
  48   48   48     Br   35  --   2.92526072E+02  3.50389035E+01 -1.86547358E+00  7.71272230E+00
  49   49   49     Ag   47  --   1.65706561E+02  4.50771560E+01  8.42222723E-01  1.84996245E+01
  50   50   50     Ag   47  --   1.65694142E+02  4.49223261E+01  1.45493125E+00  1.84988320E+01
  51   51   51     Ag   47  --   1.66110548E+02  4.53534997E+01  5.73144053E-01  1.84995557E+01
  52   52   52     Ag   47  --   1.65361911E+02  4.52909766E+01  2.03069889E+00  1.85007035E+01
------------------------------------------------------------------------------------------------
  Sum                            1.00655932E+04  1.57466036E+03 -1.61270997E-11  4.43999996E+02
```

critic2 took 30.6 s, reading the grids included, with 16 threads (AMD EPYC).

The basins hold 444.000 of the cell's 444 valence electrons, and fill 1491.57 of its 1491.57 Å³. An atom's charge is the valence count that the calculation gives it, less the electrons N in its basin. Its radius is that of a sphere of the basin's volume.

The moments are sums of VASP's spin density in soft-edged spheres round the atoms, as large as can be without overlapping (radii Cr 0.89 Å). They miss the spin between the spheres, so they can lie below VASP's projected moments.

| Site | Atoms | Fractional position | Valence | N | Charge (e) | Volume (Å³) | Radius (Å) | Moment in a sphere (μB) |
| --- | --- | --- | --- | --- | --- | --- | --- | --- |
| Al1 | 1 | 0.568 0.996 0.678 | 3 | 0.641 | +2.359 | 5.00 | 1.06 | 0.00 |
| Al2 | 1 | 0.123 0.293 0.258 | 3 | 0.639 | +2.361 | 4.99 | 1.06 | 0.00 |
| Al3 | 1 | 0.377 0.206 0.742 | 3 | 0.637 | +2.363 | 4.97 | 1.06 | 0.00 |
| Al4 | 1 | 0.622 0.793 0.259 | 3 | 0.638 | +2.361 | 4.99 | 1.06 | 0.00 |
| Cr1 | 1 | 0.581 0.163 0.906 | 14 | 12.399 | +1.601 | 9.54 | 1.32 | +2.52 |
| Cr2 | 1 | 0.918 0.337 0.095 | 14 | 12.392 | +1.608 | 9.54 | 1.32 | +2.51 |
| Cr3 | 1 | 0.082 0.663 0.905 | 14 | 12.387 | +1.613 | 9.54 | 1.32 | +2.51 |
| Cr4 | 1 | 0.418 0.836 0.094 | 14 | 12.392 | +1.608 | 9.54 | 1.32 | +2.51 |
| Ga1 | 1 | 0.930 0.509 0.326 | 13 | 11.465 | +1.535 | 11.79 | 1.41 | 0.00 |
| Ga2 | 1 | 0.071 0.488 0.673 | 13 | 11.467 | +1.533 | 11.81 | 1.41 | 0.00 |
| Ga3 | 1 | 0.430 0.009 0.326 | 13 | 11.464 | +1.536 | 11.78 | 1.41 | 0.00 |
| Ga4 | 1 | 0.871 0.707 0.738 | 13 | 11.459 | +1.541 | 11.66 | 1.41 | 0.00 |
| Ag1 | 1 | 0.318 0.552 0.259 | 19 | 18.500 | +0.500 | 24.56 | 1.80 | 0.00 |
| Ag2 | 1 | 0.183 0.945 0.740 | 19 | 18.499 | +0.501 | 24.55 | 1.80 | 0.00 |
| Ag3 | 1 | 0.818 0.051 0.259 | 19 | 18.500 | +0.500 | 24.62 | 1.80 | 0.00 |
| Ag4 | 1 | 0.684 0.445 0.741 | 19 | 18.501 | +0.499 | 24.50 | 1.80 | 0.00 |
| Br1 | 1 | 0.788 0.503 0.161 | 7 | 7.504 | -0.504 | 35.78 | 2.04 | -0.02 |
| Br2 | 1 | 0.279 0.990 0.443 | 7 | 7.495 | -0.495 | 41.53 | 2.15 | 0.00 |
| Br3 | 1 | 0.220 0.508 0.555 | 7 | 7.495 | -0.495 | 41.48 | 2.15 | 0.00 |
| Br4 | 1 | 0.323 0.774 0.898 | 7 | 7.535 | -0.535 | 35.01 | 2.03 | -0.03 |
| Br5 | 1 | 0.389 0.840 0.617 | 7 | 7.707 | -0.707 | 40.11 | 2.12 | 0.00 |
| Br6 | 1 | 0.711 0.997 0.838 | 7 | 7.669 | -0.669 | 36.89 | 2.07 | -0.02 |
| Br7 | 1 | 0.177 0.725 0.102 | 7 | 7.538 | -0.538 | 35.06 | 2.03 | -0.03 |
| Br8 | 1 | 0.570 0.698 0.364 | 7 | 7.688 | -0.688 | 40.79 | 2.14 | 0.00 |
| Br9 | 1 | 0.929 0.803 0.633 | 7 | 7.449 | -0.449 | 39.14 | 2.11 | 0.00 |
| Br10 | 1 | 0.447 0.326 0.927 | 7 | 7.666 | -0.666 | 37.67 | 2.08 | -0.02 |
| Br11 | 1 | 0.144 0.440 0.071 | 7 | 7.510 | -0.510 | 33.95 | 2.01 | -0.02 |
| Br12 | 1 | 0.116 0.663 0.384 | 7 | 7.460 | -0.460 | 38.38 | 2.09 | 0.00 |
| Br13 | 1 | 0.618 0.627 0.696 | 7 | 7.457 | -0.457 | 41.77 | 2.15 | 0.00 |
| Br14 | 1 | 0.355 0.060 0.929 | 7 | 7.510 | -0.510 | 33.88 | 2.01 | -0.02 |
| Br15 | 1 | 0.051 0.173 0.072 | 7 | 7.667 | -0.667 | 37.78 | 2.08 | -0.02 |
| Br16 | 1 | 0.875 0.868 0.302 | 7 | 7.712 | -0.712 | 43.52 | 2.18 | 0.00 |
| Br17 | 1 | 0.288 0.003 0.160 | 7 | 7.505 | -0.505 | 35.70 | 2.04 | -0.02 |
| Br18 | 1 | 0.781 0.489 0.444 | 7 | 7.493 | -0.493 | 41.52 | 2.15 | 0.00 |
| Br19 | 1 | 0.716 0.011 0.560 | 7 | 7.769 | -0.769 | 43.55 | 2.18 | 0.00 |
| Br20 | 1 | 0.821 0.275 0.898 | 7 | 7.535 | -0.535 | 34.84 | 2.03 | -0.03 |
| Br21 | 1 | 0.885 0.334 0.615 | 7 | 7.461 | -0.461 | 38.28 | 2.09 | 0.00 |
| Br22 | 1 | 0.212 0.496 0.839 | 7 | 7.507 | -0.507 | 35.83 | 2.05 | -0.02 |
| Br23 | 1 | 0.677 0.225 0.102 | 7 | 7.530 | -0.530 | 34.91 | 2.03 | -0.03 |
| Br24 | 1 | 0.071 0.197 0.362 | 7 | 7.689 | -0.689 | 40.78 | 2.14 | 0.00 |
| Br25 | 1 | 0.430 0.300 0.637 | 7 | 7.689 | -0.689 | 40.75 | 2.13 | 0.00 |
| Br26 | 1 | 0.949 0.826 0.927 | 7 | 7.494 | -0.494 | 36.76 | 2.06 | -0.02 |
| Br27 | 1 | 0.645 0.939 0.071 | 7 | 7.513 | -0.513 | 34.12 | 2.01 | -0.02 |
| Br28 | 1 | 0.616 0.163 0.383 | 7 | 7.461 | -0.461 | 38.38 | 2.09 | 0.00 |
| Br29 | 1 | 0.124 0.130 0.700 | 7 | 7.713 | -0.713 | 43.45 | 2.18 | 0.00 |
| Br30 | 1 | 0.854 0.561 0.929 | 7 | 7.511 | -0.511 | 34.12 | 2.01 | -0.02 |
| Br31 | 1 | 0.551 0.673 0.073 | 7 | 7.668 | -0.668 | 37.73 | 2.08 | -0.02 |
| Br32 | 1 | 0.375 0.368 0.300 | 7 | 7.713 | -0.713 | 43.35 | 2.18 | 0.00 |
| O1 | 1 | 0.997 0.380 0.249 | 6 | 7.430 | -1.430 | 15.39 | 1.54 | 0.00 |
| O2 | 1 | 0.501 0.117 0.749 | 6 | 7.574 | -1.574 | 16.11 | 1.57 | 0.00 |
| O3 | 1 | 0.497 0.880 0.249 | 6 | 7.431 | -1.431 | 15.41 | 1.54 | 0.00 |
| O4 | 1 | 0.006 0.618 0.751 | 6 | 7.272 | -1.272 | 14.50 | 1.51 | 0.00 |

For an error bar the charges were found again in r²SCAN+U with lighter settings: 500 eV, a 1×1×1 mesh, a grid of 128×192×192 points and no rVV10.

```
* Integrated atomic properties
# Integrable properties 1 to 4
# Id   cp   ncp   Name  Z   mult     Volume            Pop             Lap          electrons
  1    1    1      O    8   --   1.03750153E+02  9.45445523E+00  3.91588029E-01  7.42688787E+00
  2    2    2      O    8   --   1.08581949E+02  9.58863961E+00  1.44198050E-01  7.57057907E+00
  3    3    3      O    8   --   1.03876686E+02  9.45468263E+00 -7.71107409E-03  7.42763302E+00
  4    4    4      O    8   --   9.77769308E+01  9.25370602E+00 -8.99233665E-03  7.26866567E+00
  5    5    5      Al   13  --   3.39461313E+01  1.05750596E+01 -1.10032756E-01  6.44978819E-01
  6    6    6      Al   13  --   3.39354489E+01  1.03911382E+01 -1.25951282E-01  6.43659097E-01
  7    7    7      Al   13  --   3.38120657E+01  1.04452558E+01 -6.16456776E-01  6.42212296E-01
  8    8    8      Al   13  --   3.39573608E+01  1.03889644E+01  3.30589889E-01  6.43488152E-01
  9    9    9      Cr   24  --   6.43274986E+01  2.14334851E+01 -3.74335957E-01  1.23952231E+01
  10   10   10     Cr   24  --   6.42934626E+01  2.12923261E+01 -2.61369463E-01  1.23887462E+01
  11   11   11     Cr   24  --   6.42865880E+01  2.12340729E+01 -1.38015716E-01  1.23833133E+01
  12   12   12     Cr   24  --   6.42777552E+01  2.13321453E+01 -2.25830974E-01  1.23886517E+01
  13   13   13     Ga   31  --   7.95847083E+01  3.02470461E+01 -9.66327245E-01  1.14692047E+01
  14   14   14     Ga   31  --   7.97661978E+01  2.93689182E+01 -1.44970936E-01  1.14704641E+01
  15   15   15     Ga   31  --   7.95499504E+01  2.86570073E+01 -2.02874802E-01  1.14683469E+01
  16   16   16     Ga   31  --   7.87296723E+01  2.81041782E+01  1.18924684E-01  1.14638263E+01
  17   17   17     Br   35  --   2.41486533E+02  3.44543405E+01 -2.55154371E-01  7.50465094E+00
  18   18   18     Br   35  --   2.80034222E+02  3.78352030E+01  8.68190372E-01  7.49248040E+00
  19   19   19     Br   35  --   2.79806438E+02  3.40392261E+01  5.24944051E-01  7.49280380E+00
  20   20   20     Br   35  --   2.36186246E+02  3.39876010E+01  1.13277435E-01  7.53739143E+00
  21   21   21     Br   35  --   2.70313907E+02  3.43315610E+01 -1.42277479E+00  7.70783897E+00
  22   22   22     Br   35  --   2.48905234E+02  3.45673417E+01 -2.89015971E-01  7.66929834E+00
  23   23   23     Br   35  --   2.36520892E+02  3.39752848E+01 -9.32874228E-02  7.54072167E+00
  24   24   24     Br   35  --   2.75125505E+02  4.13621814E+01 -3.18041108E-01  7.68899568E+00
  25   25   25     Br   35  --   2.64111541E+02  3.43029643E+01  1.40620949E-02  7.44997004E+00
  26   26   26     Br   35  --   2.54148215E+02  3.43164916E+01  7.21239679E-01  7.66594366E+00
  27   27   27     Br   35  --   2.29057563E+02  3.39327141E+01  3.26374137E+00  7.51203428E+00
  28   28   28     Br   35  --   2.58647343E+02  3.41658926E+01 -1.05458245E+00  7.45996171E+00
  29   29   29     Br   35  --   2.82444004E+02  3.40860606E+01 -7.64411690E-01  7.45464661E+00
  30   30   30     Br   35  --   2.28615720E+02  3.39959607E+01  1.36245176E+00  7.51164927E+00
  31   31   31     Br   35  --   2.54899783E+02  3.41947154E+01  4.05955831E-01  7.66702577E+00
  32   32   32     Br   35  --   2.94297788E+02  3.71248567E+01  1.54903557E+00  7.71051863E+00
  33   33   33     Br   35  --   2.40882240E+02  3.45335684E+01 -7.17390846E-01  7.50598994E+00
  34   34   34     Br   35  --   2.79978418E+02  3.77552424E+01  1.51333862E+00  7.49137014E+00
  35   35   35     Br   35  --   2.93688920E+02  3.42238471E+01 -8.83903129E-01  7.76738247E+00
  36   36   36     Br   35  --   2.35045814E+02  3.43443670E+01 -1.89157052E-01  7.53763351E+00
  37   37   37     Br   35  --   2.57970675E+02  3.60321108E+01  3.03761214E-01  7.46045094E+00
  38   38   38     Br   35  --   2.41784589E+02  3.67673293E+01 -2.26319892E+00  7.50791402E+00
  39   39   39     Br   35  --   2.35507234E+02  3.40287160E+01 -6.21930235E-01  7.53251094E+00
  40   40   40     Br   35  --   2.75056731E+02  3.46802710E+01 -7.68879002E-01  7.69007246E+00
  41   41   41     Br   35  --   2.74835411E+02  3.43090852E+01  2.78610539E-01  7.68979321E+00
  42   42   42     Br   35  --   2.48104284E+02  3.40877315E+01  1.12055289E-01  7.49436560E+00
  43   43   43     Br   35  --   2.30199536E+02  3.39266381E+01  1.33003069E+00  7.51468109E+00
  44   44   44     Br   35  --   2.58696701E+02  3.40315005E+01 -2.40273086E-01  7.46089881E+00
  45   45   45     Br   35  --   2.93854921E+02  3.55380720E+01 -5.67197614E-01  7.71096441E+00
  46   46   46     Br   35  --   2.30190185E+02  3.39900241E+01  9.57039857E-01  7.51339742E+00
  47   47   47     Br   35  --   2.54593580E+02  3.44856111E+01  1.53971044E-01  7.66799995E+00
  48   48   48     Br   35  --   2.93164825E+02  3.46102485E+01  2.71527885E-02  7.71082100E+00
  49   49   49     Ag   47  --   1.65727109E+02  4.51623947E+01 -2.66565568E-01  1.84954590E+01
  50   50   50     Ag   47  --   1.65739337E+02  4.47340565E+01  1.03673795E+00  1.84946041E+01
  51   51   51     Ag   47  --   1.66132923E+02  4.65979830E+01 -1.32459953E+00  1.84953503E+01
  52   52   52     Ag   47  --   1.65386314E+02  4.47324925E+01 -2.97664708E-01  1.84965416E+01
------------------------------------------------------------------------------------------------
  Sum                            1.00655932E+04  1.58046477E+03  8.99336161E-12  4.44000012E+02
```

critic2 took 10.3 s, reading the grids included, with 16 threads (AMD EPYC).

Then they were found with those settings in the hybrid HSE06, with no U.

```
       N       E                     dE             d eps       ncg     rms          rms(c)
DAV:   1    -0.243777863409E+03   -0.24378E+03   -0.54013E+00  1980   0.242E+01    0.122E+01
DAV:   2    -0.243963913893E+03   -0.18605E+00   -0.16466E+00  1470   0.358E+00    0.103E+01
DAV:   3    -0.243963009578E+03    0.90432E-03   -0.12040E-01  2070   0.187E+00    0.874E+00
DAV:   4    -0.243955699674E+03    0.73099E-02   -0.25931E-02  2040   0.993E-01    0.677E+00
DAV:   5    -0.243954709238E+03    0.99044E-03   -0.90075E-03  1650   0.558E-01    0.509E+00
DAV:   6    -0.243955111370E+03   -0.40213E-03   -0.42268E-03  1110   0.325E-01    0.380E+00
DAV:   7    -0.243955476904E+03   -0.36553E-03   -0.11797E-03   870   0.255E-01    0.285E+00
DAV:   8    -0.243955745653E+03   -0.26875E-03   -0.85086E-04   720   0.221E-01    0.214E+00
DAV:   9    -0.243955947177E+03   -0.20152E-03   -0.68533E-04   720   0.220E-01    0.160E+00
DAV:  10    -0.243956121613E+03   -0.17444E-03   -0.83948E-04   810   0.221E-01    0.121E+00
DAV:  11    -0.243956247332E+03   -0.12572E-03   -0.51918E-04   720   0.185E-01    0.904E-01
DAV:  12    -0.243956339189E+03   -0.91857E-04   -0.41579E-04   720   0.186E-01    0.678E-01
DAV:  13    -0.243956407513E+03   -0.68324E-04   -0.34822E-04   720   0.162E-01    0.507E-01
DAV:  14    -0.243956460849E+03   -0.53336E-04   -0.30160E-04   780   0.156E-01
   1 F= -.24395646E+03 E0= -.24395646E+03  d E =-.672981E-71  mag=    12.0000
```

```
* Integrated atomic properties
# Integrable properties 1 to 4
# Id   cp   ncp   Name  Z   mult     Volume            Pop             Lap          electrons
  1    1    1      O    8   --   1.03615551E+02  9.45661280E+00  3.89088794E-01  7.42899343E+00
  2    2    2      O    8   --   1.08223125E+02  9.58420399E+00  1.25804794E-01  7.56613521E+00
  3    3    3      O    8   --   1.03739689E+02  9.45683368E+00  2.61620567E-02  7.42971540E+00
  4    4    4      O    8   --   9.79088840E+01  9.26312420E+00  1.23610439E-02  7.27790401E+00
  5    5    5      Al   13  --   3.45411276E+01  1.05943117E+01 -9.30883290E-02  6.63691573E-01
  6    6    6      Al   13  --   3.44990202E+01  1.04099607E+01 -1.34707225E-01  6.61991496E-01
  7    7    7      Al   13  --   3.43808473E+01  1.04641643E+01 -6.37127793E-01  6.60594628E-01
  8    8    8      Al   13  --   3.45219357E+01  1.04077908E+01  2.60858311E-01  6.61817528E-01
  9    9    9      Cr   24  --   6.54202428E+01  2.14676417E+01 -3.62183959E-01  1.24291379E+01
  10   10   10     Cr   24  --   6.53680923E+01  2.13260371E+01 -2.57577237E-01  1.24222156E+01
  11   11   11     Cr   24  --   6.53437225E+01  2.12672626E+01 -1.90454872E-01  1.24163104E+01
  12   12   12     Cr   24  --   6.53528275E+01  2.13658943E+01 -2.22940794E-01  1.24221446E+01
  13   13   13     Ga   31  --   7.84213805E+01  3.02187320E+01 -7.61640538E-01  1.14415285E+01
  14   14   14     Ga   31  --   7.85923172E+01  2.93406788E+01 -1.85392727E-01  1.14428629E+01
  15   15   15     Ga   31  --   7.83930521E+01  2.86290032E+01 -3.01733114E-02  1.14409091E+01
  16   16   16     Ga   31  --   7.75788865E+01  2.80752278E+01  1.16627258E-01  1.14354862E+01
  17   17   17     Br   35  --   2.41706793E+02  3.44539438E+01 -1.67068130E-01  7.50418429E+00
  18   18   18     Br   35  --   2.80652369E+02  3.78438607E+01  5.75445211E-01  7.50127552E+00
  19   19   19     Br   35  --   2.80432912E+02  3.40486244E+01  4.91978027E-01  7.50255006E+00
  20   20   20     Br   35  --   2.35914382E+02  3.39748803E+01  2.34202163E-01  7.52442919E+00
  21   21   21     Br   35  --   2.70199317E+02  3.43255405E+01 -1.19205915E+00  7.70193642E+00
  22   22   22     Br   35  --   2.48716082E+02  3.45566441E+01 -3.08315669E-01  7.65845479E+00
  23   23   23     Br   35  --   2.36273015E+02  3.39628321E+01 -5.49455530E-02  7.52800816E+00
  24   24   24     Br   35  --   2.75207711E+02  4.13560793E+01 -2.65063007E-01  7.68313805E+00
  25   25   25     Br   35  --   2.64762001E+02  3.43098099E+01 -6.44019997E-02  7.45706085E+00
  26   26   26     Br   35  --   2.54106053E+02  3.43060834E+01  7.18463613E-01  7.65540379E+00
  27   27   27     Br   35  --   2.28777508E+02  3.39234244E+01  3.15095051E+00  7.50242922E+00
  28   28   28     Br   35  --   2.59099250E+02  3.41733743E+01 -1.06462792E+00  7.46765229E+00
  29   29   29     Br   35  --   2.83063297E+02  3.40943519E+01 -7.70857414E-01  7.46321581E+00
  30   30   30     Br   35  --   2.28339877E+02  3.39865642E+01  1.27402351E+00  7.50185459E+00
  31   31   31     Br   35  --   2.54867722E+02  3.41845297E+01  4.41219346E-01  7.65677168E+00
  32   32   32     Br   35  --   2.94345472E+02  3.71193031E+01  2.30397017E+00  7.70510732E+00
  33   33   33     Br   35  --   2.41094744E+02  3.45331861E+01 -6.56228272E-01  7.50549030E+00
  34   34   34     Br   35  --   2.80625751E+02  3.77648695E+01  1.37812489E+00  7.50139796E+00
  35   35   35     Br   35  --   2.93641050E+02  3.42187312E+01 -9.33638134E-01  7.76242517E+00
  36   36   36     Br   35  --   2.34789627E+02  3.43314063E+01 -4.27727739E-01  7.52431762E+00
  37   37   37     Br   35  --   2.58435918E+02  3.60397978E+01  1.00191381E+00  7.46836042E+00
  38   38   38     Br   35  --   2.42018208E+02  3.67673685E+01 -2.19711838E+00  7.50786864E+00
  39   39   39     Br   35  --   2.35229033E+02  3.40155564E+01 -5.62333726E-01  7.51903157E+00
  40   40   40     Br   35  --   2.75117907E+02  3.46741923E+01 -7.64572519E-01  7.68422180E+00
  41   41   41     Br   35  --   2.74913553E+02  3.43029111E+01  2.47387620E-01  7.68378939E+00
  42   42   42     Br   35  --   2.48508236E+02  3.40889346E+01  1.03918566E-01  7.49555733E+00
  43   43   43     Br   35  --   2.29929542E+02  3.39176907E+01  1.31884573E+00  7.50541409E+00
  44   44   44     Br   35  --   2.59172148E+02  3.40391570E+01 -2.23040327E-01  7.46869975E+00
  45   45   45     Br   35  --   2.93921797E+02  3.55327675E+01 -6.79848351E-01  7.70570551E+00
  46   46   46     Br   35  --   2.29930323E+02  3.39814379E+01  9.03785798E-01  7.50455648E+00
  47   47   47     Br   35  --   2.54565922E+02  3.44755644E+01  2.49438019E-01  7.65786962E+00
  48   48   48     Br   35  --   2.93210574E+02  3.46048945E+01  2.84504490E-01  7.70564363E+00
  49   49   49     Ag   47  --   1.64515134E+02  4.51627960E+01 -7.62527181E-01  1.84961073E+01
  50   50   50     Ag   47  --   1.64522712E+02  4.47346643E+01  9.84344136E-01  1.84954152E+01
  51   51   51     Ag   47  --   1.64918021E+02  4.65984111E+01 -2.23707700E+00  1.84960406E+01
  52   52   52     Ag   47  --   1.64168580E+02  4.47328911E+01 -3.86680597E-01  1.84971893E+01
------------------------------------------------------------------------------------------------
  Sum                            1.00655932E+04  1.58046455E+03 -6.90092428E-12  4.44000012E+02
```

The error bar is the root of the sum of the squares of the two changes in each element's mean. It covers the settings and the choice between these two functionals, and not the choice of how to divide space.

| Element | First run (e) | Lighter settings (e) | HSE06 (e) | ± |
| --- | --- | --- | --- | --- |
| Al | +2.361 | +2.356 | +2.338 | 0.019 |
| Cr | +1.608 | +1.611 | +1.578 | 0.034 |
| Ga | +1.536 | +1.532 | +1.560 | 0.028 |
| Ag | +0.500 | +0.505 | +0.504 | 0.004 |
| Br | -0.572 | -0.573 | -0.569 | 0.003 |
| O | -1.427 | -1.423 | -1.426 | 0.004 |

Hirshfeld's rule divides space otherwise. It shares the density at each point among the atoms in proportion to their free, neutral densities, and usually gives smaller charges. Here it was applied to the smooth valence density of the first run.

```
* Integrated atomic properties
# Integrable properties 1 to 4
# Id   cp   ncp   Name  Z   mult     Volume            Pop             Lap          electrons
  1    1    1      O    8   --   5.83712869E+01  8.37542236E+00 -2.46227083E+00  6.36218763E+00
  2    2    2      O    8   --   5.74422491E+01  8.40946444E+00 -2.78008217E+00  6.34871019E+00
  3    3    3      O    8   --   5.83512035E+01  8.37412041E+00 -2.46345299E+00  6.36210467E+00
  4    4    4      O    8   --   5.92276504E+01  8.39342680E+00 -2.13109351E+00  6.37239619E+00
  5    5    5      Al   13  --   1.66992981E+02  1.27588744E+01  3.37349966E+00  2.71503575E+00
  6    6    6      Al   13  --   1.66426355E+02  1.26161018E+01  3.40977827E+00  2.71614298E+00
  7    7    7      Al   13  --   1.65031864E+02  1.25473880E+01  3.38013726E+00  2.70867963E+00
  8    8    8      Al   13  --   1.66863112E+02  1.26837949E+01  3.40915371E+00  2.71523327E+00
  9    9    9      Cr   24  --   1.29905078E+02  2.34566337E+01  1.76631008E+00  1.35343710E+01
  10   10   10     Cr   24  --   1.30716443E+02  2.34990483E+01  1.84100725E+00  1.35433476E+01
  11   11   11     Cr   24  --   1.31453827E+02  2.44967982E+01  1.90499211E+00  1.35532782E+01
  12   12   12     Cr   24  --   1.30699769E+02  2.31861136E+01  1.84622372E+00  1.35439188E+01
  13   13   13     Ga   31  --   1.67400921E+02  2.96730498E+01  1.84399594E+00  1.26518163E+01
  14   14   14     Ga   31  --   1.68519028E+02  2.95016832E+01  1.88262331E+00  1.26592824E+01
  15   15   15     Ga   31  --   1.67254213E+02  2.98645203E+01  1.83700375E+00  1.26507654E+01
  16   16   16     Ga   31  --   1.66902654E+02  2.97040293E+01  1.88617406E+00  1.26551171E+01
  17   17   17     Br   35  --   2.12149958E+02  3.46953564E+01 -5.79500222E-01  7.08572619E+00
  18   18   18     Br   35  --   2.41578037E+02  3.42961041E+01 -4.99955793E-01  7.13362597E+00
  19   19   19     Br   35  --   2.41587236E+02  3.57006517E+01 -4.97653114E-01  7.13691435E+00
  20   20   20     Br   35  --   2.10440127E+02  3.37183548E+01 -5.69345369E-01  7.13988794E+00
  21   21   21     Br   35  --   2.28321574E+02  3.39592636E+01 -7.65063822E-01  7.11503348E+00
  22   22   22     Br   35  --   2.11624153E+02  3.40681237E+01 -8.46993400E-01  7.07411224E+00
  23   23   23     Br   35  --   2.10393851E+02  3.37254867E+01 -5.79194959E-01  7.14015525E+00
  24   24   24     Br   35  --   2.28830202E+02  3.36466009E+01 -7.63905897E-01  7.08920834E+00
  25   25   25     Br   35  --   2.30581154E+02  3.40161492E+01 -4.05111448E-01  7.08493715E+00
  26   26   26     Br   35  --   2.18648536E+02  3.43570729E+01 -8.35075559E-01  7.06477446E+00
  27   27   27     Br   35  --   2.03256710E+02  3.39710964E+01 -3.98030580E-01  7.18130622E+00
  28   28   28     Br   35  --   2.29290701E+02  3.41926620E+01 -3.98253846E-01  7.10869123E+00
  29   29   29     Br   35  --   2.47268253E+02  3.37910198E+01 -4.00483891E-01  7.10659870E+00
  30   30   30     Br   35  --   2.02826605E+02  3.49798931E+01 -4.11707666E-01  7.17814319E+00
  31   31   31     Br   35  --   2.19151296E+02  3.37680399E+01 -8.31053243E-01  7.06869929E+00
  32   32   32     Br   35  --   2.46209716E+02  3.47145594E+01 -7.77022273E-01  7.11390236E+00
  33   33   33     Br   35  --   2.11619521E+02  3.37938682E+01 -5.75864981E-01  7.08717230E+00
  34   34   34     Br   35  --   2.42224223E+02  3.40028305E+01 -4.82418152E-01  7.13852601E+00
  35   35   35     Br   35  --   2.40388515E+02  3.37425528E+01 -8.89562438E-01  7.14727242E+00
  36   36   36     Br   35  --   2.08810028E+02  3.43491695E+01 -5.93600103E-01  7.13381975E+00
  37   37   37     Br   35  --   2.28558980E+02  3.47982530E+01 -3.99992151E-01  7.10919909E+00
  38   38   38     Br   35  --   2.12146445E+02  3.46916255E+01 -5.78960840E-01  7.08994512E+00
  39   39   39     Br   35  --   2.09820320E+02  3.37443629E+01 -5.75690285E-01  7.13336741E+00
  40   40   40     Br   35  --   2.28719164E+02  3.39102206E+01 -7.65291400E-01  7.08972057E+00
  41   41   41     Br   35  --   2.28630840E+02  3.42204402E+01 -7.68572395E-01  7.08848792E+00
  42   42   42     Br   35  --   2.20609716E+02  3.42726614E+01 -5.50708837E-01  7.08080419E+00
  43   43   43     Br   35  --   2.04184050E+02  3.47885441E+01 -4.02963564E-01  7.18374022E+00
  44   44   44     Br   35  --   2.29093785E+02  3.41353564E+01 -3.99314054E-01  7.10915183E+00
  45   45   45     Br   35  --   2.45861508E+02  3.40876991E+01 -7.78692864E-01  7.11242525E+00
  46   46   46     Br   35  --   2.04360727E+02  3.48672450E+01 -3.85647421E-01  7.18624775E+00
  47   47   47     Br   35  --   2.18887073E+02  3.37753274E+01 -8.33162707E-01  7.06913094E+00
  48   48   48     Br   35  --   2.45447857E+02  3.44345112E+01 -7.76382098E-01  7.11447855E+00
  49   49   49     Ag   47  --   2.03045213E+02  4.53920159E+01  1.89434370E-01  1.88026625E+01
  50   50   50     Ag   47  --   2.03081267E+02  4.52355860E+01  1.83635691E-01  1.88001726E+01
  51   51   51     Ag   47  --   2.03652938E+02  4.56681289E+01  1.90690904E-01  1.88023701E+01
  52   52   52     Ag   47  --   2.02734326E+02  4.56090587E+01  2.07414782E-01  1.88071982E+01
------------------------------------------------------------------------------------------------
  Sum                            1.00655932E+04  1.57466036E+03  1.34207340E-10  4.43999996E+02
```

critic2 took 29.8 s, reading the grids included, with 16 threads (AMD EPYC).

| Element | Valence | Mean N | Hirshfeld charge (e) | Bader charge (e) |
| --- | --- | --- | --- | --- |
| Al | 3 | 2.714 | +0.286 | +2.361 |
| Cr | 14 | 13.544 | +0.456 | +1.608 |
| Ga | 13 | 12.654 | +0.346 | +1.536 |
| Ag | 19 | 18.803 | +0.197 | +0.500 |
| Br | 7 | 7.115 | -0.115 | -0.572 |
| O | 6 | 6.361 | -0.361 | -1.427 |

The nominal charges are oxidation states that were assumed with the composition, and not calculated, so they need not be this structure's. Against them the mean Bader charges are Al +2.36 for +3 (79%), Cr +1.61 for +3 (54%), Ga +1.54 for +3 (51%), Ag +0.50 for +1 (50%), Br -0.57 for -1 (57%) and O -1.43 for -2 (71%).

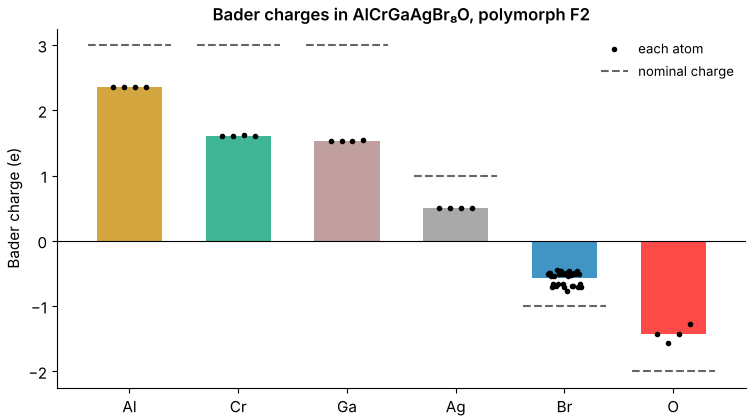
Ordering F2-3 (P1). The Bader charge of each atom (dots) and each element's mean (bars), with the assumed nominal charges (dashed).

Neighbours are pairs with no third atom in the sphere that they span, and within 1.2 times either atom's nearest distance, with each distance scaled by the two covalent radii. A contact with under a fifth of the density of the densest one between the same elements is left out, as is one whose line dips twice. Along each pair's straight line the density of all electrons was interpolated, and its least value found. That lies close to the bond critical point of an unbent bond. It is low where closed shells touch, and higher where electrons are shared. Its place divides the distance into two radii.

| Pair | Distance (Å) | In the cell | Least density (e/Å³) | First radius (Å) | Second radius (Å) |
| --- | --- | --- | --- | --- | --- |
| Ga4–O4 | 1.845 | 1 | 0.818 | 0.89 | 0.96 |
| Ga2–O4 | 1.859 | 1 | 0.790 | 0.89 | 0.97 |
| Ga3–O3 | 1.863 | 1 | 0.782 | 0.89 | 0.97 |
| Ga1–O1 | 1.864 | 1 | 0.779 | 0.89 | 0.97 |
| Al4–O3 | 1.745 | 1 | 0.691 | 0.75 | 0.99 |
| Al2–O1 | 1.746 | 1 | 0.689 | 0.75 | 1.00 |
| Al3–O2 | 1.750 | 1 | 0.684 | 0.75 | 1.00 |
| Al1–O2 | 1.759 | 1 | 0.665 | 0.76 | 1.00 |
| Cr3–O4 | 1.959 | 1 | 0.645 | 0.96 | 1.00 |
| Cr2–O1 | 1.978 | 1 | 0.611 | 0.95 | 1.03 |
| Cr4–O3 | 1.980 | 1 | 0.608 | 0.95 | 1.03 |
| Cr1–O2 | 2.003 | 1 | 0.568 | 0.96 | 1.04 |
| Ga1–Br18 | 2.279 | 1 | 0.618 | 1.00 | 1.28 |
| Ga3–Br2 | 2.279 | 1 | 0.619 | 1.00 | 1.28 |
| Ga2–Br3 | 2.281 | 1 | 0.616 | 1.00 | 1.28 |
| Ga4–Br13 | 2.308 | 1 | 0.589 | 1.02 | 1.29 |
| Ga3–Br28 | 2.312 | 1 | 0.582 | 1.02 | 1.29 |
| Ga1–Br12 | 2.313 | 1 | 0.582 | 1.02 | 1.30 |
| Ga2–Br21 | 2.314 | 1 | 0.580 | 1.02 | 1.30 |
| Ga4–Br9 | 2.327 | 1 | 0.564 | 1.02 | 1.30 |
| Ga4–Br26 | 2.417 | 1 | 0.470 | 1.04 | 1.38 |
| Ga1–Br1 | 2.428 | 1 | 0.460 | 1.04 | 1.38 |
| Ga3–Br17 | 2.428 | 1 | 0.460 | 1.04 | 1.38 |
| Ga2–Br22 | 2.431 | 1 | 0.457 | 1.05 | 1.39 |
| Al1–Br19 | 2.259 | 1 | 0.462 | 0.81 | 1.45 |
| Al3–Br29 | 2.287 | 1 | 0.441 | 0.82 | 1.46 |
| Al4–Br16 | 2.289 | 1 | 0.439 | 0.82 | 1.46 |
| Al2–Br32 | 2.290 | 1 | 0.438 | 0.82 | 1.47 |
| Al1–Br5 | 2.295 | 1 | 0.431 | 0.83 | 1.47 |
| Al3–Br25 | 2.305 | 1 | 0.421 | 0.83 | 1.48 |
| Al2–Br24 | 2.306 | 1 | 0.420 | 0.83 | 1.48 |
| Al4–Br8 | 2.307 | 1 | 0.419 | 0.83 | 1.48 |
| Al3–Br10 | 2.377 | 1 | 0.360 | 0.86 | 1.52 |
| Al2–Br15 | 2.380 | 1 | 0.357 | 0.86 | 1.52 |
| Al4–Br31 | 2.380 | 1 | 0.358 | 0.86 | 1.52 |
| Al1–Br6 | 2.392 | 1 | 0.348 | 0.86 | 1.53 |
| Cr1–Br14 | 2.457 | 1 | 0.430 | 1.06 | 1.40 |
| Cr2–Br11 | 2.457 | 1 | 0.429 | 1.06 | 1.40 |
| Cr4–Br27 | 2.460 | 1 | 0.425 | 1.06 | 1.40 |
| Cr3–Br30 | 2.461 | 1 | 0.423 | 1.06 | 1.40 |
| Cr1–Br23 | 2.489 | 1 | 0.385 | 1.07 | 1.42 |
| Cr4–Br4 | 2.497 | 1 | 0.378 | 1.07 | 1.42 |
| Cr2–Br20 | 2.501 | 1 | 0.373 | 1.08 | 1.43 |
| Cr3–Br7 | 2.505 | 1 | 0.370 | 1.08 | 1.43 |
| Cr4–Br7 | 2.518 | 1 | 0.373 | 1.08 | 1.44 |
| Cr1–Br20 | 2.520 | 1 | 0.373 | 1.08 | 1.44 |
| Cr3–Br4 | 2.520 | 1 | 0.371 | 1.08 | 1.44 |
| Cr2–Br23 | 2.523 | 1 | 0.369 | 1.08 | 1.44 |
| Cr1–Br6 | 2.543 | 1 | 0.345 | 1.09 | 1.45 |
| Cr2–Br1 | 2.543 | 1 | 0.345 | 1.09 | 1.45 |
| Cr4–Br17 | 2.544 | 1 | 0.344 | 1.09 | 1.45 |
| Cr1–Br10 | 2.550 | 1 | 0.340 | 1.10 | 1.45 |
| Cr3–Br22 | 2.551 | 1 | 0.338 | 1.10 | 1.45 |
| Cr2–Br15 | 2.556 | 1 | 0.335 | 1.10 | 1.46 |
| Cr3–Br26 | 2.557 | 1 | 0.334 | 1.10 | 1.46 |
| Cr4–Br31 | 2.557 | 1 | 0.334 | 1.10 | 1.46 |
| Ag4–Br30 | 2.609 | 1 | 0.368 | 1.25 | 1.36 |
| Ag1–Br11 | 2.618 | 1 | 0.362 | 1.26 | 1.36 |
| Ag3–Br27 | 2.618 | 1 | 0.362 | 1.26 | 1.36 |
| Ag2–Br14 | 2.622 | 1 | 0.359 | 1.26 | 1.36 |
| Ag1–Br8 | 2.660 | 1 | 0.330 | 1.28 | 1.38 |
| Ag2–Br9 | 2.660 | 1 | 0.330 | 1.28 | 1.38 |
| Ag3–Br24 | 2.663 | 1 | 0.327 | 1.28 | 1.38 |
| Ag4–Br25 | 2.663 | 1 | 0.327 | 1.28 | 1.38 |
| Ag2–Br5 | 2.784 | 1 | 0.260 | 1.34 | 1.45 |
| Ag4–Br21 | 2.791 | 1 | 0.257 | 1.34 | 1.45 |
| Ag1–Br12 | 2.795 | 1 | 0.255 | 1.34 | 1.45 |
| Ag3–Br28 | 2.796 | 1 | 0.254 | 1.34 | 1.45 |
| Ag3–Br16 | 2.832 | 1 | 0.236 | 1.36 | 1.47 |
| Ag1–Br32 | 2.837 | 1 | 0.234 | 1.36 | 1.48 |
| Ag2–Br29 | 2.849 | 1 | 0.229 | 1.37 | 1.48 |
| Ag4–Br13 | 2.855 | 1 | 0.227 | 1.37 | 1.48 |

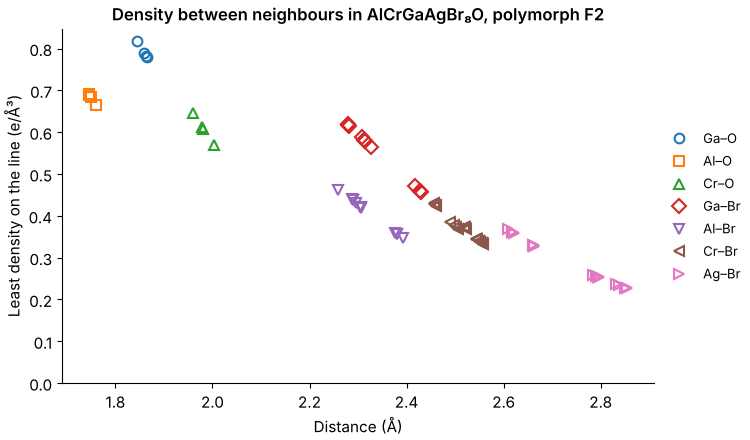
Ordering F2-3 (P1). The least electron density on the straight line between each pair of neighbours, against their distance.

This is the density in e/Å³ along the densest contact of each pair of elements, against the share of the way from the first atom to the second.

| Share | Ga–O, 1.84 Å | Al–O, 1.75 Å | Cr–O, 1.96 Å | Ga–Br, 2.28 Å | Al–Br, 2.26 Å | Cr–Br, 2.46 Å | Ag–Br, 2.61 Å |
| --- | --- | --- | --- | --- | --- | --- | --- |
| 0.15 | 53 | 27.4 | 16.3 | 32.1 | 13 | 12.7 | 17.6 |
| 0.20 | 25.3 | 11.8 | 11.3 | 11.2 | 4.07 | 6.63 | 10.1 |
| 0.25 | 10.6 | 4.81 | 6.59 | 3.86 | 1.35 | 2.88 | 4.6 |
| 0.30 | 4.45 | 2.04 | 3.39 | 1.58 | 0.619 | 1.26 | 2.01 |
| 0.35 | 2.06 | 1.02 | 1.73 | 0.868 | 0.466 | 0.646 | 0.943 |
| 0.40 | 1.17 | 0.72 | 0.979 | 0.655 | 0.484 | 0.454 | 0.523 |
| 0.45 | 0.858 | 0.709 | 0.691 | 0.62 | 0.56 | 0.435 | 0.383 |
| 0.50 | 0.829 | 0.848 | 0.651 | 0.675 | 0.673 | 0.496 | 0.378 |
| 0.55 | 0.962 | 1.11 | 0.766 | 0.794 | 0.83 | 0.616 | 0.457 |
| 0.60 | 1.26 | 1.52 | 1.03 | 0.973 | 1.03 | 0.803 | 0.618 |
| 0.65 | 1.75 | 2.11 | 1.48 | 1.23 | 1.3 | 1.07 | 0.87 |
| 0.70 | 2.49 | 2.95 | 2.19 | 1.65 | 1.74 | 1.45 | 1.24 |
| 0.75 | 3.57 | 4.12 | 3.27 | 2.85 | 2.99 | 2.25 | 1.88 |
| 0.80 | 5 | 5.58 | 4.78 | 8.07 | 8.44 | 5.57 | 4.21 |
| 0.85 | 6.82 | 7.56 | 6.68 | 31.2 | 32.3 | 22.6 | 17.2 |

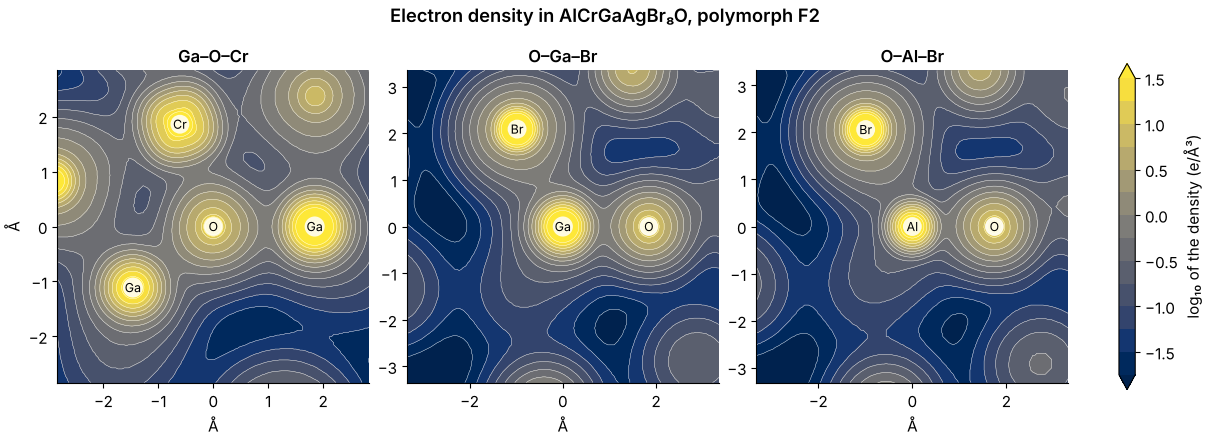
Ordering F2-3 (P1). The density of all electrons in planes through Ga–O–Cr, O–Ga–Br and O–Al–Br, with contours a quarter of a decade apart. Atoms within 0.35 Å of a plane are labelled.

The electron localisation function, ELF, is near 1 where electrons pair, 0.5 in a uniform gas, and near 0 between closed shells. It was found from the smooth valence orbitals, as the mean of the two spins', on a grid of 54×84×84 points, so it is only qualitative near a nucleus, and means nothing inside the cores. These are its values along the same lines.

| Share | Ga–O | Al–O | Cr–O | Ga–Br | Al–Br | Cr–Br | Ag–Br |
| --- | --- | --- | --- | --- | --- | --- | --- |
| 0.25 | 0.04 | 0.19 | 0.67 | 0.12 | 0.55 | 0.55 | 0.58 |
| 0.30 | 0.10 | 0.37 | 0.56 | 0.19 | 0.74 | 0.32 | 0.45 |
| 0.35 | 0.16 | 0.55 | 0.36 | 0.21 | 0.82 | 0.14 | 0.27 |
| 0.40 | 0.18 | 0.68 | 0.17 | 0.27 | 0.86 | 0.15 | 0.15 |
| 0.45 | 0.19 | 0.76 | 0.11 | 0.48 | 0.87 | 0.35 | 0.14 |
| 0.50 | 0.31 | 0.81 | 0.23 | 0.70 | 0.87 | 0.64 | 0.27 |
| 0.55 | 0.54 | 0.84 | 0.48 | 0.79 | 0.87 | 0.81 | 0.55 |
| 0.60 | 0.74 | 0.86 | 0.73 | 0.81 | 0.86 | 0.86 | 0.77 |
| 0.65 | 0.82 | 0.86 | 0.85 | 0.81 | 0.84 | 0.86 | 0.85 |
| 0.70 | 0.83 | 0.84 | 0.85 | 0.78 | 0.81 | 0.85 | 0.87 |
| 0.75 | 0.79 | 0.80 | 0.83 | 0.72 | 0.74 | 0.81 | 0.85 |

| Pair | Mean ELF where the density is least |
| --- | --- |
| Ga–O | 0.24 |
| Al–O | 0.74 |
| Cr–O | 0.16 |
| Ga–Br | 0.40 |
| Al–Br | 0.83 |
| Cr–Br | 0.22 |
| Ag–Br | 0.16 |

Only the outer shell of Al counts in this ELF, which raises it beside that element even where a bond is ionic. A high value there doesn't show covalent bonding.

Its maxima above 0.6 that lie over 0.45 Å from every nucleus mark bonding pairs, lone pairs, or the closed outer shell of an anion or a cation. One this close to a heavy atom can lie inside its core. In a void with almost no density the function is unreliable. Those over 0.5 Å beyond the nearest atom's covalent radius aren't listed. This is the highest beside each site.

| Nearest site | ELF | Fractional position | Distance (Å) | Next nearest | Its distance (Å) |
| --- | --- | --- | --- | --- | --- |
| Br26 | 0.92 | 0.870 0.821 0.952 | 0.83 | Ga4 | 2.73 |
| Br1 | 0.92 | 0.833 0.560 0.155 | 0.86 | Ga1 | 2.76 |
| Br17 | 0.92 | 0.333 0.060 0.155 | 0.86 | Ga3 | 2.75 |
| Br22 | 0.92 | 0.167 0.440 0.845 | 0.85 | Ga2 | 2.75 |
| Br10 | 0.92 | 0.370 0.321 0.952 | 0.81 | Al3 | 2.70 |
| Br6 | 0.92 | 0.667 0.940 0.845 | 0.87 | Al1 | 2.75 |
| Br31 | 0.92 | 0.630 0.679 0.048 | 0.83 | Al4 | 2.71 |
| Br15 | 0.92 | 0.130 0.179 0.048 | 0.82 | Al2 | 2.70 |
| Br13 | 0.92 | 0.593 0.607 0.631 | 0.82 | Ga4 | 2.65 |
| Br9 | 0.92 | 0.852 0.833 0.631 | 0.85 | Ga4 | 2.64 |
| Br12 | 0.92 | 0.148 0.679 0.452 | 0.88 | Ga1 | 2.67 |
| Br21 | 0.92 | 0.852 0.310 0.548 | 0.86 | Ga2 | 2.75 |
| Br28 | 0.92 | 0.648 0.190 0.452 | 0.87 | Ga3 | 2.76 |
| Br23 | 0.92 | 0.611 0.262 0.131 | 0.85 | Cr1 | 2.80 |
| Br4 | 0.92 | 0.389 0.738 0.869 | 0.85 | Cr4 | 2.81 |
| Br20 | 0.92 | 0.889 0.238 0.869 | 0.87 | Cr2 | 2.81 |
| Br7 | 0.92 | 0.111 0.762 0.131 | 0.85 | Cr3 | 2.82 |
| Br8 | 0.91 | 0.574 0.738 0.429 | 0.83 | Al4 | 2.76 |
| Br25 | 0.91 | 0.426 0.262 0.571 | 0.84 | Al3 | 2.78 |
| Br24 | 0.91 | 0.074 0.238 0.429 | 0.85 | Al2 | 2.77 |
| Br16 | 0.91 | 0.907 0.893 0.369 | 0.85 | Al4 | 2.72 |
| Br29 | 0.91 | 0.093 0.107 0.631 | 0.87 | Al3 | 2.71 |
| Br5 | 0.91 | 0.370 0.810 0.548 | 0.86 | Al1 | 2.72 |
| Br32 | 0.91 | 0.407 0.393 0.369 | 0.87 | Al2 | 2.72 |
| Br2 | 0.91 | 0.222 0.036 0.452 | 0.83 | Ga3 | 2.65 |
| Br18 | 0.91 | 0.722 0.536 0.452 | 0.85 | Ga1 | 2.65 |
| Br3 | 0.91 | 0.259 0.571 0.583 | 0.81 | Ga2 | 2.59 |
| Br11 | 0.91 | 0.111 0.488 0.060 | 0.80 | Cr2 | 2.75 |
| Br14 | 0.91 | 0.389 0.012 0.940 | 0.80 | Cr1 | 2.74 |
| Br27 | 0.91 | 0.611 0.988 0.060 | 0.82 | Cr4 | 2.75 |
| Br30 | 0.91 | 0.889 0.512 0.940 | 0.82 | Cr3 | 2.75 |
| Br19 | 0.91 | 0.778 0.071 0.583 | 0.85 | Al1 | 2.72 |
| Al3 | 0.88 | 0.407 0.250 0.690 | 1.12 | Br25 | 1.19 |
| Al2 | 0.88 | 0.093 0.250 0.310 | 1.10 | Br24 | 1.21 |
| Al4 | 0.88 | 0.593 0.750 0.310 | 1.10 | Br8 | 1.21 |
| Al1 | 0.88 | 0.481 0.917 0.643 | 1.14 | Br5 | 1.16 |
| O4 | 0.87 | 0.056 0.643 0.738 | 0.61 | Ga2 | 1.95 |
| O2 | 0.87 | 0.519 0.071 0.714 | 0.67 | Al1 | 1.11 |
| O1 | 0.86 | 0.056 0.357 0.262 | 0.68 | Al2 | 1.10 |
| O3 | 0.86 | 0.556 0.857 0.262 | 0.68 | Al4 | 1.10 |
| Cr1 | 0.78 | 0.593 0.143 0.929 | 0.50 | Br23 | 2.18 |
| Cr2 | 0.78 | 0.907 0.357 0.071 | 0.50 | Br20 | 2.19 |
| Cr4 | 0.78 | 0.407 0.857 0.071 | 0.51 | Br4 | 2.19 |
| Cr3 | 0.77 | 0.093 0.643 0.929 | 0.51 | Br7 | 2.19 |
| Ag4 | 0.63 | 0.722 0.429 0.714 | 0.53 | Br21 | 2.27 |
| Ag2 | 0.62 | 0.222 0.929 0.714 | 0.53 | Br5 | 2.26 |
| Ag1 | 0.62 | 0.333 0.524 0.274 | 0.53 | Br32 | 2.32 |
| Ag3 | 0.62 | 0.833 0.024 0.274 | 0.51 | Br16 | 2.33 |

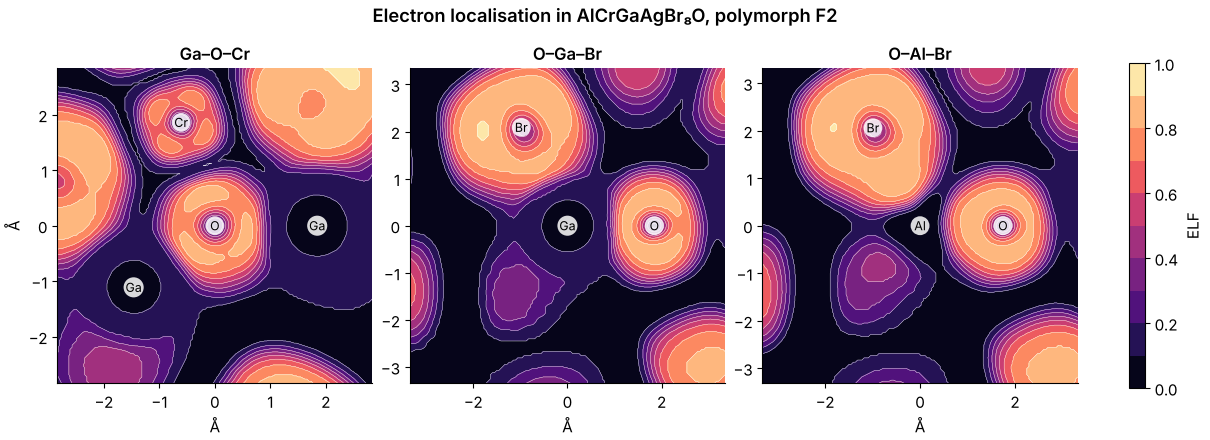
Ordering F2-3 (P1). The electron localisation function of the valence electrons in planes through Ga–O–Cr, O–Ga–Br and O–Al–Br. Atoms within 0.35 Å of a plane are labelled, and values inside their cores mean nothing. Any specks or ragged edges where the density is low are numerical noise.

VASP averages an electron's electrostatic energy in the smooth density over a small sphere round each nucleus. Between atoms of one element, a lower energy tends to bind the core electrons more tightly. It isn't a core level, which also feels exchange and correlation, and the true shape of the atom's own shells inside its sphere. So calculated core levels can split by more or less. These are VASP's values in eV, with the atoms in order of atomic number.

```
 average (electrostatic) potential at core
       1-123.5525       2-123.6219       3-123.5235       4-123.5148       5 -82.3471
       6 -82.4985       7 -82.5545       8 -82.4757       9-103.3140      10-103.2638
      11-103.1906      12-103.2248      13-120.3877      14-120.3359      15-120.3630
      16-120.5055      17 -69.4071      18 -68.8096      19 -68.8250      20 -69.0479
      21 -68.8733      22 -69.3850      23 -69.0343      24 -69.2101      25 -69.3809
      26 -69.4917      27 -68.5678      28 -69.0564      29 -69.1409      30 -68.5903
      31 -69.4400      32 -68.9179      33 -69.3801      34 -68.8448      35 -68.5766
      36 -69.1149      37 -69.0559      38 -69.3551      39 -69.1246      40 -69.2162
      41 -69.2407      42 -69.4556      43 -68.5352      44 -69.0508      45 -68.9448
      46 -68.5351      47 -69.4188      48 -68.9402      49 -96.8799      50 -96.9010
      51 -96.8669      52 -96.8898
```

| Site | Energy at the core (eV) | Below the element's mean (eV) | Madelung potential of the Bader charges (V) | Of the nominal charges (V) |
| --- | --- | --- | --- | --- |
| Al1 | -82.347 | -0.12 | -18.54 | -23.82 |
| Al2 | -82.499 | +0.03 | -18.63 | -23.84 |
| Al3 | -82.555 | +0.09 | -18.32 | -23.64 |
| Al4 | -82.476 | +0.01 | -18.71 | -23.92 |
| Cr1 | -103.314 | +0.07 | -11.34 | -20.63 |
| Cr2 | -103.264 | +0.02 | -11.88 | -20.98 |
| Cr3 | -103.191 | -0.06 | -12.43 | -21.41 |
| Cr4 | -103.225 | -0.02 | -12.00 | -21.09 |
| Ga1 | -120.388 | -0.01 | -12.71 | -23.18 |
| Ga2 | -120.336 | -0.06 | -12.85 | -23.39 |
| Ga3 | -120.363 | -0.04 | -12.66 | -23.27 |
| Ga4 | -120.505 | +0.11 | -12.74 | -23.24 |
| Ag1 | -96.880 | 0.00 | -4.59 | -8.71 |
| Ag2 | -96.901 | +0.02 | -4.37 | -8.67 |
| Ag3 | -96.867 | -0.02 | -4.62 | -8.70 |
| Ag4 | -96.890 | +0.01 | -4.59 | -8.66 |
| Br1 | -69.407 | +0.35 | +5.58 | +11.45 |
| Br2 | -68.810 | -0.25 | +4.44 | +8.71 |
| Br3 | -68.825 | -0.24 | +4.14 | +8.79 |
| Br4 | -69.048 | -0.01 | +5.89 | +11.84 |
| Br5 | -68.873 | -0.19 | +6.80 | +8.51 |
| Br6 | -69.385 | +0.32 | +7.87 | +11.66 |
| Br7 | -69.034 | -0.03 | +6.02 | +11.83 |
| Br8 | -69.210 | +0.15 | +6.93 | +9.16 |
| Br9 | -69.381 | +0.32 | +4.14 | +9.16 |
| Br10 | -69.492 | +0.43 | +7.87 | +11.49 |
| Br11 | -68.568 | -0.49 | +4.66 | +9.33 |
| Br12 | -69.056 | -0.01 | +3.76 | +8.46 |
| Br13 | -69.141 | +0.08 | +3.69 | +8.46 |
| Br14 | -68.590 | -0.47 | +4.87 | +9.42 |
| Br15 | -69.440 | +0.38 | +7.72 | +11.35 |
| Br16 | -68.918 | -0.14 | +6.61 | +8.49 |
| Br17 | -69.380 | +0.32 | +5.60 | +11.39 |
| Br18 | -68.845 | -0.22 | +4.06 | +8.95 |
| Br19 | -68.577 | -0.48 | +7.43 | +8.80 |
| Br20 | -69.115 | +0.05 | +6.33 | +12.10 |
| Br21 | -69.056 | -0.01 | +3.73 | +8.47 |
| Br22 | -69.355 | +0.29 | +5.51 | +11.27 |
| Br23 | -69.125 | +0.06 | +6.10 | +12.06 |
| Br24 | -69.216 | +0.15 | +6.95 | +9.27 |
| Br25 | -69.241 | +0.18 | +7.16 | +9.31 |
| Br26 | -69.456 | +0.39 | +5.21 | +11.15 |
| Br27 | -68.535 | -0.53 | +4.61 | +9.33 |
| Br28 | -69.051 | -0.01 | +3.80 | +8.48 |
| Br29 | -68.945 | -0.12 | +6.90 | +8.56 |
| Br30 | -68.535 | -0.53 | +4.42 | +9.24 |
| Br31 | -69.419 | +0.36 | +7.63 | +11.26 |
| Br32 | -68.940 | -0.12 | +6.70 | +8.55 |
| O1 | -123.552 | 0.00 | +23.34 | +35.90 |
| O2 | -123.622 | +0.07 | +27.56 | +36.79 |
| O3 | -123.523 | -0.03 | +23.32 | +35.83 |
| O4 | -123.515 | -0.04 | +19.07 | +34.99 |

The Madelung potentials are Ewald sums over point charges at the other nuclei. A higher one binds electrons more tightly, but it leaves out the atom's own charge and the shapes of its neighbours, so it need not follow small shifts. Their energy, E = ½ Σ qV, is -5.60 eV per atom with the Bader charges and -13.99 with the nominal ones.

### Ordering F2-20 (P1)

The cell has 52 atoms, and these vectors in Å, which fix the axes x, y and z and all fractional coordinates: a₁ = (9.0105, 0.0000, 0.0000); a₂ = (-1.5955, 13.3860, 0.0000); a₃ = (-1.5353, -5.5354, 12.3997). The density is that of r²SCAN+rVV10 in VASP at 600 eV, on a 2×2×2 mesh of k-points, and is tabulated on a grid of 160×240×240 points. A Hubbard U − J of 2.3 eV on the d shell of Cr is added, as calculated in VASP for this composition, chosen within the range tried to match HSE06's moment, and the structure is kept as it was relaxed, without a U and with the relaxation's own spins. The spins are parallel, as in the relaxation, which need not be the lowest order.

```
       N       E                     dE             d eps       ncg     rms          rms(c)
DAV:   1     0.600607886396E+04    0.60061E+04   -0.20855E+05  9696   0.173E+03
DAV:   2     0.395363417941E+03   -0.56107E+04   -0.53291E+04 10324   0.626E+02
DAV:   3    -0.630059474846E+03   -0.10254E+04   -0.97868E+03 16560   0.370E+02
DAV:   4    -0.815320627610E+03   -0.18526E+03   -0.17866E+03 17664   0.228E+02
DAV:   5    -0.847615115548E+03   -0.32294E+02   -0.31205E+02 17664   0.105E+02
DAV:   6    -0.855601845378E+03   -0.79867E+01   -0.76779E+01 17664   0.464E+01    0.496E+01
DAV:   7    -0.721740436817E+03    0.13386E+03   -0.66074E+01 15936   0.458E+01    0.329E+01
DAV:   8    -0.712934410815E+03    0.88060E+01   -0.25313E+01 17144   0.271E+01    0.251E+01
DAV:   9    -0.706465401637E+03    0.64690E+01   -0.56524E+01 17080   0.568E+01    0.180E+01
DAV:  10    -0.707469625172E+03   -0.10042E+01   -0.10687E+01 16912   0.253E+01    0.162E+01
DAV:  11    -0.707523702833E+03   -0.54078E-01   -0.19492E+00 16848   0.176E+01    0.125E+01
DAV:  12    -0.707679095170E+03   -0.15539E+00   -0.41234E+00 16928   0.230E+01    0.834E+00
DAV:  13    -0.708228899357E+03   -0.54980E+00   -0.27527E+00 17008   0.691E+00    0.583E+00
DAV:  14    -0.708096440940E+03    0.13246E+00   -0.54620E-01 15256   0.886E+00    0.362E+00
DAV:  15    -0.708116868252E+03   -0.20427E-01   -0.27179E-01 17264   0.194E+00    0.341E+00
DAV:  16    -0.708107188158E+03    0.96801E-02   -0.23633E-02 17360   0.827E-01    0.363E+00
DAV:  17    -0.708111149895E+03   -0.39617E-02   -0.14316E-02 17048   0.179E+00    0.361E+00
DAV:  18    -0.708110302284E+03    0.84761E-03   -0.66085E-03 17336   0.309E-01    0.378E+00
DAV:  19    -0.708145993810E+03   -0.35692E-01   -0.31126E-02 14944   0.207E+00    0.397E+00
DAV:  20    -0.708247023972E+03   -0.10103E+00   -0.53414E-01 15808   0.502E+00    0.533E+00
DAV:  21    -0.708198844071E+03    0.48180E-01   -0.13011E-01 16920   0.271E+00    0.509E+00
DAV:  22    -0.708194328168E+03    0.45159E-02   -0.24022E-02 17544   0.575E-01    0.505E+00
DAV:  23    -0.708179172779E+03    0.15155E-01   -0.61099E-03 15800   0.816E-01    0.501E+00
DAV:  24    -0.708215816035E+03   -0.36643E-01   -0.11618E-02 15456   0.101E+00    0.527E+00
DAV:  25    -0.708216219128E+03   -0.40309E-03   -0.52390E-03 17336   0.277E-01    0.538E+00
DAV:  26    -0.708216836129E+03   -0.61700E-03   -0.68539E-04 15664   0.119E-01    0.541E+00
DAV:  27    -0.708216449578E+03    0.38655E-03   -0.25716E-04 12512   0.800E-02    0.544E+00
DAV:  28    -0.708236250553E+03   -0.19801E-01   -0.31589E-03 13512   0.594E-01    0.546E+00
DAV:  29    -0.708245631062E+03   -0.93805E-02   -0.65807E-03 17152   0.316E-01    0.555E+00
DAV:  30    -0.708245487647E+03    0.14342E-03   -0.69798E-04 15736   0.124E-01    0.558E+00
DAV:  31    -0.708246558155E+03   -0.10705E-02   -0.18380E-04  9760   0.786E-02    0.560E+00
DAV:  32    -0.708247830474E+03   -0.12723E-02   -0.17883E-04 11168   0.653E-02    0.560E+00
DAV:  33    -0.708248459670E+03   -0.62920E-03   -0.53439E-04 15600   0.168E-01    0.553E+00
DAV:  34    -0.708251841276E+03   -0.33816E-02   -0.42442E-04 14784   0.123E-01    0.551E+00
DAV:  35    -0.708252192052E+03   -0.35078E-03   -0.35869E-04 14232   0.110E-01    0.547E+00
DAV:  36    -0.708253466695E+03   -0.12746E-02   -0.92948E-05  8576   0.818E-02    0.552E+00
DAV:  37    -0.708243711607E+03    0.97551E-02   -0.57080E-04 14264   0.259E-01    0.534E+00
DAV:  38    -0.708240525446E+03    0.31862E-02   -0.48867E-04 15024   0.884E-02    0.528E+00
DAV:  39    -0.708234466791E+03    0.60587E-02   -0.25279E-04 12320   0.149E-01    0.520E+00
DAV:  40    -0.708225601301E+03    0.88655E-02   -0.10499E-03 15720   0.190E-01    0.504E+00
DAV:  41    -0.708216078059E+03    0.95232E-02   -0.92140E-04 16104   0.248E-01    0.485E+00
DAV:  42    -0.708201883167E+03    0.14195E-01   -0.18176E-03 15032   0.319E-01    0.463E+00
DAV:  43    -0.708172895396E+03    0.28988E-01   -0.78620E-03 15600   0.661E-01    0.422E+00
DAV:  44    -0.708165219170E+03    0.76762E-02   -0.57859E-03 16752   0.293E-01    0.404E+00
DAV:  45    -0.708156735158E+03    0.84840E-02   -0.10559E-03 14296   0.255E-01    0.393E+00
DAV:  46    -0.708139111052E+03    0.17624E-01   -0.49530E-03 14440   0.507E-01    0.364E+00
DAV:  47    -0.708114859663E+03    0.24251E-01   -0.11597E-02 15352   0.760E-01    0.323E+00
DAV:  48    -0.708107188766E+03    0.76709E-02   -0.73555E-03 16800   0.332E-01    0.302E+00
DAV:  49    -0.708099086030E+03    0.81027E-02   -0.16264E-03 14296   0.306E-01    0.288E+00
DAV:  50    -0.708076399180E+03    0.22687E-01   -0.12667E-02 14272   0.829E-01    0.249E+00
DAV:  51    -0.708063235645E+03    0.13164E-01   -0.18943E-02 16432   0.632E-01    0.210E+00
DAV:  52    -0.708059946942E+03    0.32887E-02   -0.26920E-03 16464   0.281E-01    0.194E+00
DAV:  53    -0.708056096343E+03    0.38506E-02   -0.16518E-03 16112   0.230E-01    0.183E+00
DAV:  54    -0.708048526063E+03    0.75703E-02   -0.37622E-03 13120   0.554E-01    0.146E+00
DAV:  55    -0.708039967365E+03    0.85587E-02   -0.16906E-02 15136   0.767E-01    0.991E-01
DAV:  56    -0.708037589419E+03    0.23779E-02   -0.71031E-03 16680   0.409E-01    0.742E-01
DAV:  57    -0.708032921999E+03    0.46674E-02   -0.13650E-02 13288   0.103E+00    0.240E-01
DAV:  58    -0.708033748160E+03   -0.82616E-03   -0.94149E-03 16176   0.334E-01    0.176E-01
DAV:  59    -0.708033777798E+03   -0.29638E-04   -0.54437E-04 14064   0.108E-01    0.171E-01
DAV:  60    -0.708033808972E+03   -0.31174E-04   -0.36254E-05  8088   0.639E-02    0.155E-01
DAV:  61    -0.708033649000E+03    0.15997E-03   -0.23949E-05  7480   0.431E-02    0.265E-01
DAV:  62    -0.708033918873E+03   -0.26987E-03   -0.13721E-04 11520   0.146E-01    0.766E-02
DAV:  63    -0.708033917773E+03    0.11004E-05   -0.11760E-04 10024   0.468E-02
   1 F= -.70803392E+03 E0= -.70803392E+03  d E =-.996286E-20  mag=    12.0001
```

This is critic2's table, with the atoms in order of atomic number. Volumes are in bohr³, each of 0.14818 Å³. The last column has the valence electrons in each basin, and the columns cp, ncp and mult, which label the sites, aren't used. Nor are Pop and Lap, the sums of the whole density and its Laplacian, which the cusps spoil.

```
* Integrated atomic properties
# Integrable properties 1 to 4
# Id   cp   ncp   Name  Z   mult     Volume            Pop             Lap          electrons
  1    1    1      O    8   --   9.82439913E+01  9.26934969E+00  6.85966295E-01  7.27175261E+00
  2    2    2      O    8   --   1.03330959E+02  9.49374896E+00  1.69252104E-01  7.42447876E+00
  3    3    3      O    8   --   1.09097126E+02  9.59537880E+00 -2.48296642E-01  7.57314523E+00
  4    4    4      O    8   --   1.03214262E+02  9.47226669E+00  1.49285296E-01  7.42361335E+00
  5    5    5      Al   13  --   3.37808341E+01  1.07108844E+01  3.36905552E-01  6.40679427E-01
  6    6    6      Al   13  --   3.37901394E+01  1.07645407E+01  4.04397989E-01  6.40887325E-01
  7    7    7      Al   13  --   3.36972210E+01  1.08429832E+01 -3.89445815E-02  6.39526741E-01
  8    8    8      Al   13  --   3.35780141E+01  1.05016322E+01  2.56270333E-02  6.37292603E-01
  9    9    9      Cr   24  --   6.44088433E+01  2.25676025E+01 -4.26399189E-01  1.23914804E+01
  10   10   10     Cr   24  --   6.43965622E+01  2.35205147E+01 -6.22254507E-01  1.23864945E+01
  11   11   11     Cr   24  --   6.44343270E+01  2.26957787E+01 -3.53348649E-01  1.23913106E+01
  12   12   12     Cr   24  --   6.44629530E+01  2.24716705E+01 -2.29290672E-01  1.23984509E+01
  13   13   13     Ga   31  --   7.97908161E+01  2.83046905E+01  7.01794262E-02  1.14652143E+01
  14   14   14     Ga   31  --   7.87781604E+01  2.83347543E+01  1.01951930E-01  1.14593295E+01
  15   15   15     Ga   31  --   7.85239039E+01  2.82672819E+01  7.94757381E-02  1.14575232E+01
  16   16   16     Ga   31  --   7.84128008E+01  2.84420144E+01  1.41785775E-01  1.14579007E+01
  17   17   17     Br   35  --   2.42170039E+02  3.53653655E+01 -1.89575443E-01  7.50717055E+00
  18   18   18     Br   35  --   2.94752865E+02  3.45783684E+01  9.29684781E-01  7.76972729E+00
  19   19   19     Br   35  --   2.95184158E+02  3.52157568E+01  1.21871629E+00  7.76850808E+00
  20   20   20     Br   35  --   2.35350039E+02  3.41834328E+01  3.13550806E-01  7.53160229E+00
  21   21   21     Br   35  --   2.71406397E+02  3.43471580E+01  3.14159528E-01  7.70591775E+00
  22   22   22     Br   35  --   2.49609309E+02  3.54307014E+01 -9.94205978E-01  7.67133383E+00
  23   23   23     Br   35  --   2.35494436E+02  3.43504038E+01  2.07266470E-01  7.53537538E+00
  24   24   24     Br   35  --   2.75073556E+02  3.70518423E+01 -1.35514474E+00  7.68907936E+00
  25   25   25     Br   35  --   2.63872302E+02  3.53632401E+01 -1.47843143E+00  7.44725439E+00
  26   26   26     Br   35  --   2.48288013E+02  3.42783609E+01  2.25964163E-02  7.49089742E+00
  27   27   27     Br   35  --   2.30159759E+02  3.48302447E+01 -9.99728957E-01  7.51204856E+00
  28   28   28     Br   35  --   2.59703731E+02  3.40646717E+01 -3.08522915E-01  7.45960265E+00
  29   29   29     Br   35  --   2.83410036E+02  3.48473402E+01 -1.82958302E+00  7.45651343E+00
  30   30   30     Br   35  --   2.29933368E+02  3.44418604E+01  1.18715358E-01  7.51158034E+00
  31   31   31     Br   35  --   2.49084160E+02  3.47101850E+01 -1.22133479E-01  7.49405886E+00
  32   32   32     Br   35  --   2.95121231E+02  3.62252628E+01  6.51901243E-01  7.71411386E+00
  33   33   33     Br   35  --   2.49322994E+02  3.49212092E+01 -2.40131950E-02  7.66905464E+00
  34   34   34     Br   35  --   2.80962813E+02  3.41323300E+01  6.95710484E-01  7.49508024E+00
  35   35   35     Br   35  --   2.94493208E+02  3.59056588E+01  3.42706620E+00  7.76934757E+00
  36   36   36     Br   35  --   2.36128604E+02  3.44510368E+01  7.71589544E-01  7.53990833E+00
  37   37   37     Br   35  --   2.71507523E+02  3.45552608E+01 -8.02091216E-01  7.70591991E+00
  38   38   38     Br   35  --   2.50376647E+02  3.59512226E+01  6.45316943E-01  7.67045453E+00
  39   39   39     Br   35  --   2.36667488E+02  3.44276356E+01  4.78858713E+00  7.53524653E+00
  40   40   40     Br   35  --   2.64449258E+02  3.45756761E+01 -7.66595662E-02  7.44815385E+00
  41   41   41     Br   35  --   2.64245933E+02  3.43902319E+01 -4.25397350E-01  7.44742468E+00
  42   42   42     Br   35  --   2.48356471E+02  3.52420316E+01 -3.34488402E-01  7.49080547E+00
  43   43   43     Br   35  --   2.28835222E+02  3.54727684E+01  8.43324895E-01  7.51022693E+00
  44   44   44     Br   35  --   2.72321734E+02  3.84848651E+01 -6.15757238E+00  7.70764569E+00
  45   45   45     Br   35  --   2.84144367E+02  3.52968050E+01 -2.97279069E+00  7.45540077E+00
  46   46   46     Br   35  --   2.28772156E+02  3.44608059E+01 -9.80587983E-01  7.50866215E+00
  47   47   47     Br   35  --   2.54987797E+02  3.48079847E+01 -1.54785733E-01  7.66561940E+00
  48   48   48     Br   35  --   2.83911184E+02  3.45435284E+01 -5.65450098E+00  7.45762171E+00
  49   49   49     Ag   47  --   1.65645845E+02  4.74692364E+01  4.91597724E+00  1.85004259E+01
  50   50   50     Ag   47  --   1.65718425E+02  4.56762065E+01  3.05146611E+00  1.85000356E+01
  51   51   51     Ag   47  --   1.65993253E+02  4.53394410E+01  3.20494323E-01  1.84989696E+01
  52   52   52     Ag   47  --   1.65260391E+02  4.56611853E+01  1.37779680E+00  1.85001301E+01
------------------------------------------------------------------------------------------------
  Sum                            1.00926556E+04  1.59030441E+03  1.48621115E-11  4.43999998E+02
```

critic2 took 40.4 s, reading the grids included, with 16 threads (AMD EPYC).

The basins hold 444.000 of the cell's 444 valence electrons, and fill 1495.58 of its 1495.58 Å³. An atom's charge is the valence count that the calculation gives it, less the electrons N in its basin. Its radius is that of a sphere of the basin's volume.

The moments are sums of VASP's spin density in soft-edged spheres round the atoms, as large as can be without overlapping (radii Cr 0.89 Å). They miss the spin between the spheres, so they can lie below VASP's projected moments.

| Site | Atoms | Fractional position | Valence | N | Charge (e) | Volume (Å³) | Radius (Å) | Moment in a sphere (μB) |
| --- | --- | --- | --- | --- | --- | --- | --- | --- |
| Al1 | 1 | 0.570 0.996 0.678 | 3 | 0.641 | +2.359 | 5.01 | 1.06 | 0.00 |
| Al2 | 1 | 0.069 0.495 0.678 | 3 | 0.641 | +2.359 | 5.01 | 1.06 | 0.00 |
| Al3 | 1 | 0.432 0.004 0.322 | 3 | 0.639 | +2.361 | 4.99 | 1.06 | 0.00 |
| Al4 | 1 | 0.622 0.794 0.258 | 3 | 0.637 | +2.363 | 4.98 | 1.06 | 0.00 |
| Cr1 | 1 | 0.582 0.164 0.906 | 14 | 12.392 | +1.608 | 9.54 | 1.32 | +2.51 |
| Cr2 | 1 | 0.917 0.337 0.095 | 14 | 12.386 | +1.614 | 9.54 | 1.32 | +2.51 |
| Cr3 | 1 | 0.082 0.664 0.906 | 14 | 12.391 | +1.609 | 9.55 | 1.32 | +2.51 |
| Cr4 | 1 | 0.418 0.837 0.094 | 14 | 12.399 | +1.601 | 9.55 | 1.32 | +2.52 |
| Ga1 | 1 | 0.929 0.511 0.327 | 13 | 11.465 | +1.535 | 11.82 | 1.41 | 0.00 |
| Ga2 | 1 | 0.128 0.292 0.261 | 13 | 11.459 | +1.541 | 11.67 | 1.41 | 0.00 |
| Ga3 | 1 | 0.371 0.208 0.739 | 13 | 11.457 | +1.543 | 11.64 | 1.41 | 0.00 |
| Ga4 | 1 | 0.871 0.708 0.740 | 13 | 11.458 | +1.542 | 11.62 | 1.41 | 0.00 |
| Ag1 | 1 | 0.314 0.555 0.259 | 19 | 18.500 | +0.500 | 24.55 | 1.80 | 0.00 |
| Ag2 | 1 | 0.187 0.944 0.740 | 19 | 18.500 | +0.500 | 24.56 | 1.80 | 0.00 |
| Ag3 | 1 | 0.816 0.054 0.259 | 19 | 18.499 | +0.501 | 24.60 | 1.80 | 0.00 |
| Ag4 | 1 | 0.687 0.443 0.742 | 19 | 18.500 | +0.500 | 24.49 | 1.80 | 0.00 |
| Br1 | 1 | 0.788 0.504 0.161 | 7 | 7.507 | -0.507 | 35.89 | 2.05 | -0.02 |
| Br2 | 1 | 0.283 0.990 0.440 | 7 | 7.770 | -0.770 | 43.68 | 2.18 | 0.00 |
| Br3 | 1 | 0.216 0.509 0.559 | 7 | 7.769 | -0.769 | 43.74 | 2.19 | 0.00 |
| Br4 | 1 | 0.322 0.775 0.898 | 7 | 7.532 | -0.532 | 34.88 | 2.03 | -0.03 |
| Br5 | 1 | 0.390 0.839 0.616 | 7 | 7.706 | -0.706 | 40.22 | 2.13 | 0.00 |
| Br6 | 1 | 0.711 0.997 0.838 | 7 | 7.671 | -0.671 | 36.99 | 2.07 | -0.02 |
| Br7 | 1 | 0.179 0.725 0.103 | 7 | 7.535 | -0.535 | 34.90 | 2.03 | -0.03 |
| Br8 | 1 | 0.569 0.699 0.362 | 7 | 7.689 | -0.689 | 40.76 | 2.13 | 0.00 |
| Br9 | 1 | 0.931 0.803 0.636 | 7 | 7.447 | -0.447 | 39.10 | 2.11 | 0.00 |
| Br10 | 1 | 0.448 0.326 0.928 | 7 | 7.491 | -0.491 | 36.79 | 2.06 | -0.02 |
| Br11 | 1 | 0.144 0.439 0.071 | 7 | 7.512 | -0.512 | 34.11 | 2.01 | -0.02 |
| Br12 | 1 | 0.116 0.665 0.385 | 7 | 7.460 | -0.460 | 38.48 | 2.09 | 0.00 |
| Br13 | 1 | 0.619 0.627 0.699 | 7 | 7.457 | -0.457 | 42.00 | 2.16 | 0.00 |
| Br14 | 1 | 0.354 0.061 0.930 | 7 | 7.512 | -0.512 | 34.07 | 2.01 | -0.02 |
| Br15 | 1 | 0.051 0.174 0.072 | 7 | 7.494 | -0.494 | 36.91 | 2.07 | -0.02 |
| Br16 | 1 | 0.874 0.869 0.300 | 7 | 7.714 | -0.714 | 43.73 | 2.19 | 0.00 |
| Br17 | 1 | 0.289 0.003 0.162 | 7 | 7.669 | -0.669 | 36.95 | 2.07 | -0.02 |
| Br18 | 1 | 0.778 0.494 0.445 | 7 | 7.495 | -0.495 | 41.63 | 2.15 | 0.00 |
| Br19 | 1 | 0.719 0.009 0.560 | 7 | 7.769 | -0.769 | 43.64 | 2.18 | 0.00 |
| Br20 | 1 | 0.821 0.275 0.897 | 7 | 7.540 | -0.540 | 34.99 | 2.03 | -0.03 |
| Br21 | 1 | 0.889 0.339 0.616 | 7 | 7.706 | -0.706 | 40.23 | 2.13 | 0.00 |
| Br22 | 1 | 0.211 0.497 0.838 | 7 | 7.670 | -0.670 | 37.10 | 2.07 | -0.02 |
| Br23 | 1 | 0.677 0.225 0.102 | 7 | 7.535 | -0.535 | 35.07 | 2.03 | -0.03 |
| Br24 | 1 | 0.070 0.196 0.365 | 7 | 7.448 | -0.448 | 39.19 | 2.11 | 0.00 |
| Br25 | 1 | 0.432 0.303 0.635 | 7 | 7.447 | -0.447 | 39.16 | 2.11 | 0.00 |
| Br26 | 1 | 0.948 0.826 0.929 | 7 | 7.491 | -0.491 | 36.80 | 2.06 | -0.02 |
| Br27 | 1 | 0.644 0.940 0.070 | 7 | 7.510 | -0.510 | 33.91 | 2.01 | -0.02 |
| Br28 | 1 | 0.612 0.159 0.384 | 7 | 7.708 | -0.708 | 40.35 | 2.13 | 0.00 |
| Br29 | 1 | 0.119 0.127 0.697 | 7 | 7.455 | -0.455 | 42.11 | 2.16 | 0.00 |
| Br30 | 1 | 0.855 0.561 0.930 | 7 | 7.509 | -0.509 | 33.90 | 2.01 | -0.02 |
| Br31 | 1 | 0.552 0.675 0.072 | 7 | 7.666 | -0.666 | 37.79 | 2.08 | -0.02 |
| Br32 | 1 | 0.381 0.373 0.303 | 7 | 7.458 | -0.458 | 42.07 | 2.16 | 0.00 |
| O1 | 1 | 0.993 0.381 0.249 | 6 | 7.272 | -1.272 | 14.56 | 1.51 | 0.00 |
| O2 | 1 | 0.505 0.117 0.750 | 6 | 7.425 | -1.425 | 15.31 | 1.54 | 0.00 |
| O3 | 1 | 0.498 0.883 0.251 | 6 | 7.573 | -1.573 | 16.17 | 1.57 | 0.00 |
| O4 | 1 | 0.005 0.617 0.750 | 6 | 7.424 | -1.424 | 15.29 | 1.54 | 0.00 |

For an error bar the charges were found again in r²SCAN+U with lighter settings: 500 eV, a 1×1×1 mesh, a grid of 128×192×192 points and no rVV10.

```
* Integrated atomic properties
# Integrable properties 1 to 4
# Id   cp   ncp   Name  Z   mult     Volume            Pop             Lap          electrons
  1    1    1      O    8   --   9.82080328E+01  9.28222172E+00  8.47185474E-01  7.26936968E+00
  2    2    2      O    8   --   1.03288120E+02  9.40672202E+00  1.85162630E-01  7.42080516E+00
  3    3    3      O    8   --   1.09066824E+02  9.57338482E+00  1.46702309E-03  7.56950631E+00
  4    4    4      O    8   --   1.03170404E+02  9.39984174E+00 -5.73857783E-03  7.41995214E+00
  5    5    5      Al   13  --   3.40652416E+01  1.11113354E+01  4.02215279E-01  6.46200580E-01
  6    6    6      Al   13  --   3.40741294E+01  1.09412826E+01  7.13092784E-03  6.46431310E-01
  7    7    7      Al   13  --   3.39782101E+01  1.05950622E+01  3.28837950E-02  6.44974243E-01
  8    8    8      Al   13  --   3.38572770E+01  1.03641149E+01 -2.61816814E-01  6.42292015E-01
  9    9    9      Cr   24  --   6.43184137E+01  2.13252027E+01 -3.89350855E-01  1.23890149E+01
  10   10   10     Cr   24  --   6.43046373E+01  2.12983856E+01 -1.04543707E-01  1.23839181E+01
  11   11   11     Cr   24  --   6.43438109E+01  2.13253528E+01 -2.85163820E-01  1.23888281E+01
  12   12   12     Cr   24  --   6.43672056E+01  2.14104037E+01 -3.54504114E-01  1.23956684E+01
  13   13   13     Ga   31  --   7.98959420E+01  3.01100719E+01 -1.98727337E-01  1.14700604E+01
  14   14   14     Ga   31  --   7.89119783E+01  2.94296348E+01  1.06293680E+00  1.14637724E+01
  15   15   15     Ga   31  --   7.86746672E+01  2.87071124E+01  1.18957272E+00  1.14623358E+01
  16   16   16     Ga   31  --   7.85633001E+01  2.85598763E+01  1.81115028E+00  1.14626553E+01
  17   17   17     Br   35  --   2.42245156E+02  3.67999764E+01 -1.61301983E+00  7.50803276E+00
  18   18   18     Br   35  --   2.94542666E+02  3.46665242E+01 -2.55153326E+00  7.76675732E+00
  19   19   19     Br   35  --   2.95055773E+02  3.43282461E+01  1.88447004E+00  7.76606152E+00
  20   20   20     Br   35  --   2.35333017E+02  3.43288076E+01  4.06193684E+00  7.53308797E+00
  21   21   21     Br   35  --   2.71215080E+02  3.88083449E+01 -5.35904015E+00  7.70571503E+00
  22   22   22     Br   35  --   2.49616827E+02  3.46465705E+01  8.35833337E-02  7.67146431E+00
  23   23   23     Br   35  --   2.35500146E+02  3.44686294E+01 -9.34041371E-01  7.53687754E+00
  24   24   24     Br   35  --   2.75077510E+02  3.45070377E+01 -6.21392112E-02  7.68961981E+00
  25   25   25     Br   35  --   2.63888040E+02  4.04971811E+01 -2.46479499E+00  7.44786366E+00
  26   26   26     Br   35  --   2.48330829E+02  3.40173547E+01  3.03503483E-01  7.49174670E+00
  27   27   27     Br   35  --   2.30111075E+02  3.39350657E+01  1.20694281E+00  7.51267033E+00
  28   28   28     Br   35  --   2.59592190E+02  3.53547382E+01 -2.42440514E+00  7.45941145E+00
  29   29   29     Br   35  --   2.83574562E+02  3.49155048E+01  9.18166714E-01  7.45411295E+00
  30   30   30     Br   35  --   2.29876318E+02  3.39476361E+01  1.71421783E+00  7.51206163E+00
  31   31   31     Br   35  --   2.49141792E+02  3.39182900E+01  8.90729728E-02  7.49504218E+00
  32   32   32     Br   35  --   2.95235536E+02  3.51553162E+01 -3.06269336E-01  7.71102578E+00
  33   33   33     Br   35  --   2.49326011E+02  3.45118265E+01 -4.69186918E-01  7.66896908E+00
  34   34   34     Br   35  --   2.80912946E+02  3.39292171E+01  7.89396507E-01  7.49301601E+00
  35   35   35     Br   35  --   2.94323033E+02  3.45648734E+01  3.44842248E+00  7.76650651E+00
  36   36   36     Br   35  --   2.36120055E+02  3.46904632E+01  1.79355863E+00  7.54136769E+00
  37   37   37     Br   35  --   2.71320164E+02  3.62079278E+01 -4.40301859E+00  7.70577093E+00
  38   38   38     Br   35  --   2.50388160E+02  3.44396173E+01 -5.38246731E-03  7.67055109E+00
  39   39   39     Br   35  --   2.36657762E+02  3.39742878E+01 -5.54985436E-02  7.53660585E+00
  40   40   40     Br   35  --   2.64479244E+02  3.47063383E+01 -1.23993960E+00  7.44872837E+00
  41   41   41     Br   35  --   2.64270817E+02  3.63452859E+01 -1.11248506E+00  7.44803094E+00
  42   42   42     Br   35  --   2.48418744E+02  3.39279051E+01  2.21163421E-01  7.49174930E+00
  43   43   43     Br   35  --   2.28777455E+02  3.39529445E+01  8.28969031E-01  7.51062757E+00
  44   44   44     Br   35  --   2.72122028E+02  3.41873873E+01 -2.23003477E+00  7.70727200E+00
  45   45   45     Br   35  --   2.84324342E+02  3.40430388E+01  4.74385306E+00  7.45294091E+00
  46   46   46     Br   35  --   2.28719092E+02  3.40076045E+01  2.79842646E+00  7.50912360E+00
  47   47   47     Br   35  --   2.54995177E+02  3.44913824E+01  8.08010270E-01  7.66578620E+00
  48   48   48     Br   35  --   2.84079110E+02  3.39736086E+01  6.51751427E-01  7.45520286E+00
  49   49   49     Ag   47  --   1.65494918E+02  4.47768593E+01 -1.50205645E+00  1.84981961E+01
  50   50   50     Ag   47  --   1.65566063E+02  4.86918565E+01 -3.47488010E+00  1.84977867E+01
  51   51   51     Ag   47  --   1.65828359E+02  4.46515953E+01  1.01889254E+00  1.84966584E+01
  52   52   52     Ag   47  --   1.65107434E+02  4.51539305E+01 -1.09647175E+00  1.84977765E+01
------------------------------------------------------------------------------------------------
  Sum                            1.00926556E+04  1.58236318E+03 -1.02471365E-11  4.44000002E+02
```

critic2 took 12.5 s, reading the grids included, with 16 threads (AMD EPYC).

Then they were found with those settings in the hybrid HSE06, with no U.

```
       N       E                     dE             d eps       ncg     rms          rms(c)
DAV:   1    -0.243742273864E+03   -0.24374E+03   -0.51005E+00  1856   0.262E+01    0.967E+00
DAV:   2    -0.243960712171E+03   -0.21844E+00   -0.19873E+00  1600   0.491E+00    0.939E+00
DAV:   3    -0.243969726968E+03   -0.90148E-02   -0.19352E-01  1952   0.246E+00    0.905E+00
DAV:   4    -0.243961861485E+03    0.78655E-02   -0.33373E-02  1968   0.116E+00    0.738E+00
DAV:   5    -0.243960534992E+03    0.13265E-02   -0.13051E-02  1488   0.671E-01    0.568E+00
DAV:   6    -0.243960907571E+03   -0.37258E-03   -0.45444E-03   928   0.402E-01    0.426E+00
DAV:   7    -0.243961319611E+03   -0.41204E-03   -0.28467E-03   880   0.335E-01    0.320E+00
DAV:   8    -0.243961675180E+03   -0.35557E-03   -0.14868E-03   736   0.328E-01    0.240E+00
DAV:   9    -0.243961954175E+03   -0.27900E-03   -0.12799E-03   656   0.274E-01    0.181E+00
DAV:  10    -0.243962139686E+03   -0.18551E-03   -0.65368E-04   608   0.274E-01    0.136E+00
DAV:  11    -0.243962276851E+03   -0.13717E-03   -0.61041E-04   656   0.244E-01    0.102E+00
DAV:  12    -0.243962378978E+03   -0.10213E-03   -0.50709E-04   608   0.246E-01    0.764E-01
DAV:  13    -0.243962457430E+03   -0.78452E-04   -0.44330E-04   608   0.217E-01    0.573E-01
DAV:  14    -0.243962518391E+03   -0.60961E-04   -0.37806E-04   608   0.215E-01
   1 F= -.24396252E+03 E0= -.24396252E+03  d E =-.323067E-30  mag=    12.0000
```

```
* Integrated atomic properties
# Integrable properties 1 to 4
# Id   cp   ncp   Name  Z   mult     Volume            Pop             Lap          electrons
  1    1    1      O    8   --   9.83273829E+01  9.29243206E+00  6.78091787E-01  7.27720196E+00
  2    2    2      O    8   --   1.03149827E+02  9.41051767E+00  1.62655570E-01  7.42330739E+00
  3    3    3      O    8   --   1.08664833E+02  9.57012590E+00  2.10289559E-02  7.56558330E+00
  4    4    4      O    8   --   1.03033057E+02  9.40375007E+00  9.45089393E-02  7.42240832E+00
  5    5    5      Al   13  --   3.46574596E+01  1.11304914E+01  3.98749538E-01  6.64869902E-01
  6    6    6      Al   13  --   3.46659814E+01  1.09604177E+01  3.25468785E-02  6.65060861E-01
  7    7    7      Al   13  --   3.45754412E+01  1.06141735E+01  3.75547793E-02  6.63706780E-01
  8    8    8      Al   13  --   3.44250749E+01  1.03828322E+01 -2.85279370E-01  6.60686640E-01
  9    9    9      Cr   24  --   6.53858714E+01  2.13585627E+01 -3.88259022E-01  1.24216392E+01
  10   10   10     Cr   24  --   6.53571477E+01  2.13316746E+01 -1.52140454E-01  1.24163779E+01
  11   11   11     Cr   24  --   6.54114682E+01  2.13586797E+01 -3.08279492E-01  1.24214638E+01
  12   12   12     Cr   24  --   6.54582835E+01  2.14445652E+01 -3.55632316E-01  1.24289569E+01
  13   13   13     Ga   31  --   7.87075551E+01  3.00818245E+01 -1.92342110E-01  1.14424593E+01
  14   14   14     Ga   31  --   7.77518210E+01  2.94005191E+01  1.08374405E+00  1.14355748E+01
  15   15   15     Ga   31  --   7.75268485E+01  2.86781276E+01  1.10403811E+00  1.14341910E+01
  16   16   16     Ga   31  --   7.74172715E+01  2.85308537E+01  1.47545528E+00  1.14345299E+01
  17   17   17     Br   35  --   2.42473033E+02  3.67997543E+01 -1.55686039E+00  7.50782379E+00
  18   18   18     Br   35  --   2.94547781E+02  3.46609940E+01 -2.94506146E+00  7.76267655E+00
  19   19   19     Br   35  --   2.95039626E+02  3.43236730E+01  1.61358051E+00  7.76244825E+00
  20   20   20     Br   35  --   2.35072144E+02  3.43151610E+01  4.05758312E+00  7.52006078E+00
  21   21   21     Br   35  --   2.71120596E+02  3.88022895E+01 -5.21564068E+00  7.70047491E+00
  22   22   22     Br   35  --   2.49456992E+02  3.46359483E+01  8.42084690E-02  7.66128590E+00
  23   23   23     Br   35  --   2.35261903E+02  3.44552369E+01 -1.14306830E+00  7.52424420E+00
  24   24   24     Br   35  --   2.75138048E+02  3.45009465E+01 -1.07464139E-01  7.68345327E+00
  25   25   25     Br   35  --   2.64507705E+02  4.05042219E+01 -1.93785445E+00  7.45438461E+00
  26   26   26     Br   35  --   2.48724856E+02  3.40181607E+01  3.08166808E-01  7.49245110E+00
  27   27   27     Br   35  --   2.29840236E+02  3.39263580E+01  1.22965082E+00  7.50474666E+00
  28   28   28     Br   35  --   2.60038112E+02  3.53623441E+01 -2.26174191E+00  7.46720923E+00
  29   29   29     Br   35  --   2.84192681E+02  3.49241595E+01  8.66008071E-01  7.46248271E+00
  30   30   30     Br   35  --   2.29617994E+02  3.39388040E+01  1.65465827E+00  7.50400242E+00
  31   31   31     Br   35  --   2.49527047E+02  3.39193186E+01  1.07342632E-01  7.49595723E+00
  32   32   32     Br   35  --   2.95313109E+02  3.51497394E+01 -1.38460631E-02  7.70612162E+00
  33   33   33     Br   35  --   2.49168269E+02  3.45007731E+01 -4.10302628E-01  7.65852917E+00
  34   34   34     Br   35  --   2.81527696E+02  3.39385491E+01  7.41889684E-01  7.50275635E+00
  35   35   35     Br   35  --   2.94308780E+02  3.45594123E+01  3.04368122E+00  7.76226183E+00
  36   36   36     Br   35  --   2.35880767E+02  3.46776337E+01  1.79356847E+00  7.52926016E+00
  37   37   37     Br   35  --   2.71190709E+02  3.62016167E+01 -4.35691132E+00  7.70020135E+00
  38   38   38     Br   35  --   2.50226392E+02  3.44289275E+01 -4.97898513E-03  7.66020345E+00
  39   39   39     Br   35  --   2.36396193E+02  3.39611997E+01  4.08528133E-02  7.52434209E+00
  40   40   40     Br   35  --   2.65096892E+02  3.47135220E+01 -1.29352133E+00  7.45548713E+00
  41   41   41     Br   35  --   2.64912872E+02  3.63522557E+01 -1.05492954E+00  7.45452302E+00
  42   42   42     Br   35  --   2.48795168E+02  3.39285525E+01  2.73937206E-01  7.49226528E+00
  43   43   43     Br   35  --   2.28510347E+02  3.39433502E+01  7.96058316E-01  7.50186149E+00
  44   44   44     Br   35  --   2.72031615E+02  3.41810384E+01 -2.19370867E+00  7.70188285E+00
  45   45   45     Br   35  --   2.84960262E+02  3.40514602E+01  4.38864366E+00  7.46138524E+00
  46   46   46     Br   35  --   2.28449804E+02  3.39985368E+01  2.68005037E+00  7.50073858E+00
  47   47   47     Br   35  --   2.54970858E+02  3.44807541E+01  8.29094078E-01  7.65545336E+00
  48   48   48     Br   35  --   2.84671864E+02  3.39821193E+01  7.39672457E-01  7.46362796E+00
  49   49   49     Ag   47  --   1.64284322E+02  4.47774403E+01 -1.08279853E+00  1.84973426E+01
  50   50   50     Ag   47  --   1.64355359E+02  4.86924766E+01 -2.79262601E+00  1.84970058E+01
  51   51   51     Ag   47  --   1.64634538E+02  4.46521135E+01  8.63992935E-01  1.84960036E+01
  52   52   52     Ag   47  --   1.63895733E+02  4.51545978E+01 -1.14776663E+00  1.84970299E+01
------------------------------------------------------------------------------------------------
  Sum                            1.00926556E+04  1.58236299E+03 -8.53872528E-12  4.44000002E+02
```

The error bar is the root of the sum of the squares of the two changes in each element's mean. It covers the settings and the choice between these two functionals, and not the choice of how to divide space.

| Element | First run (e) | Lighter settings (e) | HSE06 (e) | ± |
| --- | --- | --- | --- | --- |
| Al | +2.360 | +2.355 | +2.336 | 0.019 |
| Cr | +1.608 | +1.611 | +1.578 | 0.033 |
| Ga | +1.540 | +1.535 | +1.563 | 0.028 |
| Ag | +0.500 | +0.502 | +0.503 | 0.002 |
| Br | -0.573 | -0.573 | -0.570 | 0.003 |
| O | -1.423 | -1.420 | -1.422 | 0.004 |

Hirshfeld's rule divides space otherwise. It shares the density at each point among the atoms in proportion to their free, neutral densities, and usually gives smaller charges. Here it was applied to the smooth valence density of the first run.

```
* Integrated atomic properties
# Integrable properties 1 to 4
# Id   cp   ncp   Name  Z   mult     Volume            Pop             Lap          electrons
  1    1    1      O    8   --   5.93518482E+01  8.37546251E+00 -2.12971698E+00  6.37207075E+00
  2    2    2      O    8   --   5.82568303E+01  8.44183522E+00 -2.46110490E+00  6.36046447E+00
  3    3    3      O    8   --   5.75451240E+01  8.38902808E+00 -2.77895504E+00  6.34856652E+00
  4    4    4      O    8   --   5.82652522E+01  8.42114732E+00 -2.45872278E+00  6.36044837E+00
  5    5    5      Al   13  --   1.68889218E+02  1.27894285E+01  3.41112851E+00  2.72097727E+00
  6    6    6      Al   13  --   1.69166109E+02  1.28440374E+01  3.41214909E+00  2.72213708E+00
  7    7    7      Al   13  --   1.67689294E+02  1.29163753E+01  3.39110767E+00  2.71368400E+00
  8    8    8      Al   13  --   1.65680234E+02  1.25706656E+01  3.39418743E+00  2.70755811E+00
  9    9    9      Cr   24  --   1.30670300E+02  2.37619915E+01  1.84252350E+00  1.35437885E+01
  10   10   10     Cr   24  --   1.31542286E+02  2.47266246E+01  1.90157922E+00  1.35532218E+01
  11   11   11     Cr   24  --   1.30767654E+02  2.38895130E+01  1.84295582E+00  1.35430222E+01
  12   12   12     Cr   24  --   1.30046240E+02  2.36523495E+01  1.76521439E+00  1.35341723E+01
  13   13   13     Ga   31  --   1.69200981E+02  2.95122646E+01  1.87336196E+00  1.26577480E+01
  14   14   14     Ga   31  --   1.67587876E+02  2.95439111E+01  1.88613542E+00  1.26540359E+01
  15   15   15     Ga   31  --   1.66213034E+02  2.94715573E+01  1.85598523E+00  1.26464403E+01
  16   16   16     Ga   31  --   1.65892393E+02  2.96465135E+01  1.86025966E+00  1.26470212E+01
  17   17   17     Br   35  --   2.12613306E+02  3.49365603E+01 -5.79088394E-01  7.09043547E+00
  18   18   18     Br   35  --   2.41043999E+02  3.39521330E+01 -8.90616079E-01  7.14781226E+00
  19   19   19     Br   35  --   2.41680155E+02  3.45940927E+01 -8.83730338E-01  7.15120025E+00
  20   20   20     Br   35  --   2.09411053E+02  3.37693257E+01 -5.80437146E-01  7.13281972E+00
  21   21   21     Br   35  --   2.28915295E+02  3.37493511E+01 -7.61280494E-01  7.11459215E+00
  22   22   22     Br   35  --   2.12059667E+02  3.48274166E+01 -8.50763351E-01  7.07868171E+00
  23   23   23     Br   35  --   2.09212197E+02  3.39332649E+01 -5.91770118E-01  7.13345178E+00
  24   24   24     Br   35  --   2.28676467E+02  3.64435135E+01 -7.82520101E-01  7.08796229E+00
  25   25   25     Br   35  --   2.30352562E+02  3.49889724E+01 -4.10133684E-01  7.08265081E+00
  26   26   26     Br   35  --   2.21144219E+02  3.38521756E+01 -5.48900600E-01  7.07683826E+00
  27   27   27     Br   35  --   2.04403581E+02  3.44924949E+01 -3.83681498E-01  7.18682095E+00
  28   28   28     Br   35  --   2.29866651E+02  3.37044765E+01 -3.94612005E-01  7.10823942E+00
  29   29   29     Br   35  --   2.48272520E+02  3.44878634E+01 -4.07415988E-01  7.10546279E+00
  30   30   30     Br   35  --   2.04169541E+02  3.41015498E+01 -3.93502245E-01  7.18377484E+00
  31   31   31     Br   35  --   2.21605315E+02  3.42854575E+01 -5.49358117E-01  7.08134391E+00
  32   32   32     Br   35  --   2.47046735E+02  3.56181524E+01 -7.86134555E-01  7.11304189E+00
  33   33   33     Br   35  --   2.12060937E+02  3.43160385E+01 -8.47696184E-01  7.07464792E+00
  34   34   34     Br   35  --   2.42516413E+02  3.37677889E+01 -4.90659193E-01  7.13794385E+00
  35   35   35     Br   35  --   2.40394939E+02  3.52776323E+01 -9.04071218E-01  7.14561294E+00
  36   36   36     Br   35  --   2.09734509E+02  3.40354738E+01 -5.85813356E-01  7.13947702E+00
  37   37   37     Br   35  --   2.29148089E+02  3.39567779E+01 -7.60437932E-01  7.11393219E+00
  38   38   38     Br   35  --   2.12669955E+02  3.53476279E+01 -8.52930199E-01  7.07750951E+00
  39   39   39     Br   35  --   2.10864319E+02  3.40165838E+01 -5.69007898E-01  7.13944609E+00
  40   40   40     Br   35  --   2.30837490E+02  3.42017069E+01 -4.04923669E-01  7.08382912E+00
  41   41   41     Br   35  --   2.30758845E+02  3.40155684E+01 -4.05787050E-01  7.08241879E+00
  42   42   42     Br   35  --   2.21150292E+02  3.48159737E+01 -5.53036970E-01  7.07687121E+00
  43   43   43     Br   35  --   2.03077314E+02  3.51285893E+01 -4.11260145E-01  7.17856889E+00
  44   44   44     Br   35  --   2.29751820E+02  3.78853499E+01 -7.86900957E-01  7.11456676E+00
  45   45   45     Br   35  --   2.48787611E+02  3.49375799E+01 -4.06921463E-01  7.10465367E+00
  46   46   46     Br   35  --   2.03206632E+02  3.41206504E+01 -3.91355214E-01  7.18108861E+00
  47   47   47     Br   35  --   2.19551651E+02  3.41973196E+01 -8.33975498E-01  7.06561081E+00
  48   48   48     Br   35  --   2.48659980E+02  3.41847781E+01 -4.02077710E-01  7.10736760E+00
  49   49   49     Ag   47  --   2.03152413E+02  4.77872716E+01  2.10367455E-01  1.88068662E+01
  50   50   50     Ag   47  --   2.03156036E+02  4.59922919E+01  1.98199355E-01  1.88043987E+01
  51   51   51     Ag   47  --   2.03412685E+02  4.56524426E+01  1.86971727E-01  1.88000337E+01
  52   52   52     Ag   47  --   2.02525760E+02  4.59774555E+01  1.97172625E-01  1.88046690E+01
------------------------------------------------------------------------------------------------
  Sum                            1.00926556E+04  1.59030441E+03 -7.19206361E-11  4.43999998E+02
```

critic2 took 44.8 s, reading the grids included, with 16 threads (AMD EPYC).

| Element | Valence | Mean N | Hirshfeld charge (e) | Bader charge (e) |
| --- | --- | --- | --- | --- |
| Al | 3 | 2.716 | +0.284 | +2.360 |
| Cr | 14 | 13.544 | +0.456 | +1.608 |
| Ga | 13 | 12.651 | +0.349 | +1.540 |
| Ag | 19 | 18.804 | +0.196 | +0.500 |
| Br | 7 | 7.116 | -0.116 | -0.573 |
| O | 6 | 6.360 | -0.360 | -1.423 |

The nominal charges are oxidation states that were assumed with the composition, and not calculated, so they need not be this structure's. Against them the mean Bader charges are Al +2.36 for +3 (79%), Cr +1.61 for +3 (54%), Ga +1.54 for +3 (51%), Ag +0.50 for +1 (50%), Br -0.57 for -1 (57%) and O -1.42 for -2 (71%).

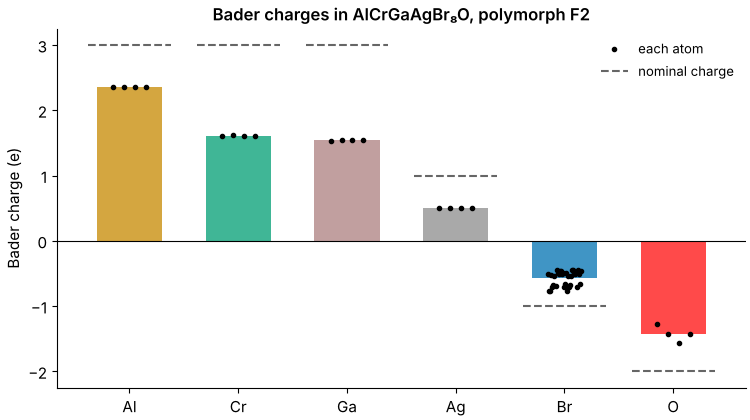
Ordering F2-20 (P1). The Bader charge of each atom (dots) and each element's mean (bars), with the assumed nominal charges (dashed).

Neighbours are pairs with no third atom in the sphere that they span, and within 1.2 times either atom's nearest distance, with each distance scaled by the two covalent radii. A contact with under a fifth of the density of the densest one between the same elements is left out, as is one whose line dips twice. Along each pair's straight line the density of all electrons was interpolated, and its least value found. That lies close to the bond critical point of an unbent bond. It is low where closed shells touch, and higher where electrons are shared. Its place divides the distance into two radii.

| Pair | Distance (Å) | In the cell | Least density (e/Å³) | First radius (Å) | Second radius (Å) |
| --- | --- | --- | --- | --- | --- |
| Ga2–O1 | 1.846 | 1 | 0.818 | 0.89 | 0.96 |
| Ga3–O2 | 1.851 | 1 | 0.807 | 0.89 | 0.96 |
| Ga4–O4 | 1.852 | 1 | 0.805 | 0.89 | 0.96 |
| Ga1–O1 | 1.859 | 1 | 0.789 | 0.89 | 0.97 |
| Al4–O3 | 1.751 | 1 | 0.682 | 0.75 | 1.00 |
| Al1–O2 | 1.755 | 1 | 0.671 | 0.75 | 1.00 |
| Al2–O4 | 1.756 | 1 | 0.670 | 0.76 | 1.00 |
| Al3–O3 | 1.760 | 1 | 0.664 | 0.76 | 1.00 |
| Cr2–O1 | 1.958 | 1 | 0.646 | 0.96 | 1.00 |
| Cr3–O4 | 1.976 | 1 | 0.613 | 0.95 | 1.03 |
| Cr1–O2 | 1.979 | 1 | 0.609 | 0.95 | 1.03 |
| Cr4–O3 | 2.002 | 1 | 0.569 | 0.96 | 1.04 |
| Ga1–Br18 | 2.281 | 1 | 0.615 | 1.00 | 1.28 |
| Ga3–Br29 | 2.305 | 1 | 0.593 | 1.01 | 1.29 |
| Ga4–Br13 | 2.305 | 1 | 0.592 | 1.01 | 1.29 |
| Ga2–Br32 | 2.308 | 1 | 0.589 | 1.02 | 1.29 |
| Ga1–Br12 | 2.314 | 1 | 0.581 | 1.02 | 1.30 |
| Ga4–Br9 | 2.324 | 1 | 0.568 | 1.02 | 1.30 |
| Ga3–Br25 | 2.325 | 1 | 0.567 | 1.02 | 1.30 |
| Ga2–Br24 | 2.327 | 1 | 0.565 | 1.02 | 1.30 |
| Ga3–Br10 | 2.413 | 1 | 0.475 | 1.04 | 1.38 |
| Ga4–Br26 | 2.414 | 1 | 0.473 | 1.04 | 1.38 |
| Ga2–Br15 | 2.417 | 1 | 0.470 | 1.04 | 1.38 |
| Ga1–Br1 | 2.432 | 1 | 0.456 | 1.05 | 1.39 |
| Al3–Br2 | 2.260 | 1 | 0.461 | 0.81 | 1.45 |
| Al1–Br19 | 2.261 | 1 | 0.460 | 0.81 | 1.45 |
| Al2–Br3 | 2.262 | 1 | 0.459 | 0.81 | 1.45 |
| Al4–Br16 | 2.287 | 1 | 0.441 | 0.82 | 1.46 |
| Al3–Br28 | 2.294 | 1 | 0.432 | 0.83 | 1.47 |
| Al2–Br21 | 2.296 | 1 | 0.431 | 0.83 | 1.47 |
| Al1–Br5 | 2.297 | 1 | 0.430 | 0.83 | 1.47 |
| Al4–Br8 | 2.304 | 1 | 0.422 | 0.83 | 1.47 |
| Al4–Br31 | 2.378 | 1 | 0.359 | 0.86 | 1.52 |
| Al3–Br17 | 2.393 | 1 | 0.347 | 0.86 | 1.53 |
| Al1–Br6 | 2.394 | 1 | 0.346 | 0.86 | 1.53 |
| Al2–Br22 | 2.394 | 1 | 0.346 | 0.86 | 1.53 |
| Cr3–Br30 | 2.457 | 1 | 0.428 | 1.06 | 1.40 |
| Cr4–Br27 | 2.457 | 1 | 0.430 | 1.06 | 1.40 |
| Cr1–Br14 | 2.461 | 1 | 0.425 | 1.06 | 1.40 |
| Cr2–Br11 | 2.461 | 1 | 0.424 | 1.06 | 1.40 |
| Cr4–Br4 | 2.492 | 1 | 0.383 | 1.07 | 1.42 |
| Cr1–Br23 | 2.496 | 1 | 0.378 | 1.07 | 1.42 |
| Cr3–Br7 | 2.501 | 1 | 0.374 | 1.08 | 1.43 |
| Cr2–Br20 | 2.508 | 1 | 0.367 | 1.08 | 1.43 |
| Cr1–Br20 | 2.519 | 1 | 0.372 | 1.08 | 1.44 |
| Cr4–Br7 | 2.521 | 1 | 0.372 | 1.08 | 1.44 |
| Cr2–Br23 | 2.522 | 1 | 0.369 | 1.08 | 1.44 |
| Cr3–Br4 | 2.524 | 1 | 0.369 | 1.09 | 1.44 |
| Cr4–Br17 | 2.543 | 1 | 0.345 | 1.09 | 1.45 |
| Cr2–Br1 | 2.550 | 1 | 0.339 | 1.10 | 1.45 |
| Cr4–Br31 | 2.550 | 1 | 0.341 | 1.10 | 1.45 |
| Cr3–Br26 | 2.551 | 1 | 0.339 | 1.10 | 1.45 |
| Cr3–Br22 | 2.551 | 1 | 0.339 | 1.10 | 1.45 |
| Cr1–Br6 | 2.552 | 1 | 0.337 | 1.10 | 1.45 |
| Cr1–Br10 | 2.552 | 1 | 0.338 | 1.10 | 1.45 |
| Cr2–Br15 | 2.558 | 1 | 0.333 | 1.10 | 1.46 |
| Ag1–Br11 | 2.610 | 1 | 0.368 | 1.25 | 1.36 |
| Ag4–Br30 | 2.612 | 1 | 0.366 | 1.25 | 1.36 |
| Ag2–Br14 | 2.614 | 1 | 0.365 | 1.25 | 1.36 |
| Ag3–Br27 | 2.620 | 1 | 0.360 | 1.26 | 1.36 |
| Ag3–Br24 | 2.658 | 1 | 0.332 | 1.28 | 1.38 |
| Ag4–Br25 | 2.659 | 1 | 0.331 | 1.28 | 1.38 |
| Ag2–Br9 | 2.662 | 1 | 0.329 | 1.28 | 1.38 |
| Ag1–Br8 | 2.663 | 1 | 0.327 | 1.28 | 1.38 |
| Ag4–Br21 | 2.772 | 1 | 0.266 | 1.33 | 1.44 |
| Ag2–Br5 | 2.773 | 1 | 0.265 | 1.33 | 1.44 |
| Ag3–Br28 | 2.782 | 1 | 0.261 | 1.34 | 1.45 |
| Ag1–Br12 | 2.783 | 1 | 0.261 | 1.34 | 1.45 |
| Ag3–Br16 | 2.848 | 1 | 0.229 | 1.37 | 1.48 |
| Ag1–Br32 | 2.854 | 1 | 0.227 | 1.37 | 1.48 |
| Ag2–Br29 | 2.865 | 1 | 0.222 | 1.38 | 1.49 |
| Ag4–Br13 | 2.876 | 1 | 0.218 | 1.38 | 1.50 |

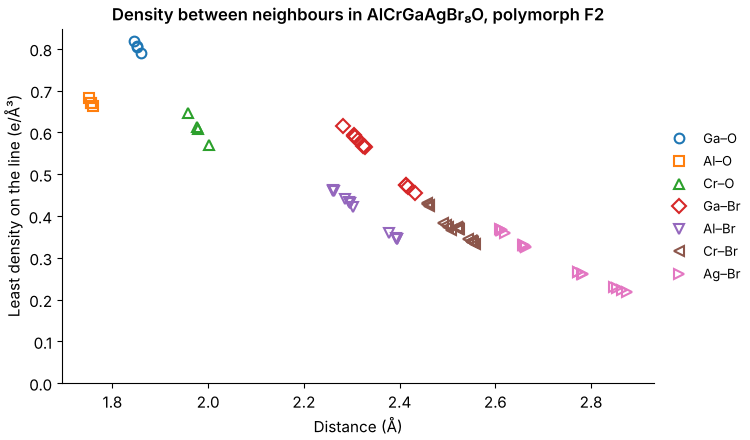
Ordering F2-20 (P1). The least electron density on the straight line between each pair of neighbours, against their distance.

This is the density in e/Å³ along the densest contact of each pair of elements, against the share of the way from the first atom to the second.

| Share | Ga–O, 1.85 Å | Al–O, 1.75 Å | Cr–O, 1.96 Å | Ga–Br, 2.28 Å | Al–Br, 2.26 Å | Cr–Br, 2.46 Å | Ag–Br, 2.61 Å |
| --- | --- | --- | --- | --- | --- | --- | --- |
| 0.15 | 53 | 27.2 | 16.4 | 32 | 13 | 12.7 | 17.6 |
| 0.20 | 25.3 | 11.7 | 11.3 | 11.1 | 4.06 | 6.63 | 10.1 |
| 0.25 | 10.6 | 4.74 | 6.59 | 3.84 | 1.35 | 2.88 | 4.6 |
| 0.30 | 4.44 | 2 | 3.4 | 1.57 | 0.619 | 1.26 | 2.01 |
| 0.35 | 2.06 | 1.01 | 1.74 | 0.862 | 0.466 | 0.646 | 0.942 |
| 0.40 | 1.16 | 0.71 | 0.981 | 0.651 | 0.483 | 0.455 | 0.523 |
| 0.45 | 0.857 | 0.701 | 0.693 | 0.617 | 0.559 | 0.435 | 0.383 |
| 0.50 | 0.828 | 0.84 | 0.652 | 0.672 | 0.672 | 0.496 | 0.378 |
| 0.55 | 0.961 | 1.1 | 0.768 | 0.791 | 0.828 | 0.617 | 0.456 |
| 0.60 | 1.26 | 1.51 | 1.03 | 0.971 | 1.03 | 0.804 | 0.617 |
| 0.65 | 1.75 | 2.1 | 1.49 | 1.22 | 1.3 | 1.07 | 0.87 |
| 0.70 | 2.49 | 2.95 | 2.2 | 1.64 | 1.74 | 1.45 | 1.24 |
| 0.75 | 3.57 | 4.12 | 3.27 | 2.84 | 2.99 | 2.25 | 1.88 |
| 0.80 | 5 | 5.59 | 4.79 | 8.02 | 8.43 | 5.57 | 4.2 |
| 0.85 | 6.82 | 7.59 | 6.68 | 31.1 | 32.3 | 22.7 | 17.1 |

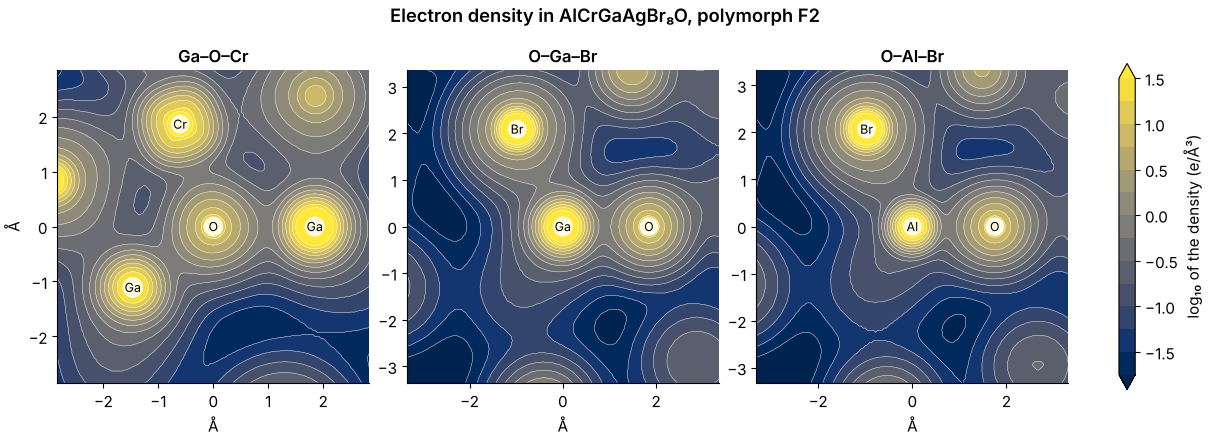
Ordering F2-20 (P1). The density of all electrons in planes through Ga–O–Cr, O–Ga–Br and O–Al–Br, with contours a quarter of a decade apart. Atoms within 0.35 Å of a plane are labelled.

The electron localisation function, ELF, is near 1 where electrons pair, 0.5 in a uniform gas, and near 0 between closed shells. It was found from the smooth valence orbitals, as the mean of the two spins', on a grid of 54×84×84 points, so it is only qualitative near a nucleus, and means nothing inside the cores. These are its values along the same lines.

| Share | Ga–O | Al–O | Cr–O | Ga–Br | Al–Br | Cr–Br | Ag–Br |
| --- | --- | --- | --- | --- | --- | --- | --- |
| 0.25 | 0.04 | 0.19 | 0.66 | 0.12 | 0.55 | 0.55 | 0.58 |
| 0.30 | 0.10 | 0.38 | 0.56 | 0.19 | 0.74 | 0.32 | 0.45 |
| 0.35 | 0.16 | 0.56 | 0.36 | 0.21 | 0.82 | 0.14 | 0.27 |
| 0.40 | 0.18 | 0.69 | 0.17 | 0.27 | 0.86 | 0.15 | 0.15 |
| 0.45 | 0.19 | 0.77 | 0.11 | 0.48 | 0.87 | 0.35 | 0.14 |
| 0.50 | 0.30 | 0.82 | 0.23 | 0.69 | 0.87 | 0.64 | 0.27 |
| 0.55 | 0.53 | 0.85 | 0.48 | 0.79 | 0.87 | 0.81 | 0.55 |
| 0.60 | 0.74 | 0.86 | 0.72 | 0.82 | 0.86 | 0.86 | 0.77 |
| 0.65 | 0.82 | 0.86 | 0.85 | 0.81 | 0.84 | 0.86 | 0.85 |
| 0.70 | 0.83 | 0.85 | 0.85 | 0.78 | 0.81 | 0.85 | 0.87 |
| 0.75 | 0.79 | 0.80 | 0.83 | 0.72 | 0.74 | 0.81 | 0.85 |

| Pair | Mean ELF where the density is least |
| --- | --- |
| Ga–O | 0.24 |
| Al–O | 0.74 |
| Cr–O | 0.17 |
| Ga–Br | 0.40 |
| Al–Br | 0.82 |
| Cr–Br | 0.22 |
| Ag–Br | 0.16 |

Only the outer shell of Al counts in this ELF, which raises it beside that element even where a bond is ionic. A high value there doesn't show covalent bonding.

Its maxima above 0.6 that lie over 0.45 Å from every nucleus mark bonding pairs, lone pairs, or the closed outer shell of an anion or a cation. One this close to a heavy atom can lie inside its core. In a void with almost no density the function is unreliable. Those over 0.5 Å beyond the nearest atom's covalent radius aren't listed. This is the highest beside each site.

| Nearest site | ELF | Fractional position | Distance (Å) | Next nearest | Its distance (Å) |
| --- | --- | --- | --- | --- | --- |
| Br10 | 0.92 | 0.370 0.321 0.952 | 0.81 | Ga3 | 2.72 |
| Br26 | 0.92 | 0.870 0.821 0.952 | 0.81 | Ga4 | 2.71 |
| Br15 | 0.92 | 0.130 0.179 0.048 | 0.82 | Ga2 | 2.72 |
| Br1 | 0.92 | 0.833 0.560 0.155 | 0.85 | Ga1 | 2.75 |
| Br17 | 0.92 | 0.333 0.060 0.155 | 0.87 | Al3 | 2.75 |
| Br31 | 0.92 | 0.630 0.679 0.048 | 0.81 | Al4 | 2.70 |
| Br22 | 0.92 | 0.167 0.440 0.845 | 0.87 | Al2 | 2.75 |
| Br6 | 0.92 | 0.667 0.940 0.845 | 0.87 | Al1 | 2.75 |
| Br29 | 0.92 | 0.093 0.107 0.631 | 0.83 | Ga3 | 2.67 |
| Br32 | 0.92 | 0.407 0.393 0.369 | 0.83 | Ga2 | 2.67 |
| Br12 | 0.92 | 0.148 0.679 0.452 | 0.87 | Ga1 | 2.67 |
| Br13 | 0.92 | 0.593 0.607 0.631 | 0.86 | Ga4 | 2.67 |
| Br9 | 0.92 | 0.870 0.845 0.643 | 0.82 | Ga4 | 2.67 |
| Br25 | 0.92 | 0.370 0.345 0.643 | 0.83 | Ga3 | 2.66 |
| Br24 | 0.92 | 0.148 0.167 0.369 | 0.85 | Ga2 | 2.65 |
| Br4 | 0.92 | 0.389 0.738 0.869 | 0.86 | Cr4 | 2.80 |
| Br23 | 0.92 | 0.611 0.262 0.131 | 0.85 | Cr1 | 2.80 |
| Br7 | 0.92 | 0.111 0.762 0.131 | 0.86 | Cr3 | 2.80 |
| Br20 | 0.92 | 0.889 0.238 0.869 | 0.86 | Cr2 | 2.81 |
| Br21 | 0.91 | 0.852 0.321 0.548 | 0.88 | Al2 | 2.72 |
| Br28 | 0.91 | 0.648 0.179 0.452 | 0.88 | Al3 | 2.72 |
| Br8 | 0.91 | 0.537 0.738 0.417 | 0.84 | Al4 | 2.71 |
| Br5 | 0.91 | 0.370 0.810 0.548 | 0.85 | Al1 | 2.73 |
| Br16 | 0.91 | 0.907 0.893 0.369 | 0.87 | Al4 | 2.72 |
| Br18 | 0.91 | 0.741 0.429 0.417 | 0.82 | Ga1 | 2.59 |
| Br30 | 0.91 | 0.889 0.524 0.964 | 0.86 | Cr3 | 2.82 |
| Br27 | 0.91 | 0.611 0.976 0.036 | 0.85 | Cr4 | 2.81 |
| Br11 | 0.91 | 0.111 0.488 0.060 | 0.81 | Cr2 | 2.75 |
| Br14 | 0.91 | 0.389 0.012 0.940 | 0.82 | Cr1 | 2.74 |
| Br2 | 0.91 | 0.222 0.929 0.417 | 0.86 | Al3 | 2.72 |
| Br3 | 0.91 | 0.259 0.571 0.571 | 0.83 | Al2 | 2.72 |
| Br19 | 0.91 | 0.759 0.071 0.571 | 0.82 | Al1 | 2.72 |
| Al4 | 0.88 | 0.593 0.750 0.310 | 1.12 | Br8 | 1.19 |
| Al1 | 0.88 | 0.481 0.917 0.643 | 1.15 | Br5 | 1.15 |
| Al2 | 0.88 | 0.981 0.417 0.643 | 1.14 | Br21 | 1.16 |
| Al3 | 0.88 | 0.519 0.083 0.357 | 1.14 | Br28 | 1.16 |
| O1 | 0.87 | 0.944 0.357 0.262 | 0.60 | Ga1 | 1.94 |
| O3 | 0.87 | 0.481 0.929 0.286 | 0.66 | Al3 | 1.12 |
| O4 | 0.87 | 0.019 0.571 0.714 | 0.66 | Al2 | 1.13 |
| O2 | 0.87 | 0.519 0.071 0.714 | 0.65 | Al1 | 1.13 |
| Cr4 | 0.78 | 0.407 0.857 0.071 | 0.50 | Br4 | 2.19 |
| Cr3 | 0.78 | 0.093 0.643 0.929 | 0.50 | Br7 | 2.19 |
| Cr2 | 0.78 | 0.907 0.357 0.071 | 0.51 | Br20 | 2.19 |
| Cr1 | 0.78 | 0.593 0.143 0.929 | 0.51 | Br23 | 2.19 |
| Ag1 | 0.63 | 0.278 0.571 0.286 | 0.53 | Br12 | 2.26 |
| Ag4 | 0.62 | 0.722 0.429 0.714 | 0.52 | Br21 | 2.27 |
| Ag3 | 0.62 | 0.778 0.071 0.286 | 0.54 | Br28 | 2.25 |
| Ag2 | 0.62 | 0.222 0.929 0.714 | 0.50 | Br5 | 2.28 |

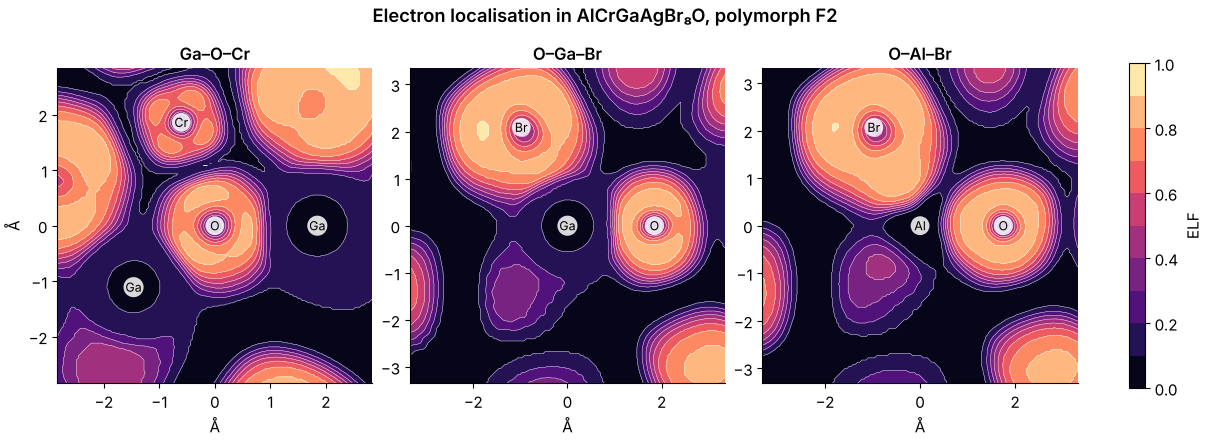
Ordering F2-20 (P1). The electron localisation function of the valence electrons in planes through Ga–O–Cr, O–Ga–Br and O–Al–Br. Atoms within 0.35 Å of a plane are labelled, and values inside their cores mean nothing. Any specks or ragged edges where the density is low are numerical noise.

VASP averages an electron's electrostatic energy in the smooth density over a small sphere round each nucleus. Between atoms of one element, a lower energy tends to bind the core electrons more tightly. It isn't a core level, which also feels exchange and correlation, and the true shape of the atom's own shells inside its sphere. So calculated core levels can split by more or less. These are VASP's values in eV, with the atoms in order of atomic number.

```
 average (electrostatic) potential at core
       1-123.5358       2-123.5766       3-123.6362       4-123.6056       5 -82.3080
       6 -82.3291       7 -82.3599       8 -82.5630       9-103.2672      10-103.2175
      11-103.3049      12-103.3405      13-120.3501      14-120.5168      15-120.5718
      16-120.5922      17 -69.3715      18 -68.5890      19 -68.6026      20 -69.1581
      21 -68.8788      22 -69.3529      23 -69.1412      24 -69.2373      25 -69.4196
      26 -69.5278      27 -68.5568      28 -69.0627      29 -69.1698      30 -68.5780
      31 -69.4728      32 -68.9463      33 -69.4024      34 -68.8316      35 -68.5785
      36 -69.0712      37 -68.8869      38 -69.3758      39 -69.0758      40 -69.3831
      41 -69.4108      42 -69.5452      43 -68.6134      44 -68.8741      45 -69.1523
      46 -68.6109      47 -69.5044      48 -69.1400      49 -96.9019      50 -96.9247
      51 -96.9149      52 -96.9364
```

| Site | Energy at the core (eV) | Below the element's mean (eV) | Madelung potential of the Bader charges (V) | Of the nominal charges (V) |
| --- | --- | --- | --- | --- |
| Al1 | -82.308 | -0.08 | -18.76 | -24.06 |
| Al2 | -82.329 | -0.06 | -18.81 | -23.97 |
| Al3 | -82.360 | -0.03 | -18.61 | -23.84 |
| Al4 | -82.563 | +0.17 | -18.40 | -23.68 |
| Cr1 | -103.267 | -0.02 | -11.94 | -21.00 |
| Cr2 | -103.218 | -0.07 | -12.43 | -21.35 |
| Cr3 | -103.305 | +0.02 | -11.84 | -20.92 |
| Cr4 | -103.341 | +0.06 | -11.33 | -20.59 |
| Ga1 | -120.350 | -0.16 | -12.92 | -23.42 |
| Ga2 | -120.517 | +0.01 | -12.82 | -23.26 |
| Ga3 | -120.572 | +0.06 | -12.52 | -23.07 |
| Ga4 | -120.592 | +0.08 | -12.44 | -23.01 |
| Ag1 | -96.902 | -0.02 | -4.69 | -8.68 |
| Ag2 | -96.925 | +0.01 | -4.46 | -8.63 |
| Ag3 | -96.915 | 0.00 | -4.46 | -8.67 |
| Ag4 | -96.936 | +0.02 | -4.43 | -8.64 |
| Br1 | -69.371 | +0.29 | +5.53 | +11.26 |
| Br2 | -68.589 | -0.49 | +7.43 | +8.75 |
| Br3 | -68.603 | -0.48 | +7.11 | +8.83 |
| Br4 | -69.158 | +0.08 | +6.20 | +12.13 |
| Br5 | -68.879 | -0.20 | +6.62 | +8.51 |
| Br6 | -69.353 | +0.27 | +7.82 | +11.49 |
| Br7 | -69.141 | +0.06 | +6.34 | +12.12 |
| Br8 | -69.237 | +0.16 | +7.09 | +9.20 |
| Br9 | -69.420 | +0.34 | +4.28 | +9.21 |
| Br10 | -69.528 | +0.45 | +5.35 | +11.34 |
| Br11 | -68.557 | -0.52 | +4.41 | +9.32 |
| Br12 | -69.063 | -0.02 | +3.59 | +8.47 |
| Br13 | -69.170 | +0.09 | +3.88 | +8.50 |
| Br14 | -68.578 | -0.50 | +4.60 | +9.40 |
| Br15 | -69.473 | +0.39 | +5.21 | +11.19 |
| Br16 | -68.946 | -0.13 | +6.83 | +8.54 |
| Br17 | -69.402 | +0.32 | +7.89 | +11.66 |
| Br18 | -68.832 | -0.25 | +4.13 | +8.73 |
| Br19 | -68.579 | -0.50 | +7.49 | +8.61 |
| Br20 | -69.071 | -0.01 | +6.14 | +11.93 |
| Br21 | -68.887 | -0.19 | +6.59 | +8.52 |
| Br22 | -69.376 | +0.30 | +7.80 | +11.54 |
| Br23 | -69.076 | 0.00 | +5.90 | +11.87 |
| Br24 | -69.383 | +0.30 | +4.06 | +9.06 |
| Br25 | -69.411 | +0.33 | +4.27 | +9.11 |
| Br26 | -69.545 | +0.47 | +5.42 | +11.40 |
| Br27 | -68.613 | -0.47 | +4.85 | +9.50 |
| Br28 | -68.874 | -0.20 | +6.67 | +8.51 |
| Br29 | -69.152 | +0.07 | +3.79 | +8.45 |
| Br30 | -68.611 | -0.47 | +4.66 | +9.40 |
| Br31 | -69.504 | +0.43 | +7.86 | +11.52 |
| Br32 | -69.140 | +0.06 | +3.61 | +8.44 |
| O1 | -123.536 | -0.05 | +18.99 | +34.98 |
| O2 | -123.577 | -0.01 | +23.31 | +35.90 |
| O3 | -123.636 | +0.05 | +27.47 | +36.76 |
| O4 | -123.606 | +0.02 | +23.33 | +35.97 |

The Madelung potentials are Ewald sums over point charges at the other nuclei. A higher one binds electrons more tightly, but it leaves out the atom's own charge and the shapes of its neighbours, so it need not follow small shifts. Their energy, E = ½ Σ qV, is -5.60 eV per atom with the Bader charges and -13.99 with the nominal ones.

### Means over the orderings

The weights are scaled to add to one: 0.494, 0.358 and 0.148. The spread is the weighted standard deviation.

| Element | Bader charge (e) | Spread between orderings (e) | Volume (Å³) |
| --- | --- | --- | --- |
| Al | +2.360 | 0.001 | 5.00 |
| Cr | +1.608 | 0.000 | 9.54 |
| Ga | +1.538 | 0.001 | 11.72 |
| Ag | +0.500 | 0.000 | 24.56 |
| Br | -0.573 | 0.000 | 38.40 |
| O | -1.426 | 0.001 | 15.34 |

| Pair | Distance (Å) | Least density (e/Å³) | Orderings that have it |
| --- | --- | --- | --- |
| Ga–O | 1.856 | 0.795 | F2-15 (P1), F2-3 (P1) and F2-20 (P1) |
| Al–O | 1.751 | 0.680 | F2-15 (P1), F2-3 (P1) and F2-20 (P1) |
| Cr–O | 1.979 | 0.609 | F2-15 (P1), F2-3 (P1) and F2-20 (P1) |
| Ga–Br | 2.344 | 0.549 | F2-15 (P1), F2-3 (P1) and F2-20 (P1) |
| Al–Br | 2.321 | 0.409 | F2-15 (P1), F2-3 (P1) and F2-20 (P1) |
| Cr–Br | 2.516 | 0.371 | F2-15 (P1), F2-3 (P1) and F2-20 (P1) |
| Ag–Br | 2.729 | 0.295 | F2-15 (P1), F2-3 (P1) and F2-20 (P1) |

## Thermal expansion and heat capacity of polymorph F2

The phonons here are calculated in the learned interatomic potential that was used for the structure search.

A harmonic crystal doesn't expand. A real one does because its frequencies change with strain, so that straining it can lower the phonons' free energy at the cost of some elastic energy. Two routes are taken. The first expands to first order about the static structure, which gives every direction. The second finds the least of the free energy over several volumes, which also gives the bulk modulus against temperature, but it keeps the static shape of the cell at each volume. Neither includes the change of frequency that the phonons' own amplitudes bring.

Polymorph F2 is an ensemble of orderings. The values are for ordering F2-15 (P1, 52 atoms), ordering F2-3 (P1, 52 atoms) and ordering F2-20 (P1, 52 atoms), which stand for 48%, 35% and 14% of its weight at 300 K, each for itself and for any uncalculated orderings that are assigned to it. Its values are their averages with those weights, scaled to add up to one, at every temperature, and a spread is their weighted standard deviation. Each is a periodic ordering, so disorder within a crystal isn't included.

### Ordering F2-15

The ordering (P1, 52 atoms) was taken from DFT and relaxed again in the learned potential, since phonons need a structure at rest in the forces that are used. Its volume went from 28.729 to 28.631 Å³ per atom, a change of −0.3%, and the furthest that an atom moved within the cell was 0.053 Å. The conventional cell is then a = 7.657, b = 8.494 and c = 12.643 Å, with α = 91.9°, β = 99.0° and γ = 112.9°.

The force constants come from moving each of the 26 atoms of the primitive cell by ±0.02 Å along three axes, in a supercell of 1508 atoms whose shortest repeat is 36.2 Å. On a mesh of 10×10×6 wave vectors, which avoids Γ, the frequencies reach 25.16 THz and average 5.30 THz. The lowest is 0.08 THz, so none is imaginary.

The mesh's modes are spread as follows, per atom of the crystal. Each mode is divided among the elements by their shares of its kinetic energy.

| Frequency (THz) | All | O | Al | Cr | Ga | Br | Ag |
| --- | --- | --- | --- | --- | --- | --- | --- |
| 0.00 to 0.84 | 0.1913 | 0.0018 | 0.0034 | 0.0059 | 0.0091 | 0.1208 | 0.0503 |
| 0.84 to 1.68 | 0.5036 | 0.0030 | 0.0063 | 0.0083 | 0.0178 | 0.3757 | 0.0924 |
| 1.68 to 2.52 | 0.3074 | 0.0025 | 0.0041 | 0.0066 | 0.0219 | 0.2491 | 0.0232 |
| 2.52 to 3.35 | 0.4394 | 0.0043 | 0.0143 | 0.0082 | 0.0288 | 0.3612 | 0.0226 |
| 3.35 to 4.19 | 0.2150 | 0.0012 | 0.0030 | 0.0071 | 0.0042 | 0.1898 | 0.0097 |
| 4.19 to 5.03 | 0.2664 | 0.0021 | 0.0051 | 0.0034 | 0.0146 | 0.2253 | 0.0159 |
| 5.03 to 5.87 | 0.1538 | 0.0011 | 0.0016 | 0.0030 | 0.0094 | 0.1225 | 0.0162 |
| 5.87 to 6.71 | 0.0769 | 0.0002 | 0.0020 | 0.0150 | 0.0179 | 0.0418 | 0.0001 |
| 6.71 to 7.55 | 0.0769 | 0.0048 | 0.0013 | 0.0327 | 0.0089 | 0.0292 | 0.0000 |
| 7.55 to 8.39 | 0.1538 | 0.0477 | 0.0043 | 0.0561 | 0.0044 | 0.0414 | 0.0001 |
| 8.39 to 9.23 | 0.1356 | 0.0110 | 0.0106 | 0.0347 | 0.0424 | 0.0368 | 0.0001 |
| 9.23 to 10.06 | 0.0951 | 0.0137 | 0.0028 | 0.0244 | 0.0315 | 0.0226 | 0.0001 |
| 10.06 to 10.90 | 0.0769 | 0.0013 | 0.0468 | 0.0069 | 0.0094 | 0.0124 | 0.0000 |
| 12.58 to 13.42 | 0.1154 | 0.0103 | 0.0750 | 0.0119 | 0.0064 | 0.0117 | 0.0000 |
| 13.42 to 14.26 | 0.0385 | 0.0019 | 0.0293 | 0.0013 | 0.0004 | 0.0055 | 0.0000 |
| 15.10 to 15.93 | 0.0155 | 0.0127 | 0.0013 | 0.0010 | 0.0004 | 0.0001 | 0.0000 |
| 15.93 to 16.77 | 0.0614 | 0.0489 | 0.0062 | 0.0041 | 0.0018 | 0.0003 | 0.0000 |
| 24.32 to 25.16 | 0.0769 | 0.0621 | 0.0133 | 0.0001 | 0.0013 | 0.0001 | 0.0000 |

#### Heat capacity and entropy

With x = hν/kT, a mode adds k·x²eˣ/(eˣ − 1)² to the heat capacity, k[x/(eˣ − 1) − ln(1 − e⁻ˣ)] to the entropy, and hν/2 + kT ln(1 − e⁻ˣ) to the free energy. These are averaged over the mesh, and given per atom. The mean square frequency is 52.80 THz², which corresponds to a Debye temperature of (h/k)·√(5⟨ν²⟩/3) = 450 K.

| T (K) | Free energy (meV) | Energy (meV) | Entropy (k) | Cv (k) | Cv (J/(g K)) |
| --- | --- | --- | --- | --- | --- |
| 0 | 32.87 | 32.87 | 0.0000 | 0.0000 | 0.0000 |
| 30 | 32.36 | 33.74 | 0.5347 | 0.7934 | 0.0941 |
| 40 | 31.79 | 34.55 | 0.8003 | 1.0583 | 0.1255 |
| 50 | 30.98 | 35.56 | 1.0610 | 1.2796 | 0.1517 |
| 75 | 28.04 | 38.79 | 1.6633 | 1.6916 | 0.2005 |
| 100 | 23.87 | 42.75 | 2.1911 | 1.9751 | 0.2341 |
| 125 | 18.64 | 47.24 | 2.6550 | 2.1794 | 0.2584 |
| 150 | 12.47 | 52.11 | 3.0664 | 2.3308 | 0.2763 |
| 200 | −2.30 | 62.62 | 3.7673 | 2.5341 | 0.3004 |
| 250 | −19.82 | 73.83 | 4.3473 | 2.6598 | 0.3153 |
| 300 | −39.64 | 85.48 | 4.8400 | 2.7422 | 0.3251 |
| 350 | −61.44 | 97.43 | 5.2672 | 2.7988 | 0.3318 |
| 400 | −84.96 | 109.58 | 5.6437 | 2.8392 | 0.3366 |
| 450 | −110.01 | 121.88 | 5.9799 | 2.8689 | 0.3401 |
| 500 | −136.44 | 134.29 | 6.2834 | 2.8912 | 0.3427 |
| 600 | −192.94 | 159.35 | 6.8135 | 2.9219 | 0.3464 |
| 700 | −253.65 | 184.61 | 7.2654 | 2.9414 | 0.3487 |
| 800 | −317.99 | 210.02 | 7.6591 | 2.9544 | 0.3502 |
| 900 | −385.52 | 235.52 | 8.0076 | 2.9636 | 0.3513 |
| 1000 | −455.89 | 261.09 | 8.3203 | 2.9703 | 0.3521 |

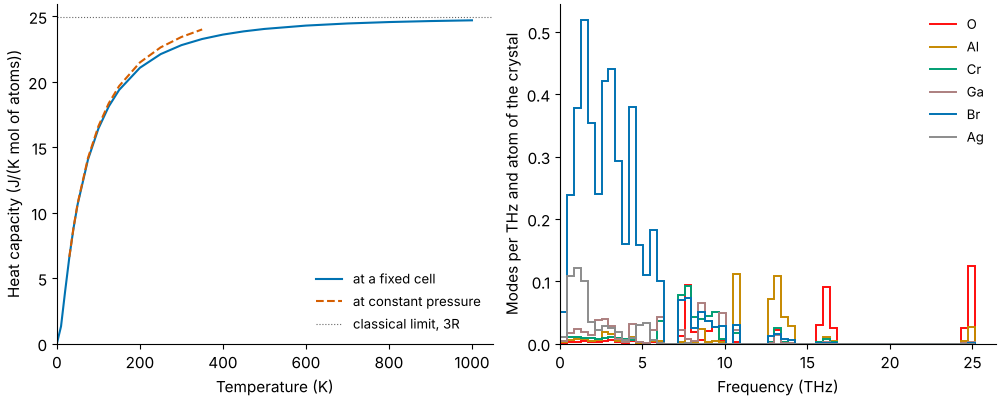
The lattice's heat capacity in ordering F2-15 (left), and the density of the phonons from which it comes, divided among the elements by their shares of each mode's kinetic energy (right). The curve at constant pressure ends before the strain from warming passes 1.7% in the mean or 3% in one direction.

#### Stiffness

The cell was strained by ±0.6% in each of the six Voigt directions, with shears as engineering strains, and its atoms were relaxed each time. x, y and z are the Cartesian axes in which the conventional cell's unit vectors are a = (0.487, 0.873, 0.000), b = (0.616, −0.788, 0.002), c = (−0.164, −0.089, −0.983). Stresses are in GPa, and positive in tension.

| Strain | xx | yy | zz | yz | xz | xy | Energy (meV/atom) | Largest shift (Å) |
| --- | --- | --- | --- | --- | --- | --- | --- | --- |
| +xx | 0.090 | 0.057 | 0.035 | 0.022 | 0.010 | 0.003 | 0.052 | 0.024 |
| −xx | −0.097 | −0.061 | −0.038 | −0.024 | −0.012 | −0.003 | 0.055 | 0.024 |
| +yy | 0.057 | 0.096 | 0.032 | −0.001 | 0.013 | 0.007 | 0.055 | 0.031 |
| −yy | −0.061 | −0.101 | −0.034 | 0.002 | −0.015 | −0.003 | 0.057 | 0.031 |
| +zz | 0.035 | 0.032 | 0.082 | 0.021 | 0.007 | 0.005 | 0.048 | 0.021 |
| −zz | −0.039 | −0.034 | −0.086 | −0.023 | −0.008 | −0.006 | 0.049 | 0.020 |
| +yz | 0.023 | −0.002 | 0.021 | 0.039 | 0.014 | 0.015 | 0.024 | 0.014 |
| −yz | −0.024 | 0.001 | −0.022 | −0.039 | −0.014 | −0.015 | 0.024 | 0.014 |
| +xz | 0.009 | 0.014 | 0.007 | 0.014 | 0.034 | 0.014 | 0.021 | 0.023 |
| −xz | −0.012 | −0.015 | −0.008 | −0.014 | −0.034 | −0.014 | 0.022 | 0.023 |
| +xy | 0.003 | 0.004 | 0.005 | 0.015 | 0.014 | 0.047 | 0.028 | 0.015 |
| −xy | −0.004 | −0.006 | −0.006 | −0.015 | −0.015 | −0.046 | 0.028 | 0.015 |

Each column of the stiffness is the difference between two such stresses over 0.012. So C₁₁ = (0.090 − (−0.097))/0.012 = 15.6 GPa. Making the matrix symmetric and giving it the relaxed structure's symmetry changes no entry by more than 0.1 GPa.

| C (GPa) | xx | yy | zz | yz | xz | xy |
| --- | --- | --- | --- | --- | --- | --- |
| xx | 15.6 | 9.8 | 6.1 | 3.9 | 1.8 | 0.5 |
| yy | 9.8 | 16.4 | 5.5 | −0.2 | 2.3 | 0.8 |
| zz | 6.1 | 5.5 | 14.1 | 3.6 | 1.3 | 0.9 |
| yz | 3.9 | −0.2 | 3.6 | 6.5 | 2.3 | 2.5 |
| xz | 1.8 | 2.3 | 1.3 | 2.3 | 5.6 | 2.4 |
| xy | 0.5 | 0.8 | 0.9 | 2.5 | 2.4 | 7.7 |

Its least eigenvalue is 2.0 GPa, so it resists every strain. Its inverse is the compliance S, and one over the sum of S's upper left nine entries is the static bulk modulus under even pressure, 8.1 GPa.

#### Grüneisen parameters

The force constants were calculated again in each of the twelve strained cells. A mode with eigenvector e and angular frequency ω then has γᵢ = −⟨e|∂D/∂εᵢ|e⟩/(2ω²) = −∂ln ω/∂εᵢ, where D is the dynamical matrix, and its volume parameter is the mean of γ along x, y and z. The optical modes at Γ are these. Modes within 0.005 THz share their mean. No separate long-range electric term is added to the phonons, so the splitting of longitudinal from transverse optical modes is missing at Γ and rough near it.

| Mode | THz | Mostly | γ xx | γ yy | γ zz | γ volume |
| --- | --- | --- | --- | --- | --- | --- |
| 4 | 0.56 | Br 49% | −0.21 | 0.03 | −0.33 | −0.17 |
| 5 | 0.78 | Br 68% | 1.28 | 1.81 | 1.29 | 1.46 |
| 6 | 0.88 | Ag 50% | 1.86 | 1.11 | 3.09 | 2.02 |
| 7 | 0.91 | Br 66% | 2.04 | 1.56 | 2.51 | 2.03 |
| 8 | 0.97 | Br 52% | 1.92 | 1.32 | 0.91 | 1.38 |
| 9 | 1.05 | Br 73% | 1.67 | 0.70 | 1.16 | 1.18 |
| 10 | 1.17 | Br 71% | 1.91 | 0.56 | 2.23 | 1.57 |
| 11 | 1.19 | Br 73% | 0.41 | 1.30 | 2.62 | 1.45 |
| 12 | 1.32 | Br 77% | 1.92 | 0.00 | 1.46 | 1.13 |
| 13 | 1.37 | Br 85% | 0.51 | 1.36 | 1.71 | 1.19 |
| 14 | 1.41 | Br 78% | 1.83 | 0.44 | 2.12 | 1.47 |
| 15 | 1.47 | Br 93% | 2.24 | 0.70 | 2.23 | 1.72 |
| 16 | 1.53 | Br 89% | 1.16 | 1.23 | 1.96 | 1.45 |
| 17 | 1.59 | Br 74% | 1.79 | 1.40 | 1.75 | 1.65 |
| 18 | 1.64 | Br 77% | 1.60 | 1.51 | 1.77 | 1.63 |
| 19 | 1.66 | Br 92% | 1.87 | 1.13 | 2.45 | 1.82 |
| 20 | 1.82 | Br 84% | 1.11 | 2.15 | 2.76 | 2.01 |
| 21 | 1.92 | Br 93% | 0.67 | 1.46 | 2.57 | 1.57 |
| 22 | 1.98 | Br 83% | 1.46 | 0.25 | 1.58 | 1.10 |
| 23 | 2.03 | Br 80% | 1.00 | 0.38 | 0.68 | 0.69 |
| 24 | 2.34 | Br 69% | 1.31 | 0.26 | 0.35 | 0.64 |
| 25 | 2.39 | Br 82% | 0.53 | 0.34 | 0.32 | 0.40 |
| 26 | 2.47 | Br 81% | 0.85 | 0.26 | 0.59 | 0.57 |
| 27 | 2.54 | Br 80% | 1.03 | 0.40 | 0.48 | 0.64 |
| 28 | 2.61 | Br 75% | 1.12 | 0.13 | 0.31 | 0.52 |
| 29 | 2.67 | Br 79% | 1.01 | 0.35 | 0.50 | 0.62 |
| 30 | 2.75 | Br 84% | 0.33 | 0.19 | 0.62 | 0.38 |
| 31 | 2.85 | Br 88% | 0.84 | 0.59 | 0.73 | 0.72 |
| 32 | 2.87 | Br 66% | 0.34 | −0.15 | 0.06 | 0.08 |
| 33 | 2.95 | Br 74% | 0.38 | 0.10 | 0.60 | 0.36 |
| 34 | 3.04 | Br 86% | 0.51 | 0.32 | 0.55 | 0.46 |
| 35 | 3.06 | Br 87% | 0.35 | 0.29 | 0.54 | 0.39 |
| 36 | 3.16 | Br 85% | 0.07 | 0.55 | 0.13 | 0.25 |
| 37 | 3.19 | Br 84% | 0.20 | 0.51 | 0.27 | 0.33 |
| 38 | 3.30 | Br 86% | 0.17 | 0.34 | 0.22 | 0.24 |
| 39 | 3.41 | Br 90% | 0.50 | 0.53 | 0.53 | 0.52 |
| 40 | 3.49 | Br 87% | 0.30 | 0.72 | 0.34 | 0.45 |
| 41 | 3.66 | Br 93% | 0.46 | 0.78 | 0.26 | 0.50 |
| 42 | 3.86 | Br 90% | 0.56 | 0.87 | 0.15 | 0.53 |
| 43 | 3.93 | Br 91% | 0.37 | 0.38 | 0.17 | 0.31 |
| 44 | 4.25 | Br 88% | 0.46 | 0.40 | 0.25 | 0.37 |
| 45 | 4.32 | Br 78% | 0.15 | 0.25 | 0.10 | 0.17 |
| 46 | 4.37 | Br 86% | 0.44 | 0.39 | 0.31 | 0.38 |
| 47 | 4.48 | Br 89% | 0.52 | 0.50 | 0.27 | 0.43 |
| 48 | 4.63 | Br 90% | 0.31 | 0.32 | 0.09 | 0.24 |
| 49 | 4.83 | Br 66% | 0.61 | 0.87 | 0.22 | 0.57 |
| 50 | 5.02 | Br 85% | 0.57 | 0.66 | 0.23 | 0.49 |
| 51 | 5.20 | Br 75% | 0.59 | 0.78 | 0.17 | 0.51 |
| 52 | 5.47 | Br 90% | 0.55 | 0.61 | 0.28 | 0.48 |
| 53 | 5.73 | Br 78% | 0.27 | 0.15 | 0.09 | 0.17 |
| 54 | 5.78 | Br 85% | 0.17 | 0.32 | 0.18 | 0.22 |
| 55 | 6.15 | Br 57% | 0.01 | 0.33 | 0.30 | 0.21 |
| 56 | 6.27 | Br 51% | 0.20 | −0.12 | 0.13 | 0.07 |
| 57 | 7.35 | Cr 45% | 0.22 | 0.16 | 0.18 | 0.19 |
| 58 | 7.39 | Br 41% | 0.16 | 0.06 | 0.21 | 0.14 |
| 59 | 7.67 | Cr 36% | 0.12 | 0.22 | 0.22 | 0.19 |
| 60 | 7.70 | O 36% | 0.14 | 0.17 | 0.22 | 0.18 |
| 61 | 7.83 | Cr 37% | 0.06 | 0.00 | 0.14 | 0.07 |
| 62 | 8.04 | Cr 45% | 0.05 | −0.01 | 0.16 | 0.06 |
| 63 | 8.42 | Ga 32% | 0.06 | 0.04 | −0.06 | 0.01 |
| 64 | 8.64 | Ga 41% | 0.17 | 0.11 | −0.03 | 0.08 |
| 65 | 8.95 | Ga 38% | 0.16 | 0.23 | 0.06 | 0.15 |
| 66 | 9.13 | Cr 43% | 0.14 | 0.18 | 0.12 | 0.14 |
| 67 | 9.28 | Cr 40% | 0.15 | 0.17 | 0.12 | 0.15 |
| 68 | 9.74 | Ga 56% | 0.04 | 0.10 | 0.12 | 0.09 |
| 69 | 10.49 | Al 61% | −0.07 | 0.06 | −0.21 | −0.07 |
| 70 | 10.74 | Al 64% | 0.10 | −0.10 | −0.29 | −0.09 |
| 71 | 12.65 | Al 81% | 0.08 | 0.14 | −0.01 | 0.07 |
| 72 | 13.07 | Al 61% | 0.13 | 0.06 | 0.21 | 0.13 |
| 73 | 13.30 | Al 55% | 0.10 | 0.12 | 0.06 | 0.09 |
| 74 | 13.71 | Al 75% | −0.05 | 0.08 | −0.03 | 0.00 |
| 75 | 15.91 | O 82% | 0.07 | 0.12 | −0.31 | −0.04 |
| 76 | 16.64 | O 77% | 0.12 | 0.13 | −0.25 | 0.00 |
| 77 | 24.69 | O 82% | 0.11 | 0.10 | 0.17 | 0.13 |
| 78 | 24.85 | O 80% | 0.12 | 0.10 | 0.12 | 0.11 |

Over the whole mesh, with the branches numbered by frequency at each wave vector:

| Branch | Range (THz) | Mean γ | Its standard deviation | Heat capacity at 300 K (k) | Mostly |
| --- | --- | --- | --- | --- | --- |
| 1 | 0.08 to 0.50 | 0.97 | 1.51 | 0.993 | Br 69% |
| 2 | 0.12 to 0.64 | 1.44 | 1.08 | 0.999 | Br 66% |
| 3 | 0.16 to 0.69 | 1.65 | 1.00 | 0.999 | Br 61% |
| 4 | 0.52 to 0.81 | 1.42 | 0.79 | 0.999 | Br 54% |
| 5 | 0.63 to 0.90 | 1.90 | 0.59 | 0.999 | Br 66% |
| 6 | 0.75 to 0.95 | 1.85 | 0.53 | 0.998 | Br 65% |
| 7 | 0.87 to 1.04 | 2.04 | 0.47 | 0.998 | Br 68% |
| 8 | 0.93 to 1.14 | 1.44 | 0.39 | 0.998 | Br 62% |
| 9 | 1.02 to 1.19 | 1.57 | 0.37 | 0.997 | Br 69% |
| 10 | 1.07 to 1.23 | 1.71 | 0.27 | 0.997 | Br 77% |
| 11 | 1.19 to 1.28 | 1.66 | 0.29 | 0.997 | Br 76% |
| 12 | 1.24 to 1.36 | 1.55 | 0.41 | 0.996 | Br 75% |
| 13 | 1.32 to 1.45 | 1.15 | 0.31 | 0.996 | Br 76% |
| 14 | 1.36 to 1.53 | 1.20 | 0.30 | 0.996 | Br 80% |
| 15 | 1.43 to 1.55 | 1.24 | 0.21 | 0.995 | Br 81% |
| 16 | 1.46 to 1.60 | 1.32 | 0.23 | 0.995 | Br 80% |
| 17 | 1.54 to 1.65 | 1.55 | 0.16 | 0.995 | Br 78% |
| 18 | 1.62 to 1.70 | 1.69 | 0.15 | 0.994 | Br 79% |
| 19 | 1.64 to 1.74 | 1.82 | 0.19 | 0.994 | Br 81% |
| 20 | 1.70 to 1.86 | 1.80 | 0.21 | 0.993 | Br 83% |
| 21 | 1.80 to 1.94 | 1.62 | 0.27 | 0.993 | Br 89% |
| 22 | 1.92 to 2.03 | 1.21 | 0.14 | 0.992 | Br 87% |
| 23 | 1.99 to 2.22 | 1.13 | 0.13 | 0.991 | Br 82% |
| 24 | 2.24 to 2.37 | 0.58 | 0.10 | 0.989 | Br 71% |
| 25 | 2.33 to 2.46 | 0.41 | 0.10 | 0.988 | Br 74% |
| 26 | 2.43 to 2.52 | 0.47 | 0.08 | 0.987 | Br 81% |
| 27 | 2.51 to 2.65 | 0.49 | 0.13 | 0.986 | Br 81% |
| 28 | 2.61 to 2.70 | 0.48 | 0.09 | 0.985 | Br 80% |
| 29 | 2.64 to 2.76 | 0.47 | 0.08 | 0.985 | Br 81% |
| 30 | 2.71 to 2.82 | 0.43 | 0.09 | 0.984 | Br 81% |
| 31 | 2.81 to 2.86 | 0.58 | 0.07 | 0.983 | Br 82% |
| 32 | 2.86 to 2.98 | 0.40 | 0.11 | 0.982 | Br 81% |
| 33 | 2.93 to 3.01 | 0.46 | 0.09 | 0.981 | Br 79% |
| 34 | 3.00 to 3.09 | 0.35 | 0.08 | 0.980 | Br 81% |
| 35 | 3.06 to 3.15 | 0.43 | 0.10 | 0.980 | Br 85% |
| 36 | 3.14 to 3.21 | 0.28 | 0.09 | 0.979 | Br 86% |
| 37 | 3.20 to 3.25 | 0.39 | 0.07 | 0.978 | Br 86% |
| 38 | 3.29 to 3.38 | 0.39 | 0.05 | 0.976 | Br 86% |
| 39 | 3.40 to 3.50 | 0.48 | 0.06 | 0.975 | Br 86% |
| 40 | 3.49 to 3.54 | 0.49 | 0.04 | 0.974 | Br 87% |
| 41 | 3.65 to 3.73 | 0.59 | 0.07 | 0.972 | Br 92% |
| 42 | 3.76 to 3.86 | 0.56 | 0.07 | 0.970 | Br 88% |
| 43 | 3.84 to 3.94 | 0.32 | 0.06 | 0.968 | Br 90% |
| 44 | 4.18 to 4.29 | 0.39 | 0.03 | 0.963 | Br 90% |
| 45 | 4.26 to 4.36 | 0.35 | 0.06 | 0.961 | Br 87% |
| 46 | 4.37 to 4.45 | 0.24 | 0.05 | 0.959 | Br 82% |
| 47 | 4.44 to 4.51 | 0.32 | 0.08 | 0.958 | Br 84% |
| 48 | 4.54 to 4.63 | 0.19 | 0.04 | 0.956 | Br 88% |
| 49 | 4.82 to 4.87 | 0.55 | 0.02 | 0.951 | Br 70% |
| 50 | 4.99 to 5.03 | 0.43 | 0.03 | 0.948 | Br 92% |
| 51 | 5.12 to 5.19 | 0.51 | 0.01 | 0.945 | Br 67% |
| 52 | 5.38 to 5.48 | 0.47 | 0.02 | 0.939 | Br 87% |
| 53 | 5.67 to 5.73 | 0.16 | 0.01 | 0.933 | Br 80% |
| 54 | 5.73 to 5.78 | 0.20 | 0.01 | 0.932 | Br 84% |
| 55 | 6.11 to 6.16 | 0.19 | 0.02 | 0.923 | Br 57% |
| 56 | 6.25 to 6.27 | 0.06 | 0.01 | 0.920 | Br 52% |
| 57 | 7.34 to 7.45 | 0.17 | 0.02 | 0.891 | Cr 45% |
| 58 | 7.40 to 7.49 | 0.14 | 0.02 | 0.890 | Cr 40% |
| 59 | 7.67 to 7.71 | 0.20 | 0.01 | 0.883 | Cr 37% |
| 60 | 7.69 to 7.78 | 0.16 | 0.01 | 0.881 | O 43% |
| 61 | 7.84 to 7.98 | 0.10 | 0.01 | 0.877 | Cr 36% |
| 62 | 8.00 to 8.14 | 0.08 | 0.01 | 0.873 | Cr 45% |
| 63 | 8.42 to 8.52 | 0.01 | 0.01 | 0.860 | Ga 32% |
| 64 | 8.54 to 8.65 | 0.06 | 0.01 | 0.857 | Ga 38% |
| 65 | 8.90 to 9.05 | 0.16 | 0.01 | 0.844 | Ga 34% |
| 66 | 9.13 to 9.31 | 0.18 | 0.01 | 0.837 | Cr 44% |
| 67 | 9.28 to 9.59 | 0.15 | 0.01 | 0.830 | Cr 35% |
| 68 | 9.72 to 9.94 | 0.09 | 0.01 | 0.818 | Ga 53% |
| 69 | 10.49 to 10.55 | −0.06 | 0.01 | 0.794 | Al 60% |
| 70 | 10.72 to 10.83 | −0.08 | 0.01 | 0.785 | Al 62% |
| 71 | 12.65 to 13.00 | 0.07 | 0.01 | 0.712 | Al 78% |
| 72 | 13.07 to 13.17 | 0.11 | 0.02 | 0.702 | Al 60% |
| 73 | 13.28 to 13.35 | 0.09 | 0.00 | 0.695 | Al 57% |
| 74 | 13.71 to 13.95 | 0.02 | 0.02 | 0.676 | Al 76% |
| 75 | 15.85 to 16.34 | −0.02 | 0.01 | 0.595 | O 81% |
| 76 | 16.14 to 16.71 | −0.01 | 0.01 | 0.583 | O 79% |
| 77 | 24.69 to 24.88 | 0.13 | 0.00 | 0.310 | O 81% |
| 78 | 24.85 to 25.16 | 0.12 | 0.00 | 0.305 | O 80% |

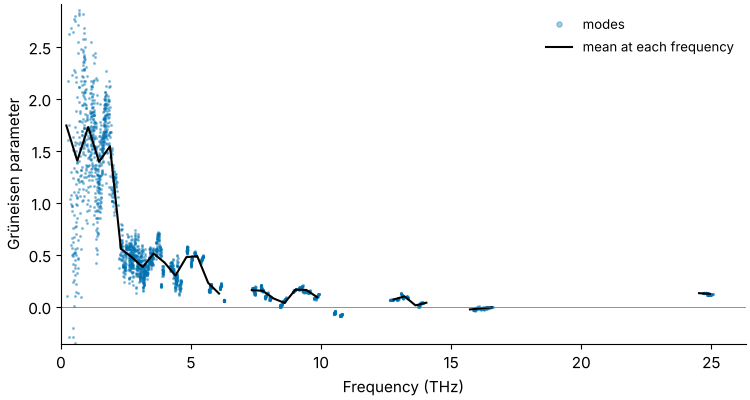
The volume Grüneisen parameters of 2,500 modes of ordering F2-15 picked at random from the mesh, of which 23 lie outside the plot. A positive one softens as the crystal swells. Modes with a negative one hold 4.5% of the heat capacity at 300 K.

#### Expansion to first order

Warming at a fixed cell builds up a thermal pressure, positive in compression, whose slope with temperature is Σ c·γᵢ/V over the modes, where c is a mode's heat capacity. Letting the cell yield turns that into α = S·Σ c·γ/V. At 300 K, Cv = 2.7422 k per atom and V = 28.631 Å³ per atom, so Cv/V = 1.3223 MPa/K.

| Direction | γ, weighted by heat capacity | Thermal pressure's slope (MPa/K) | α (10⁻⁶/K) |
| --- | --- | --- | --- |
| xx | 0.743 | 0.982 | 70.13 |
| yy | 0.585 | 0.774 | −20.24 |
| zz | 0.732 | 0.967 | 68.11 |
| yz | −0.015 | −0.020 | −89.47 |
| xz | 0.013 | 0.017 | 6.55 |
| xy | −0.035 | −0.047 | 9.97 |

The first three add up to a volume coefficient of 118.0×10⁻⁶/K, and the shears are engineering strains. The tensor's principal values are −39.2, 70.4, 86.9×10⁻⁶/K. Zero-point motion alone swells the static cell by 0.52% in volume. The heat capacity at constant pressure adds T·V·α·C·α, which is 0.0750 k per atom at 300 K.

| T (K) | γ = αBV/Cv | α along a (10⁻⁶/K) | along b | along c | α volume | Volume over the static one (%) | Cp (J/(K mol of atoms)) |
| --- | --- | --- | --- | --- | --- | --- | --- |
| 30 | 1.481 | −3.42 | 4.54 | 39.68 | 69.59 | 0.617 | 6.620 |
| 40 | 1.328 | −2.85 | 4.52 | 47.14 | 83.24 | 0.694 | 8.843 |
| 50 | 1.216 | −1.84 | 4.73 | 51.56 | 92.12 | 0.782 | 10.706 |
| 75 | 1.040 | 0.57 | 5.56 | 56.82 | 104.19 | 1.030 | 14.190 |
| 100 | 0.940 | 2.21 | 6.33 | 58.92 | 109.87 | 1.298 | 16.606 |
| 125 | 0.875 | 3.27 | 6.97 | 59.88 | 112.93 | 1.577 | 18.362 |
| 150 | 0.831 | 3.98 | 7.50 | 60.36 | 114.73 | 1.862 | 19.677 |
| 200 | 0.777 | 4.81 | 8.31 | 60.72 | 116.61 | 2.441 | 21.478 |
| 250 | 0.746 | 5.23 | 8.89 | 60.82 | 117.51 | 3.026 | 22.631 |
| 300 | 0.727 | 5.47 | 9.30 | 60.85 | 118.01 | 3.615 | 23.423 |
| 350 | 0.714 | 5.61 | 9.60 | 60.86 | 118.31 | 4.206 | 24.001 |

Under 30 K the mesh is too coarse for the few modes that count. By 400 K the strain from warming has passed 1.7% in the mean or 3% in one direction, and a theory of first order gives no value.

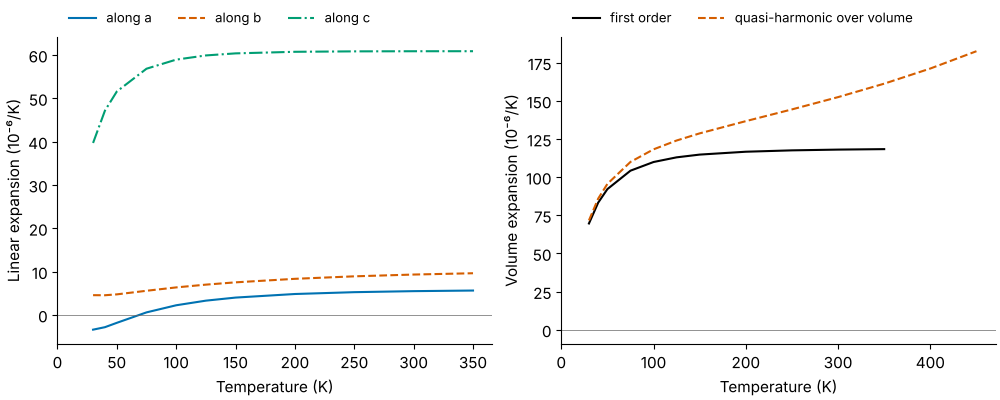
The coefficients of thermal expansion of ordering F2-15, along the conventional cell's axes to first order (left) and of its volume (right). The first-order curves end before the strain from warming passes 1.7% in the mean or 3% in one direction. The quasi-harmonic curve ends where its least free energy leaves the volumes in the fit, or at 1,000 K.

#### The quasi-harmonic approximation over volume

At each of these volumes the cell's shape and the atoms were relaxed in the static potential, and the phonons were calculated again. Energies are in meV per atom, the static one being measured from the static minimum.

| Change (%) | Volume (Å³/atom) | Static energy | Static pressure (GPa) | Lowest mode (THz) | Mean (THz) | Phonons' free energy at 0 K | 300 K | 600 K | 900 K | In the fit |
| --- | --- | --- | --- | --- | --- | --- | --- | --- | --- | --- |
| −3.5 | 27.629 | 1.02 | 0.347 | 0.09 | 5.347 | 33.17 | −37.74 | −189.17 | −379.88 | yes |
| −2.0 | 28.058 | 0.31 | 0.182 | 0.08 | 5.325 | 33.03 | −38.56 | −190.79 | −382.30 | yes |
| −1.0 | 28.345 | 0.08 | 0.086 | 0.09 | 5.312 | 32.95 | −39.10 | −191.86 | −383.90 | yes |
| 0.0 | 28.631 | 0.00 | 0.000 | 0.08 | 5.299 | 32.87 | −39.64 | −192.94 | −385.52 | yes |
| 1.0 | 28.917 | 0.07 | −0.078 | 0.09 | 5.287 | 32.80 | −40.15 | −193.95 | −387.04 | yes |
| 2.0 | 29.204 | 0.27 | −0.149 | 0.08 | 5.276 | 32.73 | −40.65 | −194.93 | −388.50 | yes |
| 3.5 | 29.633 | 0.80 | −0.241 | 0.08 | 5.259 | 32.63 | −41.41 | −196.43 | −390.74 | yes |
| 5.0 | 30.063 | 1.56 | −0.320 | 0.06 | 5.244 | 32.53 | −42.18 | −197.96 | −393.02 | yes |
| 7.0 | 30.635 | 2.86 | −0.408 | 0.06 | 5.226 | 32.42 | −43.13 | −199.83 | −395.82 | yes |
| 9.5 | 31.351 | 4.89 | −0.496 | 0.04i | 5.206 | 32.29 | −44.30 | −202.14 | −399.27 | no |

Modes that are imaginary or under 0.1 THz are left out of the sums, and take their entropy with them. So the fit uses the longest run of volumes round the static one in which a real lowest mode keeps a third of its frequency, the share that is left out changes by under 0.05%, the cell relaxed, and the results lie on smooth curves.

The static energy is fitted by a third-order Birch–Murnaghan curve, which gives the calculated pressures within 0.01 GPa, and the phonons' free energy by a parabola, which misses it at 300 K by at most 0.017 meV per atom. Their sum F is least at the equilibrium volume. There B = V·∂²F/∂V², α = (∂s/∂V)/B with s the entropy, and Cp = Cv + T·V·B·α².

| T (K) | Volume (Å³/atom) | B (GPa) | α volume (10⁻⁶/K) | The same to first order | Cp (J/(K mol of atoms)) |
| --- | --- | --- | --- | --- | --- |
| 0 | 28.7827 | 8.1 | 0.0 | 0.0 | 0.000 |
| 50 | 28.8608 | 7.8 | 95.5 | 92.1 | 10.740 |
| 75 | 28.9360 | 7.6 | 109.9 | 104.2 | 14.219 |
| 100 | 29.0187 | 7.5 | 118.2 | 109.9 | 16.633 |
| 125 | 29.1066 | 7.3 | 124.0 | 112.9 | 18.390 |
| 150 | 29.1990 | 7.1 | 128.6 | 114.7 | 19.709 |
| 200 | 29.3930 | 6.7 | 136.7 | 116.6 | 21.528 |
| 250 | 29.6004 | 6.3 | 144.3 | 117.5 | 22.712 |
| 300 | 29.8206 | 5.9 | 152.4 | 118.0 | 23.549 |
| 350 | 30.0551 | 5.5 | 161.2 | 118.3 | 24.188 |
| 400 | 30.3061 | 5.1 | 171.1 | none | 24.709 |
| 450 | 30.5752 | 4.8 | 182.5 | none | 25.164 |

By 500 K the least free energy has left the volumes in the fit, and no value is given.

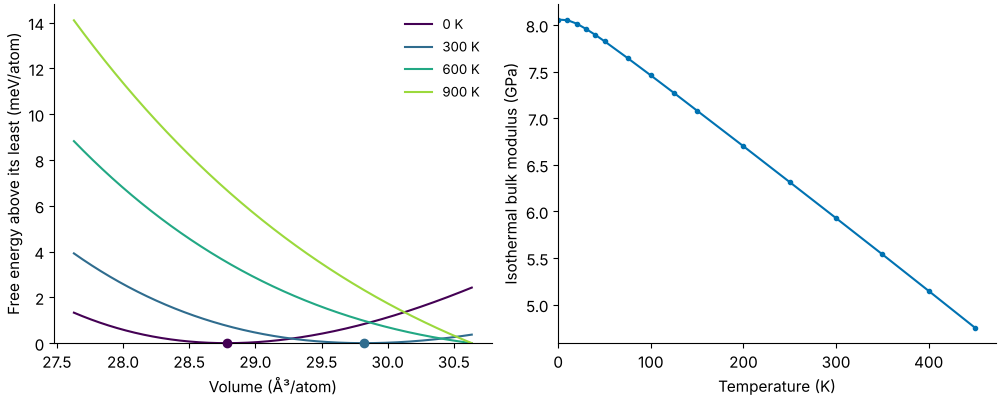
The fitted quasi-harmonic free energy of ordering F2-15 against volume, each curve measured from its own lowest value, with a dot on each minimum that lies inside the range (left). The bulk modulus is the curvature at the minimum (right).

#### Error bars

The first-order calculation was repeated with a supercell of 572 atoms, a mesh of 8×8×4 and strains of ±1.0%. Its lowest mode is 0.12 THz. At 300 K the two runs give the following.

| Run | α along a (10⁻⁶/K) | along b | along c | α volume | γ = αBV/Cv | Static B (GPa) | Cp (J/(K mol of atoms)) | Entropy (J/(K mol of atoms)) |
| --- | --- | --- | --- | --- | --- | --- | --- | --- |
| Main | 5.47 | 9.30 | 60.85 | 118.01 | 0.73 | 8.14 | 23.42 | 40.24 |
| Repeated | 4.52 | 9.96 | 59.75 | 116.65 | 0.72 | 8.19 | 23.42 | 40.26 |

The fit over volume was repeated without an outer volume.

| Fit | B (GPa) | α volume (10⁻⁶/K) |
| --- | --- | --- |
| All volumes | 5.93 | 152.40 |
| Without the smallest | 5.93 | 152.48 |
| Without the largest | 5.84 | 155.17 |

| Value | Source | Arithmetic | Change |
| --- | --- | --- | --- |
| Volume expansion, first order (10⁻⁶/K) | supercell, mesh and strain | 116.65 − 118.01 | −1.36 |
| Volume expansion, first order (10⁻⁶/K) | the two theories | 152.40 − 118.01 | 34.39 |
| Volume expansion, quasi-harmonic over volume (10⁻⁶/K) | the two theories | 118.01 − 152.40 | −34.39 |
| Volume expansion, quasi-harmonic over volume (10⁻⁶/K) | the fit's range | 155.17 − 152.40 | 2.77 |
| Grüneisen parameter, αBV/Cv | supercell, mesh and strain | 0.72 − 0.73 | −0.01 |
| Grüneisen parameter, αBV/Cv | the two theories | 34.39 × 0.0062, which is BV/Cv in 10⁶ K | 0.21 |
| Cp (J/(K mol of atoms)) | supercell, mesh and strain | 23.42 − 23.42 | 0.00 |
| Cp (J/(K mol of atoms)) | the expansion's bar | 2 × 34.42/196.50 × 0.62, which is Cp − Cv; 196.50 is the sum of the principal expansions without their signs | 0.22 |
| Vibrational entropy (J/(K mol of atoms)) | supercell, mesh and strain | 40.26 − 40.24 | 0.02 |
| Static bulk modulus (GPa) | supercell, mesh and strain | 8.19 − 8.14 | 0.05 |
| Bulk modulus, quasi-harmonic over volume (GPa) | the fit's range | 5.84 − 5.93 | −0.09 |

A value's bar is the root of the sum of the squares of its changes, and at least one in the last place that is printed.

### Ordering F2-3

The ordering (P1, 52 atoms) was taken from DFT and relaxed again in the learned potential, since phonons need a structure at rest in the forces that are used. Its volume went from 28.684 to 28.646 Å³ per atom, a change of −0.1%, and the furthest that an atom moved within the cell was 0.058 Å. The conventional cell is then a = 8.961, b = 13.456 and c = 13.725 Å, with α = 113.0°, β = 96.8° and γ = 96.4°.

The force constants come from moving each of the 52 atoms of the primitive cell by ±0.02 Å along three axes, in a supercell of 1560 atoms whose shortest repeat is 36.8 Å. On a mesh of 8×6×6 wave vectors, which avoids Γ, the frequencies reach 26.39 THz and average 5.30 THz. As interpolated, the lowest is imaginary, at 0.09i THz, and the 0.01% of the modes that are imaginary or under 0.1 THz are left out of every sum.

The softest interpolated modes were calculated again in supercells that hold their wave vectors, which are given in the conventional cell's reciprocal axes.

| q | Atoms in the supercell | Lowest mode as interpolated (THz) | Calculated directly (THz) |
| --- | --- | --- | --- |
| (−1/11, −1/11, −1/11) | 572 | 0.09i | 0.12 |
| (1/8, 1/8, 0) | 416 | 0.13i | 0.13 |

The mesh's modes are spread as follows, per atom of the crystal. Each mode is divided among the elements by their shares of its kinetic energy.

| Frequency (THz) | All | O | Al | Cr | Ga | Br | Ag |
| --- | --- | --- | --- | --- | --- | --- | --- |
| 0.00 to 0.88 | 0.2154 | 0.0019 | 0.0038 | 0.0064 | 0.0102 | 0.1373 | 0.0558 |
| 0.88 to 1.76 | 0.5374 | 0.0032 | 0.0065 | 0.0085 | 0.0189 | 0.4059 | 0.0943 |
| 1.76 to 2.64 | 0.3009 | 0.0027 | 0.0056 | 0.0071 | 0.0231 | 0.2435 | 0.0188 |
| 2.64 to 3.52 | 0.4650 | 0.0043 | 0.0141 | 0.0091 | 0.0248 | 0.3874 | 0.0252 |
| 3.52 to 4.40 | 0.2316 | 0.0015 | 0.0029 | 0.0062 | 0.0110 | 0.2041 | 0.0059 |
| 4.40 to 5.28 | 0.2110 | 0.0016 | 0.0046 | 0.0028 | 0.0061 | 0.1706 | 0.0253 |
| 5.28 to 6.16 | 0.1668 | 0.0011 | 0.0019 | 0.0117 | 0.0228 | 0.1242 | 0.0050 |
| 6.16 to 7.04 | 0.0255 | 0.0011 | 0.0002 | 0.0036 | 0.0087 | 0.0119 | 0.0000 |
| 7.04 to 7.92 | 0.1886 | 0.0375 | 0.0065 | 0.0700 | 0.0147 | 0.0597 | 0.0001 |
| 7.92 to 8.80 | 0.1191 | 0.0165 | 0.0123 | 0.0363 | 0.0202 | 0.0337 | 0.0001 |
| 8.80 to 9.68 | 0.0963 | 0.0186 | 0.0020 | 0.0383 | 0.0172 | 0.0201 | 0.0001 |
| 9.68 to 10.56 | 0.0768 | 0.0042 | 0.0015 | 0.0100 | 0.0413 | 0.0198 | 0.0000 |
| 10.56 to 11.44 | 0.0577 | 0.0012 | 0.0386 | 0.0036 | 0.0050 | 0.0093 | 0.0000 |
| 11.44 to 12.32 | 0.0192 | 0.0008 | 0.0141 | 0.0016 | 0.0000 | 0.0027 | 0.0000 |
| 12.32 to 13.19 | 0.0577 | 0.0013 | 0.0460 | 0.0012 | 0.0006 | 0.0086 | 0.0000 |
| 13.19 to 14.07 | 0.0577 | 0.0059 | 0.0376 | 0.0057 | 0.0027 | 0.0059 | 0.0000 |
| 14.07 to 14.95 | 0.0192 | 0.0086 | 0.0064 | 0.0037 | 0.0000 | 0.0006 | 0.0000 |
| 15.83 to 16.71 | 0.0577 | 0.0470 | 0.0043 | 0.0047 | 0.0014 | 0.0002 | 0.0000 |
| 16.71 to 17.59 | 0.0192 | 0.0080 | 0.0108 | 0.0001 | 0.0000 | 0.0003 | 0.0000 |
| 21.99 to 22.87 | 0.0192 | 0.0177 | 0.0000 | 0.0001 | 0.0014 | 0.0000 | 0.0000 |
| 24.63 to 25.51 | 0.0385 | 0.0307 | 0.0070 | 0.0001 | 0.0006 | 0.0000 | 0.0000 |
| 25.51 to 26.39 | 0.0192 | 0.0152 | 0.0040 | 0.0000 | 0.0000 | 0.0000 | 0.0000 |

#### Heat capacity and entropy

With x = hν/kT, a mode adds k·x²eˣ/(eˣ − 1)² to the heat capacity, k[x/(eˣ − 1) − ln(1 − e⁻ˣ)] to the entropy, and hν/2 + kT ln(1 − e⁻ˣ) to the free energy. These are averaged over the mesh, and given per atom. The mean square frequency is 52.80 THz², which corresponds to a Debye temperature of (h/k)·√(5⟨ν²⟩/3) = 450 K.

| T (K) | Free energy (meV) | Energy (meV) | Entropy (k) | Cv (k) | Cv (J/(g K)) |
| --- | --- | --- | --- | --- | --- |
| 0 | 32.86 | 32.86 | 0.0000 | 0.0000 | 0.0000 |
| 30 | 32.35 | 33.73 | 0.5344 | 0.7938 | 0.0941 |
| 40 | 31.78 | 34.54 | 0.8002 | 1.0588 | 0.1255 |
| 50 | 30.98 | 35.55 | 1.0610 | 1.2802 | 0.1518 |
| 75 | 28.03 | 38.78 | 1.6636 | 1.6924 | 0.2006 |
| 100 | 23.86 | 42.75 | 2.1916 | 1.9758 | 0.2342 |
| 125 | 18.63 | 47.24 | 2.6556 | 2.1799 | 0.2584 |
| 150 | 12.46 | 52.10 | 3.0671 | 2.3311 | 0.2763 |
| 200 | −2.32 | 62.62 | 3.7681 | 2.5343 | 0.3004 |
| 250 | −19.84 | 73.83 | 4.3481 | 2.6598 | 0.3153 |
| 300 | −39.66 | 85.48 | 4.8408 | 2.7422 | 0.3251 |
| 350 | −61.46 | 97.43 | 5.2681 | 2.7989 | 0.3318 |
| 400 | −84.99 | 109.58 | 5.6446 | 2.8392 | 0.3366 |
| 450 | −110.05 | 121.88 | 5.9808 | 2.8689 | 0.3401 |
| 500 | −136.48 | 134.29 | 6.2843 | 2.8912 | 0.3427 |
| 600 | −192.98 | 159.35 | 6.8143 | 2.9219 | 0.3464 |
| 700 | −253.70 | 184.61 | 7.2663 | 2.9414 | 0.3487 |
| 800 | −318.05 | 210.02 | 7.6600 | 2.9544 | 0.3502 |
| 900 | −385.59 | 235.52 | 8.0085 | 2.9636 | 0.3513 |
| 1000 | −455.97 | 261.09 | 8.3211 | 2.9703 | 0.3521 |

#### Stiffness

The cell was strained by ±0.6% in each of the six Voigt directions, with shears as engineering strains, and its atoms were relaxed each time. x, y and z are the Cartesian axes in which the conventional cell's unit vectors are a = (1.000, 0.002, −0.002), b = (−0.114, 0.993, −0.002), c = (−0.116, −0.405, 0.907). Stresses are in GPa, and positive in tension.

| Strain | xx | yy | zz | yz | xz | xy | Energy (meV/atom) | Largest shift (Å) |
| --- | --- | --- | --- | --- | --- | --- | --- | --- |
| +xx | 0.089 | 0.056 | 0.034 | 0.022 | 0.010 | 0.002 | 0.052 | 0.025 |
| −xx | −0.095 | −0.061 | −0.038 | −0.024 | −0.012 | −0.003 | 0.053 | 0.024 |
| +yy | 0.057 | 0.095 | 0.032 | −0.001 | 0.013 | 0.007 | 0.055 | 0.032 |
| −yy | −0.060 | −0.101 | −0.034 | 0.002 | −0.015 | −0.004 | 0.057 | 0.032 |
| +zz | 0.035 | 0.031 | 0.082 | 0.021 | 0.007 | 0.005 | 0.048 | 0.021 |
| −zz | −0.037 | −0.034 | −0.086 | −0.022 | −0.008 | −0.006 | 0.049 | 0.020 |
| +yz | 0.023 | −0.002 | 0.021 | 0.039 | 0.014 | 0.015 | 0.024 | 0.014 |
| −yz | −0.023 | 0.000 | −0.022 | −0.039 | −0.014 | −0.015 | 0.024 | 0.014 |
| +xz | 0.010 | 0.013 | 0.007 | 0.014 | 0.033 | 0.014 | 0.021 | 0.023 |
| −xz | −0.012 | −0.015 | −0.008 | −0.014 | −0.034 | −0.014 | 0.021 | 0.023 |
| +xy | 0.002 | 0.004 | 0.005 | 0.015 | 0.014 | 0.047 | 0.028 | 0.015 |
| −xy | −0.003 | −0.007 | −0.006 | −0.015 | −0.015 | −0.046 | 0.028 | 0.016 |

Each column of the stiffness is the difference between two such stresses over 0.012. So C₁₁ = (0.089 − (−0.095))/0.012 = 15.3 GPa. Making the matrix symmetric and giving it the relaxed structure's symmetry changes no entry by more than 0.1 GPa.

| C (GPa) | xx | yy | zz | yz | xz | xy |
| --- | --- | --- | --- | --- | --- | --- |
| xx | 15.3 | 9.8 | 6.0 | 3.9 | 1.8 | 0.4 |
| yy | 9.8 | 16.4 | 5.4 | −0.2 | 2.3 | 0.9 |
| zz | 6.0 | 5.4 | 14.1 | 3.6 | 1.3 | 0.9 |
| yz | 3.9 | −0.2 | 3.6 | 6.5 | 2.4 | 2.5 |
| xz | 1.8 | 2.3 | 1.3 | 2.4 | 5.6 | 2.4 |
| xy | 0.4 | 0.9 | 0.9 | 2.5 | 2.4 | 7.8 |

Its least eigenvalue is 1.9 GPa, so it resists every strain. Its inverse is the compliance S, and one over the sum of S's upper left nine entries is the static bulk modulus under even pressure, 8.1 GPa.

#### Grüneisen parameters

The force constants were calculated again in each of the twelve strained cells. A mode with eigenvector e and angular frequency ω then has γᵢ = −⟨e|∂D/∂εᵢ|e⟩/(2ω²) = −∂ln ω/∂εᵢ, where D is the dynamical matrix, and its volume parameter is the mean of γ along x, y and z. The optical modes at Γ are these. Modes within 0.005 THz share their mean. No separate long-range electric term is added to the phonons, so the splitting of longitudinal from transverse optical modes is missing at Γ and rough near it.

| Mode | THz | Mostly | γ xx | γ yy | γ zz | γ volume |
| --- | --- | --- | --- | --- | --- | --- |
| 4 | 0.47 | Br 64% | 0.83 | 1.79 | 1.49 | 1.37 |
| 5 | 0.53 | Br 75% | 3.41 | −1.02 | 1.79 | 1.40 |
| 6 | 0.57 | Br 50% | 0.23 | 0.47 | −0.23 | 0.16 |
| 7 | 0.68 | Br 78% | −1.20 | 0.96 | −0.08 | −0.11 |
| 8 | 0.77 | Br 82% | 2.72 | 2.52 | 2.65 | 2.63 |
| 9 | 0.79 | Br 50% | 1.57 | 2.18 | 1.17 | 1.64 |
| 10 | 0.79 | Br 58% | 1.57 | 2.18 | 1.17 | 1.64 |
| 11 | 0.82 | Br 48% | 0.67 | 1.15 | 1.68 | 1.17 |
| 12 | 0.87 | Ag 50% | 1.93 | 1.05 | 3.14 | 2.04 |
| 13 | 0.90 | Br 68% | 1.95 | 1.68 | 2.14 | 1.92 |
| 14 | 0.96 | Br 81% | 2.77 | 3.38 | 2.43 | 2.86 |
| 15 | 0.97 | Br 53% | 1.85 | 1.42 | 1.29 | 1.52 |
| 16 | 1.04 | Br 79% | 1.43 | 0.07 | 2.58 | 1.36 |
| 17 | 1.05 | Br 74% | 1.71 | 0.52 | 1.40 | 1.21 |
| 18 | 1.11 | Ag 49% | 1.23 | 0.54 | 0.88 | 0.88 |
| 19 | 1.18 | Br 70% | 1.73 | 0.71 | 2.02 | 1.49 |
| 20 | 1.19 | Br 74% | 0.76 | 1.20 | 2.96 | 1.64 |
| 21 | 1.23 | Br 65% | 1.67 | 1.05 | 1.34 | 1.35 |
| 22 | 1.25 | Br 80% | 2.29 | 1.13 | 1.71 | 1.71 |
| 23 | 1.33 | Br 77% | 1.87 | −0.05 | 1.26 | 1.03 |
| 24 | 1.35 | Br 75% | 2.20 | 3.21 | 1.81 | 2.41 |
| 25 | 1.37 | Br 87% | 0.75 | 1.44 | 1.89 | 1.36 |
| 26 | 1.39 | Br 79% | 1.39 | 0.14 | 1.49 | 1.01 |
| 27 | 1.41 | Br 78% | 1.82 | 0.34 | 2.09 | 1.41 |
| 28 | 1.45 | Br 86% | 2.14 | 0.27 | 2.46 | 1.62 |
| 29 | 1.47 | Br 90% | 2.06 | 0.52 | 2.34 | 1.64 |
| 30 | 1.52 | Br 84% | 1.05 | 1.03 | 1.85 | 1.31 |
| 31 | 1.54 | Br 82% | 0.83 | 0.74 | 1.86 | 1.15 |
| 32 | 1.59 | Br 69% | 1.95 | 1.27 | 1.32 | 1.51 |
| 33 | 1.60 | Br 67% | 1.83 | 1.02 | 1.15 | 1.33 |
| 34 | 1.61 | Br 77% | 1.48 | 1.17 | 2.38 | 1.68 |
| 35 | 1.63 | Br 86% | 1.46 | 1.27 | 1.89 | 1.54 |
| 36 | 1.65 | Br 87% | 1.63 | 0.93 | 2.39 | 1.65 |
| 37 | 1.66 | Br 94% | 1.84 | 1.21 | 2.39 | 1.81 |
| 38 | 1.71 | Br 57% | 1.12 | 1.73 | 1.25 | 1.37 |
| 39 | 1.76 | Br 95% | 1.60 | 1.33 | 2.40 | 1.78 |
| 40 | 1.81 | Br 84% | 1.07 | 2.08 | 2.68 | 1.95 |
| 41 | 1.81 | Br 92% | 1.11 | 1.80 | 2.89 | 1.94 |
| 42 | 1.90 | Br 93% | 0.77 | 1.41 | 2.53 | 1.57 |
| 43 | 1.99 | Br 84% | 1.53 | 0.33 | 1.59 | 1.15 |
| 44 | 2.02 | Br 78% | 1.14 | 0.43 | 0.71 | 0.76 |
| 45 | 2.05 | Br 82% | 1.49 | 1.18 | 1.16 | 1.28 |
| 46 | 2.09 | Br 82% | 1.49 | 0.77 | 1.29 | 1.18 |
| 47 | 2.30 | Br 75% | 1.05 | 0.12 | 0.62 | 0.60 |
| 48 | 2.34 | Br 75% | 0.44 | 0.14 | 0.69 | 0.42 |
| 49 | 2.40 | Br 73% | 0.92 | 0.07 | 0.52 | 0.50 |
| 50 | 2.41 | Br 81% | 0.49 | 0.30 | 0.31 | 0.37 |
| 51 | 2.48 | Br 79% | 0.87 | 0.35 | 0.62 | 0.61 |
| 52 | 2.54 | Br 76% | 0.63 | 0.07 | 0.32 | 0.34 |
| 53 | 2.58 | Br 81% | 1.05 | 0.43 | 0.40 | 0.63 |
| 54 | 2.62 | Br 82% | 0.62 | 0.32 | 0.47 | 0.47 |
| 55 | 2.64 | Br 78% | 0.81 | 0.22 | 0.33 | 0.45 |
| 56 | 2.67 | Br 76% | 0.80 | 0.32 | 0.14 | 0.42 |
| 57 | 2.67 | Br 80% | 0.81 | 0.43 | 0.77 | 0.67 |
| 58 | 2.71 | Br 81% | 0.70 | 0.48 | 0.75 | 0.64 |
| 59 | 2.76 | Br 80% | 0.63 | 0.27 | 0.53 | 0.48 |
| 60 | 2.79 | Br 79% | 0.57 | 0.28 | 0.35 | 0.40 |
| 61 | 2.83 | Br 82% | 0.68 | 0.39 | 0.53 | 0.53 |
| 62 | 2.86 | Br 86% | 0.99 | 0.57 | 0.59 | 0.72 |
| 63 | 2.89 | Br 69% | 0.33 | −0.03 | 0.25 | 0.18 |
| 64 | 2.90 | Br 84% | 0.81 | 0.40 | 0.46 | 0.56 |
| 65 | 2.93 | Br 87% | 0.66 | 0.13 | 0.49 | 0.43 |
| 66 | 3.00 | Br 85% | 0.62 | 0.25 | 0.45 | 0.44 |
| 67 | 3.03 | Br 82% | 0.73 | 0.53 | 0.12 | 0.46 |
| 68 | 3.05 | Br 88% | 0.39 | 0.27 | 0.70 | 0.45 |
| 69 | 3.11 | Br 86% | 0.17 | 0.40 | 0.22 | 0.26 |
| 70 | 3.13 | Br 85% | 0.10 | 0.33 | 0.10 | 0.18 |
| 71 | 3.15 | Br 84% | 0.01 | 0.58 | 0.01 | 0.20 |
| 72 | 3.17 | Br 85% | 0.44 | 0.56 | 0.29 | 0.43 |
| 73 | 3.21 | Br 83% | 0.15 | 0.52 | 0.05 | 0.24 |
| 74 | 3.25 | Br 84% | 0.27 | 0.35 | 0.21 | 0.28 |
| 75 | 3.29 | Br 83% | 0.17 | 0.30 | 0.20 | 0.23 |
| 76 | 3.36 | Br 85% | 0.29 | 0.60 | 0.28 | 0.39 |
| 77 | 3.40 | Br 87% | 0.45 | 0.73 | 0.44 | 0.54 |
| 78 | 3.41 | Br 90% | 0.43 | 0.61 | 0.38 | 0.47 |
| 79 | 3.49 | Br 87% | 0.30 | 0.56 | 0.45 | 0.43 |
| 80 | 3.55 | Br 86% | 0.45 | 0.61 | 0.60 | 0.55 |
| 81 | 3.64 | Br 90% | 0.43 | 0.67 | 0.25 | 0.45 |
| 82 | 3.72 | Br 91% | 0.64 | 0.84 | 0.33 | 0.60 |
| 83 | 3.77 | Br 86% | 0.85 | 1.00 | 0.33 | 0.73 |
| 84 | 3.81 | Br 88% | 0.37 | 0.35 | 0.13 | 0.28 |
| 85 | 3.87 | Br 90% | 0.54 | 0.90 | 0.15 | 0.53 |
| 86 | 3.94 | Br 91% | 0.36 | 0.35 | 0.16 | 0.29 |
| 87 | 4.18 | Br 81% | 0.28 | 0.23 | 0.23 | 0.25 |
| 88 | 4.19 | Br 91% | 0.46 | 0.31 | 0.36 | 0.38 |
| 89 | 4.27 | Br 90% | 0.45 | 0.33 | 0.41 | 0.40 |
| 90 | 4.30 | Br 90% | 0.43 | 0.32 | 0.31 | 0.35 |
| 91 | 4.34 | Br 83% | 0.34 | 0.33 | 0.31 | 0.33 |
| 92 | 4.43 | Br 88% | 0.47 | 0.39 | 0.20 | 0.35 |
| 93 | 4.45 | Br 81% | 0.30 | 0.31 | 0.16 | 0.26 |
| 94 | 4.51 | Br 89% | 0.36 | 0.31 | 0.13 | 0.27 |
| 95 | 4.64 | Br 86% | 0.30 | 0.32 | 0.11 | 0.24 |
| 96 | 4.66 | Br 89% | 0.20 | 0.27 | 0.14 | 0.20 |
| 97 | 4.82 | Br 67% | 0.61 | 0.88 | 0.20 | 0.56 |
| 98 | 4.86 | Br 74% | 0.49 | 0.70 | 0.15 | 0.44 |
| 99 | 5.00 | Br 95% | 0.44 | 0.45 | 0.25 | 0.38 |
| 100 | 5.02 | Br 85% | 0.56 | 0.67 | 0.21 | 0.48 |
| 101 | 5.14 | Br 64% | 0.58 | 0.88 | 0.12 | 0.53 |
| 102 | 5.20 | Br 74% | 0.57 | 0.69 | 0.20 | 0.48 |
| 103 | 5.38 | Br 83% | 0.49 | 0.59 | 0.19 | 0.42 |
| 104 | 5.47 | Br 88% | 0.54 | 0.62 | 0.28 | 0.48 |
| 105 | 5.55 | Br 73% | 0.25 | 0.23 | 0.12 | 0.20 |
| 106 | 5.69 | Br 81% | 0.26 | 0.15 | 0.07 | 0.16 |
| 107 | 5.73 | Br 79% | 0.25 | 0.13 | 0.07 | 0.15 |
| 108 | 5.84 | Br 51% | 0.06 | 0.10 | 0.29 | 0.15 |
| 109 | 5.91 | Br 95% | 0.21 | 0.24 | 0.12 | 0.19 |
| 110 | 6.12 | Br 56% | −0.06 | 0.26 | 0.35 | 0.18 |
| 111 | 6.16 | Br 57% | 0.01 | 0.36 | 0.34 | 0.23 |
| 112 | 6.76 | Br 44% | 0.00 | −0.04 | 0.14 | 0.03 |
| 113 | 7.14 | Cr 64% | 0.21 | 0.09 | 0.25 | 0.18 |
| 114 | 7.32 | Br 45% | 0.16 | 0.14 | 0.14 | 0.15 |
| 115 | 7.38 | Cr 38% | 0.15 | 0.07 | 0.22 | 0.15 |
| 116 | 7.43 | O 33% | 0.11 | 0.13 | 0.17 | 0.14 |
| 117 | 7.48 | Br 37% | 0.14 | 0.02 | 0.18 | 0.11 |
| 118 | 7.65 | Br 37% | 0.15 | 0.11 | 0.03 | 0.10 |
| 119 | 7.67 | Cr 44% | 0.14 | 0.18 | 0.22 | 0.18 |
| 120 | 7.76 | Cr 38% | 0.11 | 0.13 | 0.16 | 0.13 |
| 121 | 7.83 | Cr 31% | 0.15 | 0.11 | 0.15 | 0.14 |
| 122 | 7.87 | Cr 46% | 0.08 | 0.07 | 0.17 | 0.11 |
| 123 | 7.96 | Cr 41% | 0.06 | 0.02 | 0.18 | 0.09 |
| 124 | 8.15 | Cr 38% | 0.07 | 0.08 | 0.18 | 0.11 |
| 125 | 8.41 | Br 33% | 0.04 | 0.00 | 0.07 | 0.04 |
| 126 | 8.44 | Br 35% | 0.05 | −0.01 | 0.05 | 0.03 |
| 127 | 8.51 | Br 30% | 0.05 | 0.03 | 0.07 | 0.05 |
| 128 | 8.75 | Cr 35% | 0.20 | 0.09 | 0.10 | 0.13 |
| 129 | 8.97 | Cr 34% | 0.19 | 0.22 | 0.10 | 0.17 |
| 130 | 9.11 | Cr 40% | 0.15 | 0.19 | 0.11 | 0.15 |
| 131 | 9.16 | Cr 36% | 0.16 | 0.23 | 0.11 | 0.17 |
| 132 | 9.24 | Cr 48% | 0.17 | 0.22 | 0.18 | 0.19 |
| 133 | 9.44 | Cr 44% | 0.18 | 0.17 | 0.18 | 0.18 |
| 134 | 9.69 | Ga 53% | 0.01 | 0.13 | 0.06 | 0.07 |
| 135 | 9.71 | Ga 57% | 0.04 | 0.13 | 0.14 | 0.10 |
| 136 | 9.83 | Ga 56% | 0.03 | 0.15 | 0.12 | 0.10 |
| 137 | 10.40 | Ga 50% | 0.09 | 0.02 | −0.02 | 0.03 |
| 138 | 10.70 | Al 66% | 0.08 | −0.08 | −0.32 | −0.11 |
| 139 | 10.80 | Al 61% | 0.14 | −0.08 | −0.28 | −0.08 |
| 140 | 10.91 | Al 73% | 0.05 | −0.02 | −0.29 | −0.09 |
| 141 | 11.91 | Al 73% | 0.10 | 0.06 | −0.25 | −0.03 |
| 142 | 12.65 | Al 81% | 0.08 | 0.13 | −0.02 | 0.06 |
| 143 | 12.94 | Al 82% | 0.08 | 0.12 | 0.00 | 0.07 |
| 144 | 12.98 | Al 77% | 0.05 | 0.12 | −0.02 | 0.05 |
| 145 | 13.27 | Al 59% | 0.09 | 0.13 | 0.05 | 0.09 |
| 146 | 13.29 | Al 55% | 0.10 | 0.11 | 0.06 | 0.09 |
| 147 | 13.78 | Al 81% | 0.02 | 0.15 | 0.10 | 0.09 |
| 148 | 14.22 | O 45% | −0.01 | −0.01 | 0.05 | 0.01 |
| 149 | 16.03 | O 81% | 0.10 | 0.08 | −0.20 | −0.01 |
| 150 | 16.10 | O 80% | 0.10 | 0.12 | −0.26 | −0.01 |
| 151 | 16.55 | O 79% | 0.09 | 0.10 | −0.17 | 0.00 |
| 152 | 17.20 | Al 51% | 0.13 | 0.11 | −0.23 | 0.00 |
| 153 | 22.54 | O 92% | 0.13 | 0.11 | 0.15 | 0.13 |
| 154 | 24.85 | O 80% | 0.12 | 0.10 | 0.12 | 0.11 |
| 155 | 24.98 | O 80% | 0.12 | 0.10 | 0.12 | 0.11 |
| 156 | 26.31 | O 79% | 0.11 | 0.10 | 0.14 | 0.12 |

Over the whole mesh, with the branches numbered by frequency at each wave vector:

| Branch | Range (THz) | Mean γ | Its standard deviation | Heat capacity at 300 K (k) | Mostly |
| --- | --- | --- | --- | --- | --- |
| 1 | 0.09i to 0.46 | 1.71 | 1.49 | 0.986 | Br 69% |
| 2 | 0.12 to 0.49 | 1.06 | 1.38 | 1.000 | Br 69% |
| 3 | 0.18 to 0.55 | 1.22 | 1.33 | 1.000 | Br 69% |
| 4 | 0.42 to 0.60 | 1.18 | 0.96 | 0.999 | Br 66% |
| 5 | 0.47 to 0.64 | 1.31 | 0.81 | 0.999 | Br 62% |
| 6 | 0.53 to 0.67 | 1.43 | 0.71 | 0.999 | Br 60% |
| 7 | 0.60 to 0.73 | 1.46 | 0.66 | 0.999 | Br 59% |
| 8 | 0.66 to 0.78 | 1.75 | 0.60 | 0.999 | Br 56% |
| 9 | 0.73 to 0.82 | 1.75 | 0.67 | 0.999 | Br 61% |
| 10 | 0.76 to 0.86 | 1.91 | 0.60 | 0.999 | Br 65% |
| 11 | 0.81 to 0.90 | 1.98 | 0.48 | 0.998 | Br 65% |
| 12 | 0.84 to 0.95 | 1.95 | 0.50 | 0.998 | Br 65% |
| 13 | 0.88 to 1.00 | 2.04 | 0.52 | 0.998 | Br 67% |
| 14 | 0.91 to 1.03 | 1.89 | 0.49 | 0.998 | Br 67% |
| 15 | 0.94 to 1.10 | 1.43 | 0.45 | 0.998 | Br 56% |
| 16 | 0.97 to 1.14 | 1.42 | 0.33 | 0.998 | Br 70% |
| 17 | 1.02 to 1.15 | 1.48 | 0.27 | 0.997 | Br 73% |
| 18 | 1.06 to 1.17 | 1.61 | 0.41 | 0.997 | Br 66% |
| 19 | 1.12 to 1.20 | 1.74 | 0.28 | 0.997 | Br 76% |
| 20 | 1.17 to 1.23 | 1.68 | 0.29 | 0.997 | Br 77% |
| 21 | 1.20 to 1.27 | 1.64 | 0.25 | 0.997 | Br 76% |
| 22 | 1.22 to 1.29 | 1.65 | 0.24 | 0.997 | Br 77% |
| 23 | 1.25 to 1.33 | 1.55 | 0.36 | 0.996 | Br 77% |
| 24 | 1.27 to 1.35 | 1.49 | 0.38 | 0.996 | Br 74% |
| 25 | 1.31 to 1.42 | 1.22 | 0.34 | 0.996 | Br 75% |
| 26 | 1.34 to 1.43 | 1.09 | 0.28 | 0.996 | Br 77% |
| 27 | 1.37 to 1.46 | 1.12 | 0.32 | 0.996 | Br 80% |
| 28 | 1.41 to 1.49 | 1.24 | 0.21 | 0.996 | Br 82% |
| 29 | 1.44 to 1.51 | 1.24 | 0.21 | 0.995 | Br 83% |
| 30 | 1.45 to 1.52 | 1.22 | 0.21 | 0.995 | Br 81% |
| 31 | 1.49 to 1.57 | 1.23 | 0.18 | 0.995 | Br 80% |
| 32 | 1.51 to 1.59 | 1.35 | 0.22 | 0.995 | Br 77% |
| 33 | 1.56 to 1.61 | 1.48 | 0.15 | 0.995 | Br 77% |
| 34 | 1.58 to 1.64 | 1.52 | 0.17 | 0.995 | Br 75% |
| 35 | 1.61 to 1.66 | 1.60 | 0.15 | 0.994 | Br 78% |
| 36 | 1.63 to 1.68 | 1.69 | 0.13 | 0.994 | Br 80% |
| 37 | 1.65 to 1.71 | 1.81 | 0.11 | 0.994 | Br 83% |
| 38 | 1.67 to 1.73 | 1.79 | 0.17 | 0.994 | Br 80% |
| 39 | 1.70 to 1.80 | 1.70 | 0.18 | 0.994 | Br 81% |
| 40 | 1.72 to 1.84 | 1.82 | 0.16 | 0.993 | Br 84% |
| 41 | 1.79 to 1.88 | 1.69 | 0.27 | 0.993 | Br 89% |
| 42 | 1.85 to 1.93 | 1.48 | 0.18 | 0.992 | Br 89% |
| 43 | 1.92 to 1.99 | 1.16 | 0.13 | 0.992 | Br 86% |
| 44 | 1.95 to 2.03 | 1.12 | 0.11 | 0.992 | Br 86% |
| 45 | 1.99 to 2.08 | 1.18 | 0.09 | 0.991 | Br 84% |
| 46 | 2.04 to 2.22 | 1.10 | 0.10 | 0.990 | Br 81% |
| 47 | 2.24 to 2.33 | 0.54 | 0.10 | 0.989 | Br 73% |
| 48 | 2.30 to 2.39 | 0.53 | 0.08 | 0.988 | Br 73% |
| 49 | 2.38 to 2.43 | 0.39 | 0.08 | 0.988 | Br 76% |
| 50 | 2.40 to 2.47 | 0.48 | 0.07 | 0.987 | Br 77% |
| 51 | 2.43 to 2.49 | 0.50 | 0.07 | 0.987 | Br 78% |
| 52 | 2.51 to 2.55 | 0.39 | 0.05 | 0.986 | Br 78% |
| 53 | 2.54 to 2.59 | 0.45 | 0.05 | 0.986 | Br 79% |
| 54 | 2.58 to 2.62 | 0.37 | 0.06 | 0.986 | Br 82% |
| 55 | 2.61 to 2.65 | 0.41 | 0.05 | 0.985 | Br 80% |
| 56 | 2.64 to 2.69 | 0.44 | 0.08 | 0.985 | Br 80% |
| 57 | 2.66 to 2.71 | 0.49 | 0.07 | 0.985 | Br 80% |
| 58 | 2.69 to 2.74 | 0.54 | 0.05 | 0.984 | Br 80% |
| 59 | 2.73 to 2.78 | 0.51 | 0.06 | 0.984 | Br 80% |
| 60 | 2.77 to 2.80 | 0.47 | 0.06 | 0.984 | Br 80% |
| 61 | 2.79 to 2.84 | 0.55 | 0.09 | 0.983 | Br 79% |
| 62 | 2.82 to 2.86 | 0.68 | 0.06 | 0.983 | Br 83% |
| 63 | 2.86 to 2.90 | 0.48 | 0.11 | 0.982 | Br 80% |
| 64 | 2.88 to 2.94 | 0.48 | 0.09 | 0.982 | Br 81% |
| 65 | 2.90 to 2.98 | 0.48 | 0.09 | 0.982 | Br 84% |
| 66 | 2.97 to 3.02 | 0.41 | 0.07 | 0.981 | Br 82% |
| 67 | 2.99 to 3.03 | 0.37 | 0.06 | 0.981 | Br 84% |
| 68 | 3.03 to 3.07 | 0.49 | 0.06 | 0.980 | Br 86% |
| 69 | 3.10 to 3.14 | 0.36 | 0.06 | 0.979 | Br 84% |
| 70 | 3.13 to 3.17 | 0.27 | 0.12 | 0.979 | Br 87% |
| 71 | 3.15 to 3.20 | 0.26 | 0.09 | 0.979 | Br 86% |
| 72 | 3.16 to 3.22 | 0.41 | 0.11 | 0.979 | Br 85% |
| 73 | 3.21 to 3.25 | 0.22 | 0.05 | 0.978 | Br 84% |
| 74 | 3.24 to 3.28 | 0.29 | 0.03 | 0.978 | Br 85% |
| 75 | 3.29 to 3.35 | 0.33 | 0.06 | 0.977 | Br 84% |
| 76 | 3.34 to 3.37 | 0.41 | 0.04 | 0.976 | Br 85% |
| 77 | 3.37 to 3.41 | 0.50 | 0.03 | 0.976 | Br 87% |
| 78 | 3.42 to 3.45 | 0.49 | 0.02 | 0.975 | Br 88% |
| 79 | 3.46 to 3.52 | 0.44 | 0.02 | 0.974 | Br 86% |
| 80 | 3.53 to 3.55 | 0.53 | 0.02 | 0.974 | Br 88% |
| 81 | 3.63 to 3.66 | 0.46 | 0.02 | 0.972 | Br 89% |
| 82 | 3.67 to 3.74 | 0.62 | 0.04 | 0.971 | Br 91% |
| 83 | 3.75 to 3.80 | 0.53 | 0.06 | 0.970 | Br 87% |
| 84 | 3.80 to 3.85 | 0.45 | 0.09 | 0.969 | Br 87% |
| 85 | 3.85 to 3.89 | 0.47 | 0.03 | 0.969 | Br 89% |
| 86 | 3.92 to 3.96 | 0.34 | 0.02 | 0.968 | Br 92% |
| 87 | 4.17 to 4.19 | 0.29 | 0.03 | 0.964 | Br 81% |
| 88 | 4.19 to 4.24 | 0.38 | 0.03 | 0.963 | Br 90% |
| 89 | 4.27 to 4.29 | 0.41 | 0.02 | 0.962 | Br 90% |
| 90 | 4.29 to 4.31 | 0.38 | 0.04 | 0.961 | Br 89% |
| 91 | 4.34 to 4.38 | 0.33 | 0.07 | 0.960 | Br 84% |
| 92 | 4.40 to 4.44 | 0.26 | 0.04 | 0.959 | Br 82% |
| 93 | 4.43 to 4.48 | 0.29 | 0.05 | 0.959 | Br 85% |
| 94 | 4.50 to 4.53 | 0.28 | 0.03 | 0.958 | Br 88% |
| 95 | 4.58 to 4.64 | 0.24 | 0.03 | 0.956 | Br 88% |
| 96 | 4.66 to 4.68 | 0.22 | 0.02 | 0.955 | Br 86% |
| 97 | 4.82 to 4.85 | 0.56 | 0.01 | 0.952 | Br 69% |
| 98 | 4.86 to 4.90 | 0.47 | 0.01 | 0.951 | Br 74% |
| 99 | 4.99 to 5.01 | 0.39 | 0.01 | 0.948 | Br 94% |
| 100 | 5.01 to 5.03 | 0.46 | 0.01 | 0.948 | Br 89% |
| 101 | 5.12 to 5.15 | 0.51 | 0.01 | 0.946 | Br 67% |
| 102 | 5.17 to 5.20 | 0.49 | 0.01 | 0.945 | Br 69% |
| 103 | 5.36 to 5.43 | 0.42 | 0.02 | 0.940 | Br 84% |
| 104 | 5.43 to 5.48 | 0.47 | 0.01 | 0.939 | Br 87% |
| 105 | 5.54 to 5.56 | 0.19 | 0.01 | 0.937 | Br 74% |
| 106 | 5.69 to 5.71 | 0.16 | 0.01 | 0.934 | Br 80% |
| 107 | 5.71 to 5.73 | 0.15 | 0.00 | 0.933 | Br 80% |
| 108 | 5.84 to 5.85 | 0.15 | 0.00 | 0.930 | Br 51% |
| 109 | 5.89 to 5.91 | 0.18 | 0.01 | 0.929 | Br 95% |
| 110 | 6.12 to 6.14 | 0.19 | 0.01 | 0.923 | Br 56% |
| 111 | 6.14 to 6.17 | 0.22 | 0.01 | 0.923 | Br 57% |
| 112 | 6.76 to 6.78 | 0.03 | 0.00 | 0.908 | Br 43% |
| 113 | 7.14 to 7.16 | 0.18 | 0.00 | 0.898 | Cr 64% |
| 114 | 7.32 to 7.35 | 0.15 | 0.01 | 0.893 | Br 44% |
| 115 | 7.38 to 7.41 | 0.15 | 0.01 | 0.891 | Br 35% |
| 116 | 7.41 to 7.47 | 0.14 | 0.01 | 0.890 | Br 37% |
| 117 | 7.47 to 7.53 | 0.12 | 0.01 | 0.889 | Br 35% |
| 118 | 7.62 to 7.65 | 0.11 | 0.01 | 0.884 | Br 36% |
| 119 | 7.67 to 7.69 | 0.18 | 0.01 | 0.883 | Cr 43% |
| 120 | 7.76 to 7.82 | 0.14 | 0.02 | 0.880 | Cr 38% |
| 121 | 7.81 to 7.86 | 0.11 | 0.02 | 0.879 | O 32% |
| 122 | 7.87 to 7.93 | 0.10 | 0.02 | 0.877 | Cr 44% |
| 123 | 7.95 to 8.01 | 0.12 | 0.02 | 0.875 | Cr 42% |
| 124 | 8.14 to 8.20 | 0.10 | 0.01 | 0.869 | Cr 40% |
| 125 | 8.40 to 8.44 | 0.04 | 0.01 | 0.861 | Br 35% |
| 126 | 8.44 to 8.49 | 0.04 | 0.01 | 0.860 | Br 32% |
| 127 | 8.48 to 8.53 | 0.04 | 0.01 | 0.859 | Br 31% |
| 128 | 8.74 to 8.77 | 0.13 | 0.00 | 0.851 | Cr 36% |
| 129 | 8.92 to 8.97 | 0.16 | 0.01 | 0.846 | Ga 33% |
| 130 | 9.11 to 9.19 | 0.17 | 0.01 | 0.839 | Cr 39% |
| 131 | 9.16 to 9.23 | 0.18 | 0.01 | 0.838 | Cr 41% |
| 132 | 9.21 to 9.28 | 0.18 | 0.01 | 0.836 | Cr 46% |
| 133 | 9.39 to 9.45 | 0.16 | 0.01 | 0.831 | Cr 43% |
| 134 | 9.68 to 9.72 | 0.09 | 0.01 | 0.821 | Ga 56% |
| 135 | 9.71 to 9.81 | 0.08 | 0.01 | 0.820 | Ga 56% |
| 136 | 9.83 to 9.95 | 0.10 | 0.01 | 0.815 | Ga 52% |
| 137 | 10.39 to 10.42 | 0.04 | 0.00 | 0.798 | Ga 51% |
| 138 | 10.70 to 10.78 | −0.10 | 0.01 | 0.787 | Al 64% |
| 139 | 10.78 to 10.83 | −0.08 | 0.00 | 0.784 | Al 62% |
| 140 | 10.88 to 10.93 | −0.08 | 0.01 | 0.781 | Al 75% |
| 141 | 11.91 to 11.93 | −0.03 | 0.00 | 0.745 | Al 73% |
| 142 | 12.64 to 12.86 | 0.06 | 0.00 | 0.716 | Al 80% |
| 143 | 12.87 to 12.95 | 0.07 | 0.01 | 0.709 | Al 81% |
| 144 | 12.92 to 13.04 | 0.06 | 0.01 | 0.707 | Al 78% |
| 145 | 13.26 to 13.29 | 0.09 | 0.00 | 0.696 | Al 58% |
| 146 | 13.28 to 13.30 | 0.10 | 0.00 | 0.695 | Al 57% |
| 147 | 13.79 to 13.96 | 0.08 | 0.00 | 0.673 | Al 81% |
| 148 | 14.22 to 14.24 | 0.01 | 0.01 | 0.661 | O 45% |
| 149 | 15.97 to 16.11 | −0.01 | 0.00 | 0.595 | O 81% |
| 150 | 16.07 to 16.42 | 0.00 | 0.00 | 0.589 | O 80% |
| 151 | 16.48 to 16.63 | 0.01 | 0.00 | 0.576 | O 84% |
| 152 | 17.04 to 17.29 | 0.01 | 0.00 | 0.554 | Al 56% |
| 153 | 22.55 to 22.61 | 0.13 | 0.00 | 0.372 | O 92% |
| 154 | 24.85 to 24.94 | 0.11 | 0.00 | 0.307 | O 80% |
| 155 | 24.97 to 25.09 | 0.12 | 0.00 | 0.304 | O 80% |
| 156 | 26.32 to 26.39 | 0.12 | 0.00 | 0.270 | O 79% |

#### Expansion to first order

Warming at a fixed cell builds up a thermal pressure, positive in compression, whose slope with temperature is Σ c·γᵢ/V over the modes, where c is a mode's heat capacity. Letting the cell yield turns that into α = S·Σ c·γ/V. At 300 K, Cv = 2.7422 k per atom and V = 28.646 Å³ per atom, so Cv/V = 1.3217 MPa/K.

| Direction | γ, weighted by heat capacity | Thermal pressure's slope (MPa/K) | α (10⁻⁶/K) |
| --- | --- | --- | --- |
| xx | 0.727 | 0.960 | 69.26 |
| yy | 0.582 | 0.769 | −19.00 |
| zz | 0.731 | 0.966 | 67.30 |
| yz | −0.015 | −0.019 | −86.30 |
| xz | 0.011 | 0.015 | 6.25 |
| xy | −0.048 | −0.064 | 7.90 |

The first three add up to a volume coefficient of 117.6×10⁻⁶/K, and the shears are engineering strains. The tensor's principal values are −37.1, 69.4, 85.3×10⁻⁶/K. Zero-point motion alone swells the static cell by 0.52% in volume. The heat capacity at constant pressure adds T·V·α·C·α, which is 0.0736 k per atom at 300 K.

| T (K) | γ = αBV/Cv | α along a (10⁻⁶/K) | along b | along c | α volume | Volume over the static one (%) | Cp (J/(K mol of atoms)) |
| --- | --- | --- | --- | --- | --- | --- | --- |
| 30 | 1.460 | 41.65 | −15.76 | 55.69 | 69.17 | 0.617 | 6.623 |
| 40 | 1.310 | 50.51 | −19.28 | 66.18 | 82.77 | 0.694 | 8.846 |
| 50 | 1.199 | 56.06 | −20.90 | 72.42 | 91.63 | 0.781 | 10.709 |
| 75 | 1.026 | 63.01 | −21.76 | 79.83 | 103.68 | 1.027 | 14.194 |
| 100 | 0.928 | 65.92 | −21.41 | 82.71 | 109.38 | 1.294 | 16.608 |
| 125 | 0.864 | 67.35 | −20.88 | 83.96 | 112.45 | 1.572 | 18.361 |
| 150 | 0.821 | 68.13 | −20.38 | 84.50 | 114.26 | 1.856 | 19.674 |
| 200 | 0.768 | 68.85 | −19.58 | 84.77 | 116.16 | 2.432 | 21.471 |
| 250 | 0.737 | 69.14 | −19.00 | 84.71 | 117.06 | 3.016 | 22.621 |
| 300 | 0.718 | 69.27 | −18.60 | 84.58 | 117.57 | 3.602 | 23.412 |
| 350 | 0.706 | 69.33 | −18.32 | 84.46 | 117.88 | 4.191 | 23.988 |

Under 30 K the mesh is too coarse for the few modes that count. By 400 K the strain from warming has passed 1.7% in the mean or 3% in one direction, and a theory of first order gives no value.

#### The quasi-harmonic approximation over volume

At each of these volumes the cell's shape and the atoms were relaxed in the static potential, and the phonons were calculated again. Energies are in meV per atom, the static one being measured from the static minimum.

| Change (%) | Volume (Å³/atom) | Static energy | Static pressure (GPa) | Lowest mode (THz) | Mean (THz) | Phonons' free energy at 0 K | 300 K | 600 K | 900 K | In the fit |
| --- | --- | --- | --- | --- | --- | --- | --- | --- | --- | --- |
| −3.5 | 27.643 | 1.01 | 0.344 | 0.06i | 5.345 | 33.16 | −37.77 | −189.24 | −379.99 | yes |
| −2.0 | 28.073 | 0.31 | 0.181 | 0.07i | 5.323 | 33.02 | −38.60 | −190.87 | −382.43 | yes |
| −1.0 | 28.360 | 0.07 | 0.085 | 0.08i | 5.310 | 32.94 | −39.13 | −191.92 | −384.00 | yes |
| 0.0 | 28.646 | 0.00 | 0.000 | 0.09i | 5.297 | 32.86 | −39.65 | −192.95 | −385.54 | yes |
| 1.0 | 28.932 | 0.07 | −0.077 | 0.09i | 5.285 | 32.79 | −40.17 | −193.99 | −387.10 | yes |
| 2.0 | 29.219 | 0.27 | −0.147 | 0.09i | 5.274 | 32.72 | −40.69 | −195.01 | −388.62 | yes |
| 3.5 | 29.649 | 0.79 | −0.240 | 0.10i | 5.258 | 32.62 | −41.46 | −196.55 | −390.92 | yes |
| 5.0 | 30.078 | 1.54 | −0.317 | 0.11i | 5.242 | 32.52 | −42.23 | −198.08 | −393.22 | yes |
| 7.0 | 30.651 | 2.84 | −0.406 | 0.10i | 5.224 | 32.41 | −43.17 | −199.93 | −395.98 | yes |
| 9.5 | 31.367 | 4.86 | −0.494 | 0.11i | 5.204 | 32.29 | −44.29 | −202.14 | −399.27 | yes |

Modes that are imaginary or under 0.1 THz are left out of the sums, and take their entropy with them. So the fit uses the longest run of volumes round the static one in which a real lowest mode keeps a third of its frequency, the share that is left out changes by under 0.05%, the cell relaxed, and the results lie on smooth curves.

The static energy is fitted by a third-order Birch–Murnaghan curve, which gives the calculated pressures within 0.01 GPa, and the phonons' free energy by a parabola, which misses it at 300 K by at most 0.034 meV per atom. Their sum F is least at the equilibrium volume. There B = V·∂²F/∂V², α = (∂s/∂V)/B with s the entropy, and Cp = Cv + T·V·B·α².

| T (K) | Volume (Å³/atom) | B (GPa) | α volume (10⁻⁶/K) | The same to first order | Cp (J/(K mol of atoms)) |
| --- | --- | --- | --- | --- | --- |
| 0 | 28.8015 | 8.0 | 0.0 | 0.0 | 0.000 |
| 50 | 28.8807 | 7.7 | 96.7 | 91.6 | 10.748 |
| 75 | 28.9561 | 7.6 | 110.9 | 103.7 | 14.227 |
| 100 | 29.0399 | 7.4 | 118.9 | 109.4 | 16.641 |
| 125 | 29.1283 | 7.2 | 124.4 | 112.5 | 18.396 |
| 150 | 29.2205 | 7.1 | 128.7 | 114.3 | 19.713 |
| 200 | 29.4151 | 6.7 | 135.8 | 116.2 | 21.528 |
| 250 | 29.6199 | 6.4 | 142.4 | 117.1 | 22.705 |
| 300 | 29.8368 | 6.0 | 149.0 | 117.6 | 23.533 |
| 350 | 30.0649 | 5.7 | 156.0 | 117.9 | 24.158 |
| 400 | 30.3060 | 5.4 | 163.5 | none | 24.658 |
| 450 | 30.5611 | 5.0 | 171.7 | none | 25.083 |
| 500 | 30.8311 | 4.7 | 180.8 | none | 25.461 |

By 600 K the least free energy has left the volumes in the fit, and no value is given.

#### Error bars

The first-order calculation was repeated with a supercell of 624 atoms, a mesh of 6×4×4 and strains of ±1.0%. Its lowest mode is 0.10 THz. At 300 K the two runs give the following.

| Run | α along a (10⁻⁶/K) | along b | along c | α volume | γ = αBV/Cv | Static B (GPa) | Cp (J/(K mol of atoms)) | Entropy (J/(K mol of atoms)) |
| --- | --- | --- | --- | --- | --- | --- | --- | --- |
| Main | 69.27 | −18.60 | 84.58 | 117.57 | 0.72 | 8.08 | 23.41 | 40.25 |
| Repeated | 72.03 | −20.84 | 85.21 | 118.30 | 0.73 | 8.13 | 23.43 | 40.27 |

The fit over volume was repeated without an outer volume.

| Fit | B (GPa) | α volume (10⁻⁶/K) |
| --- | --- | --- |
| All volumes | 6.04 | 149.02 |
| Without the smallest | 6.07 | 148.40 |
| Without the largest | 5.82 | 156.79 |

| Value | Source | Arithmetic | Change |
| --- | --- | --- | --- |
| Volume expansion, first order (10⁻⁶/K) | supercell, mesh and strain | 118.30 − 117.57 | 0.73 |
| Volume expansion, first order (10⁻⁶/K) | the two theories | 149.02 − 117.57 | 31.45 |
| Volume expansion, quasi-harmonic over volume (10⁻⁶/K) | the two theories | 117.57 − 149.02 | −31.45 |
| Volume expansion, quasi-harmonic over volume (10⁻⁶/K) | the fit's range | 156.79 − 149.02 | 7.77 |
| Grüneisen parameter, αBV/Cv | supercell, mesh and strain | 0.73 − 0.72 | 0.01 |
| Grüneisen parameter, αBV/Cv | the two theories | 31.45 × 0.0061, which is BV/Cv in 10⁶ K | 0.19 |
| Cp (J/(K mol of atoms)) | supercell, mesh and strain | 23.43 − 23.41 | 0.02 |
| Cp (J/(K mol of atoms)) | the expansion's bar | 2 × 31.46/191.75 × 0.61, which is Cp − Cv; 191.75 is the sum of the principal expansions without their signs | 0.20 |
| Vibrational entropy (J/(K mol of atoms)) | supercell, mesh and strain | 40.27 − 40.25 | 0.02 |
| Static bulk modulus (GPa) | supercell, mesh and strain | 8.13 − 8.08 | 0.05 |
| Bulk modulus, quasi-harmonic over volume (GPa) | the fit's range | 5.82 − 6.04 | −0.22 |

A value's bar is the root of the sum of the squares of its changes, and at least one in the last place that is printed.

### Ordering F2-20

The ordering (P1, 52 atoms) was taken from DFT and relaxed again in the learned potential, since phonons need a structure at rest in the forces that are used. Its volume went from 28.761 to 28.620 Å³ per atom, a change of −0.5%, and the furthest that an atom moved within the cell was 0.043 Å. The conventional cell is then a = 8.956, b = 13.475 and c = 13.702 Å, with α = 113.0°, β = 96.9° and γ = 96.5°.

The force constants come from moving each of the 52 atoms of the primitive cell by ±0.02 Å along three axes, in a supercell of 1560 atoms whose shortest repeat is 36.8 Å. On a mesh of 8×6×6 wave vectors, which avoids Γ, the frequencies reach 26.36 THz and average 5.30 THz. As interpolated, the lowest is imaginary, at 0.09i THz, and the 0.01% of the modes that are imaginary or under 0.1 THz are left out of every sum.

The softest interpolated modes were calculated again in supercells that hold their wave vectors, which are given in the conventional cell's reciprocal axes.

| q | Atoms in the supercell | Lowest mode as interpolated (THz) | Calculated directly (THz) |
| --- | --- | --- | --- |
| (−1/11, −1/11, −1/11) | 572 | 0.10i | 0.12 |
| (1/8, 1/8, 0) | 416 | 0.13i | 0.13 |

The mesh's modes are spread as follows, per atom of the crystal. Each mode is divided among the elements by their shares of its kinetic energy.

| Frequency (THz) | All | O | Al | Cr | Ga | Br | Ag |
| --- | --- | --- | --- | --- | --- | --- | --- |
| 0.00 to 0.88 | 0.2101 | 0.0019 | 0.0036 | 0.0064 | 0.0101 | 0.1328 | 0.0554 |
| 0.88 to 1.76 | 0.5353 | 0.0033 | 0.0069 | 0.0086 | 0.0182 | 0.4042 | 0.0942 |
| 1.76 to 2.64 | 0.3100 | 0.0025 | 0.0044 | 0.0065 | 0.0269 | 0.2485 | 0.0212 |
| 2.64 to 3.51 | 0.4495 | 0.0044 | 0.0148 | 0.0096 | 0.0218 | 0.3769 | 0.0220 |
| 3.51 to 4.39 | 0.2461 | 0.0016 | 0.0029 | 0.0064 | 0.0108 | 0.2173 | 0.0071 |
| 4.39 to 5.27 | 0.2103 | 0.0016 | 0.0049 | 0.0027 | 0.0058 | 0.1697 | 0.0256 |
| 5.27 to 6.15 | 0.1346 | 0.0012 | 0.0015 | 0.0056 | 0.0138 | 0.1078 | 0.0048 |
| 6.15 to 7.03 | 0.0577 | 0.0012 | 0.0012 | 0.0106 | 0.0163 | 0.0284 | 0.0001 |
| 7.03 to 7.91 | 0.1731 | 0.0355 | 0.0062 | 0.0628 | 0.0141 | 0.0543 | 0.0001 |
| 7.91 to 8.79 | 0.1346 | 0.0183 | 0.0144 | 0.0416 | 0.0222 | 0.0380 | 0.0001 |
| 8.79 to 9.67 | 0.1346 | 0.0207 | 0.0018 | 0.0406 | 0.0385 | 0.0328 | 0.0001 |
| 9.67 to 10.54 | 0.0769 | 0.0028 | 0.0237 | 0.0120 | 0.0245 | 0.0139 | 0.0000 |
| 10.54 to 11.42 | 0.0192 | 0.0004 | 0.0151 | 0.0004 | 0.0003 | 0.0031 | 0.0000 |
| 11.42 to 12.30 | 0.0192 | 0.0008 | 0.0140 | 0.0016 | 0.0000 | 0.0027 | 0.0000 |
| 12.30 to 13.18 | 0.0577 | 0.0043 | 0.0386 | 0.0053 | 0.0033 | 0.0061 | 0.0000 |
| 13.18 to 14.06 | 0.0562 | 0.0035 | 0.0426 | 0.0019 | 0.0004 | 0.0078 | 0.0000 |
| 14.06 to 14.94 | 0.0207 | 0.0077 | 0.0086 | 0.0033 | 0.0000 | 0.0010 | 0.0000 |
| 15.82 to 16.70 | 0.0577 | 0.0466 | 0.0047 | 0.0046 | 0.0015 | 0.0003 | 0.0000 |
| 16.70 to 17.57 | 0.0192 | 0.0080 | 0.0108 | 0.0001 | 0.0000 | 0.0003 | 0.0000 |
| 21.97 to 22.85 | 0.0192 | 0.0177 | 0.0000 | 0.0001 | 0.0014 | 0.0000 | 0.0000 |
| 24.60 to 25.48 | 0.0385 | 0.0314 | 0.0062 | 0.0001 | 0.0007 | 0.0000 | 0.0000 |
| 25.48 to 26.36 | 0.0192 | 0.0152 | 0.0040 | 0.0000 | 0.0000 | 0.0000 | 0.0000 |

#### Heat capacity and entropy

With x = hν/kT, a mode adds k·x²eˣ/(eˣ − 1)² to the heat capacity, k[x/(eˣ − 1) − ln(1 − e⁻ˣ)] to the entropy, and hν/2 + kT ln(1 − e⁻ˣ) to the free energy. These are averaged over the mesh, and given per atom. The mean square frequency is 52.79 THz², which corresponds to a Debye temperature of (h/k)·√(5⟨ν²⟩/3) = 450 K.

| T (K) | Free energy (meV) | Energy (meV) | Entropy (k) | Cv (k) | Cv (J/(g K)) |
| --- | --- | --- | --- | --- | --- |
| 0 | 32.87 | 32.87 | 0.0000 | 0.0000 | 0.0000 |
| 30 | 32.36 | 33.75 | 0.5340 | 0.7927 | 0.0940 |
| 40 | 31.79 | 34.55 | 0.7994 | 1.0575 | 0.1254 |
| 50 | 30.99 | 35.56 | 1.0599 | 1.2788 | 0.1516 |
| 75 | 28.04 | 38.78 | 1.6621 | 1.6916 | 0.2005 |
| 100 | 23.88 | 42.75 | 2.1900 | 1.9755 | 0.2342 |
| 125 | 18.65 | 47.24 | 2.6539 | 2.1797 | 0.2584 |
| 150 | 12.48 | 52.11 | 3.0653 | 2.3309 | 0.2763 |
| 200 | −2.29 | 62.62 | 3.7662 | 2.5339 | 0.3004 |
| 250 | −19.80 | 73.83 | 4.3461 | 2.6595 | 0.3153 |
| 300 | −39.61 | 85.48 | 4.8388 | 2.7419 | 0.3250 |
| 350 | −61.40 | 97.42 | 5.2660 | 2.7986 | 0.3318 |
| 400 | −84.92 | 109.57 | 5.6425 | 2.8390 | 0.3365 |
| 450 | −109.97 | 121.87 | 5.9786 | 2.8687 | 0.3401 |
| 500 | −136.39 | 134.28 | 6.2821 | 2.8910 | 0.3427 |
| 600 | −192.88 | 159.34 | 6.8121 | 2.9217 | 0.3464 |
| 700 | −253.57 | 184.61 | 7.2641 | 2.9412 | 0.3487 |
| 800 | −317.90 | 210.01 | 7.6577 | 2.9543 | 0.3502 |
| 900 | −385.42 | 235.51 | 8.0063 | 2.9635 | 0.3513 |
| 1000 | −455.79 | 261.08 | 8.3189 | 2.9701 | 0.3521 |

#### Stiffness

The cell was strained by ±0.6% in each of the six Voigt directions, with shears as engineering strains, and its atoms were relaxed each time. x, y and z are the Cartesian axes in which the conventional cell's unit vectors are a = (1.000, 0.003, −0.003), b = (−0.115, 0.993, −0.001), c = (−0.115, −0.406, 0.907). Stresses are in GPa, and positive in tension.

| Strain | xx | yy | zz | yz | xz | xy | Energy (meV/atom) | Largest shift (Å) |
| --- | --- | --- | --- | --- | --- | --- | --- | --- |
| +xx | 0.091 | 0.057 | 0.036 | 0.023 | 0.010 | 0.003 | 0.053 | 0.024 |
| −xx | −0.099 | −0.061 | −0.039 | −0.024 | −0.011 | −0.004 | 0.056 | 0.024 |
| +yy | 0.057 | 0.096 | 0.032 | −0.001 | 0.013 | 0.007 | 0.055 | 0.031 |
| −yy | −0.061 | −0.101 | −0.034 | 0.002 | −0.015 | −0.004 | 0.057 | 0.031 |
| +zz | 0.036 | 0.032 | 0.082 | 0.022 | 0.007 | 0.005 | 0.047 | 0.021 |
| −zz | −0.039 | −0.034 | −0.086 | −0.023 | −0.008 | −0.006 | 0.049 | 0.021 |
| +yz | 0.023 | −0.002 | 0.021 | 0.039 | 0.014 | 0.015 | 0.024 | 0.014 |
| −yz | −0.024 | 0.001 | −0.023 | −0.039 | −0.014 | −0.015 | 0.024 | 0.014 |
| +xz | 0.009 | 0.013 | 0.007 | 0.013 | 0.034 | 0.014 | 0.022 | 0.023 |
| −xz | −0.012 | −0.015 | −0.008 | −0.014 | −0.034 | −0.015 | 0.021 | 0.023 |
| +xy | 0.003 | 0.004 | 0.005 | 0.015 | 0.014 | 0.047 | 0.028 | 0.015 |
| −xy | −0.004 | −0.006 | −0.006 | −0.015 | −0.015 | −0.046 | 0.028 | 0.015 |

Each column of the stiffness is the difference between two such stresses over 0.012. So C₁₁ = (0.091 − (−0.099))/0.012 = 15.9 GPa. Making the matrix symmetric and giving it the relaxed structure's symmetry changes no entry by more than 0.1 GPa.

| C (GPa) | xx | yy | zz | yz | xz | xy |
| --- | --- | --- | --- | --- | --- | --- |
| xx | 15.9 | 9.8 | 6.3 | 3.9 | 1.8 | 0.6 |
| yy | 9.8 | 16.4 | 5.5 | −0.2 | 2.3 | 0.9 |
| zz | 6.3 | 5.5 | 14.0 | 3.7 | 1.2 | 0.9 |
| yz | 3.9 | −0.2 | 3.7 | 6.5 | 2.3 | 2.5 |
| xz | 1.8 | 2.3 | 1.2 | 2.3 | 5.7 | 2.4 |
| xy | 0.6 | 0.9 | 0.9 | 2.5 | 2.4 | 7.7 |

Its least eigenvalue is 2.0 GPa, so it resists every strain. Its inverse is the compliance S, and one over the sum of S's upper left nine entries is the static bulk modulus under even pressure, 8.2 GPa.

#### Grüneisen parameters

The force constants were calculated again in each of the twelve strained cells. A mode with eigenvector e and angular frequency ω then has γᵢ = −⟨e|∂D/∂εᵢ|e⟩/(2ω²) = −∂ln ω/∂εᵢ, where D is the dynamical matrix, and its volume parameter is the mean of γ along x, y and z. The optical modes at Γ are these. Modes within 0.005 THz share their mean. No separate long-range electric term is added to the phonons, so the splitting of longitudinal from transverse optical modes is missing at Γ and rough near it.

| Mode | THz | Mostly | γ xx | γ yy | γ zz | γ volume |
| --- | --- | --- | --- | --- | --- | --- |
| 4 | 0.46 | Br 64% | 0.70 | 1.17 | 0.92 | 0.93 |
| 5 | 0.55 | Br 76% | 3.72 | −1.67 | 1.22 | 1.09 |
| 6 | 0.56 | Br 49% | 0.13 | −0.01 | 0.09 | 0.07 |
| 7 | 0.68 | Br 77% | −1.08 | 0.79 | −0.39 | −0.22 |
| 8 | 0.77 | Br 76% | 2.26 | 2.21 | 2.04 | 2.17 |
| 9 | 0.78 | Br 47% | 1.67 | 2.43 | 1.46 | 1.86 |
| 10 | 0.79 | Br 66% | 1.32 | 1.74 | 1.42 | 1.49 |
| 11 | 0.81 | Br 49% | 0.69 | 1.10 | 1.66 | 1.15 |
| 12 | 0.88 | Ag 51% | 1.88 | 1.20 | 2.93 | 2.00 |
| 13 | 0.91 | Br 66% | 2.01 | 1.60 | 2.32 | 1.98 |
| 14 | 0.96 | Br 72% | 2.35 | 2.19 | 1.70 | 2.08 |
| 15 | 0.97 | Br 64% | 2.35 | 2.19 | 1.70 | 2.08 |
| 16 | 1.03 | Br 77% | 1.52 | 0.26 | 2.68 | 1.49 |
| 17 | 1.04 | Br 72% | 1.89 | 0.62 | 1.11 | 1.21 |
| 18 | 1.10 | Ag 51% | 1.24 | 0.59 | 0.65 | 0.83 |
| 19 | 1.17 | Br 72% | 2.00 | 0.51 | 2.60 | 1.70 |
| 20 | 1.19 | Br 71% | 0.47 | 1.18 | 2.42 | 1.36 |
| 21 | 1.23 | Br 75% | 2.16 | 1.20 | 1.56 | 1.64 |
| 22 | 1.25 | Br 70% | 2.01 | 1.34 | 1.46 | 1.61 |
| 23 | 1.32 | Br 76% | 2.05 | 0.09 | 1.39 | 1.17 |
| 24 | 1.34 | Br 74% | 2.09 | 3.04 | 1.96 | 2.36 |
| 25 | 1.38 | Br 87% | 0.66 | 1.37 | 1.83 | 1.29 |
| 26 | 1.40 | Br 80% | 1.54 | 0.22 | 1.52 | 1.10 |
| 27 | 1.41 | Br 77% | 1.88 | 0.37 | 2.17 | 1.47 |
| 28 | 1.46 | Br 86% | 2.23 | 0.22 | 2.72 | 1.72 |
| 29 | 1.48 | Br 92% | 2.06 | 0.46 | 2.19 | 1.57 |
| 30 | 1.53 | Br 76% | 0.94 | 1.16 | 1.63 | 1.25 |
| 31 | 1.55 | Br 84% | 1.11 | 1.06 | 1.83 | 1.33 |
| 32 | 1.59 | Br 75% | 2.01 | 0.82 | 1.40 | 1.41 |
| 33 | 1.61 | Br 75% | 1.78 | 1.37 | 1.64 | 1.60 |
| 34 | 1.63 | Br 79% | 1.37 | 1.25 | 1.17 | 1.26 |
| 35 | 1.64 | Br 82% | 1.53 | 1.41 | 1.88 | 1.61 |
| 36 | 1.66 | Br 84% | 1.82 | 1.01 | 2.55 | 1.79 |
| 37 | 1.67 | Br 87% | 1.83 | 0.97 | 2.54 | 1.78 |
| 38 | 1.71 | Br 70% | 1.07 | 1.75 | 1.90 | 1.57 |
| 39 | 1.78 | Br 92% | 1.60 | 1.59 | 2.45 | 1.88 |
| 40 | 1.83 | Br 92% | 1.28 | 1.68 | 2.84 | 1.93 |
| 41 | 1.84 | Br 85% | 1.14 | 2.12 | 2.64 | 1.97 |
| 42 | 1.93 | Br 92% | 0.76 | 1.50 | 2.46 | 1.57 |
| 43 | 1.98 | Br 84% | 1.40 | 0.32 | 1.68 | 1.13 |
| 44 | 2.02 | Br 78% | 1.07 | 0.49 | 0.63 | 0.73 |
| 45 | 2.05 | Br 83% | 1.40 | 1.39 | 1.19 | 1.32 |
| 46 | 2.11 | Br 81% | 1.68 | 0.61 | 1.40 | 1.23 |
| 47 | 2.28 | Br 72% | 1.17 | 0.15 | 0.66 | 0.66 |
| 48 | 2.34 | Br 69% | 1.32 | 0.23 | 0.40 | 0.65 |
| 49 | 2.38 | Br 80% | 0.77 | 0.34 | 0.27 | 0.46 |
| 50 | 2.42 | Br 78% | 0.71 | 0.13 | 0.64 | 0.49 |
| 51 | 2.44 | Br 76% | 0.70 | 0.21 | 0.36 | 0.43 |
| 52 | 2.48 | Br 69% | 1.14 | 0.34 | 0.30 | 0.59 |
| 53 | 2.50 | Br 80% | 0.81 | 0.10 | 0.53 | 0.48 |
| 54 | 2.58 | Br 82% | 1.11 | 0.35 | 0.36 | 0.61 |
| 55 | 2.63 | Br 81% | 0.67 | 0.16 | 0.42 | 0.42 |
| 56 | 2.67 | Br 80% | 0.71 | 0.19 | 0.44 | 0.45 |
| 57 | 2.68 | Br 85% | 0.92 | 0.26 | 0.18 | 0.45 |
| 58 | 2.70 | Br 76% | 0.78 | 0.23 | 0.30 | 0.44 |
| 59 | 2.73 | Br 80% | 1.05 | 0.50 | 0.29 | 0.61 |
| 60 | 2.78 | Br 82% | 0.48 | 0.23 | 0.67 | 0.46 |
| 61 | 2.83 | Br 86% | 0.76 | 0.45 | 0.60 | 0.60 |
| 62 | 2.87 | Br 90% | 0.92 | 0.59 | 0.81 | 0.77 |
| 63 | 2.89 | Br 83% | 0.88 | 0.43 | 0.46 | 0.59 |
| 64 | 2.94 | Br 85% | 0.43 | 0.18 | 0.52 | 0.38 |
| 65 | 2.95 | Br 77% | 0.42 | 0.17 | 0.63 | 0.41 |
| 66 | 2.97 | Br 83% | 0.45 | 0.24 | 0.44 | 0.38 |
| 67 | 3.05 | Br 83% | 0.35 | 0.30 | 0.44 | 0.36 |
| 68 | 3.07 | Br 86% | 0.33 | 0.28 | 0.56 | 0.39 |
| 69 | 3.12 | Br 87% | 0.26 | 0.36 | 0.26 | 0.30 |
| 70 | 3.14 | Br 85% | 0.31 | 0.43 | 0.34 | 0.36 |
| 71 | 3.18 | Br 83% | 0.18 | 0.50 | 0.22 | 0.30 |
| 72 | 3.21 | Br 84% | 0.21 | 0.52 | 0.35 | 0.36 |
| 73 | 3.22 | Br 84% | 0.09 | 0.51 | 0.08 | 0.23 |
| 74 | 3.27 | Br 85% | 0.19 | 0.35 | 0.24 | 0.26 |
| 75 | 3.31 | Br 85% | 0.15 | 0.29 | 0.21 | 0.22 |
| 76 | 3.38 | Br 85% | 0.31 | 0.75 | 0.31 | 0.46 |
| 77 | 3.48 | Br 86% | 0.17 | 0.62 | 0.33 | 0.37 |
| 78 | 3.50 | Br 87% | 0.33 | 0.73 | 0.39 | 0.48 |
| 79 | 3.52 | Br 86% | 0.32 | 0.74 | 0.35 | 0.47 |
| 80 | 3.56 | Br 85% | 0.36 | 0.63 | 0.59 | 0.53 |
| 81 | 3.66 | Br 92% | 0.42 | 0.74 | 0.29 | 0.48 |
| 82 | 3.71 | Br 93% | 0.75 | 0.95 | 0.33 | 0.68 |
| 83 | 3.76 | Br 86% | 0.89 | 1.03 | 0.35 | 0.76 |
| 84 | 3.80 | Br 86% | 0.23 | 0.27 | 0.18 | 0.23 |
| 85 | 3.87 | Br 90% | 0.58 | 0.88 | 0.16 | 0.54 |
| 86 | 3.93 | Br 91% | 0.32 | 0.30 | 0.20 | 0.27 |
| 87 | 4.17 | Br 79% | 0.33 | 0.27 | 0.23 | 0.28 |
| 88 | 4.20 | Br 93% | 0.45 | 0.30 | 0.40 | 0.38 |
| 89 | 4.25 | Br 91% | 0.56 | 0.33 | 0.44 | 0.44 |
| 90 | 4.26 | Br 86% | 0.38 | 0.38 | 0.26 | 0.34 |
| 91 | 4.37 | Br 86% | 0.42 | 0.37 | 0.29 | 0.36 |
| 92 | 4.40 | Br 83% | 0.21 | 0.22 | 0.16 | 0.20 |
| 93 | 4.48 | Br 88% | 0.41 | 0.43 | 0.25 | 0.36 |
| 94 | 4.53 | Br 86% | 0.21 | 0.20 | 0.13 | 0.18 |
| 95 | 4.62 | Br 84% | 0.32 | 0.38 | 0.10 | 0.27 |
| 96 | 4.66 | Br 89% | 0.23 | 0.27 | 0.15 | 0.22 |
| 97 | 4.81 | Br 67% | 0.62 | 0.91 | 0.23 | 0.59 |
| 98 | 4.85 | Br 73% | 0.50 | 0.70 | 0.17 | 0.46 |
| 99 | 5.00 | Br 95% | 0.46 | 0.48 | 0.25 | 0.40 |
| 100 | 5.02 | Br 85% | 0.59 | 0.69 | 0.25 | 0.51 |
| 101 | 5.14 | Br 66% | 0.58 | 0.85 | 0.14 | 0.52 |
| 102 | 5.20 | Br 73% | 0.58 | 0.73 | 0.15 | 0.49 |
| 103 | 5.38 | Br 83% | 0.50 | 0.60 | 0.22 | 0.44 |
| 104 | 5.47 | Br 88% | 0.54 | 0.62 | 0.30 | 0.49 |
| 105 | 5.55 | Br 73% | 0.26 | 0.26 | 0.12 | 0.22 |
| 106 | 5.72 | Br 84% | 0.14 | 0.21 | 0.19 | 0.18 |
| 107 | 5.78 | Br 84% | 0.17 | 0.31 | 0.18 | 0.22 |
| 108 | 5.83 | Br 52% | 0.05 | 0.10 | 0.27 | 0.14 |
| 109 | 5.90 | Br 95% | 0.22 | 0.23 | 0.11 | 0.19 |
| 110 | 6.25 | Br 54% | 0.22 | −0.16 | 0.10 | 0.05 |
| 111 | 6.26 | Br 50% | 0.23 | −0.15 | 0.10 | 0.06 |
| 112 | 6.75 | Br 44% | 0.03 | −0.06 | 0.12 | 0.03 |
| 113 | 7.14 | Cr 64% | 0.20 | 0.06 | 0.23 | 0.17 |
| 114 | 7.32 | Br 38% | 0.17 | 0.14 | 0.19 | 0.17 |
| 115 | 7.36 | Cr 43% | 0.20 | 0.17 | 0.17 | 0.18 |
| 116 | 7.39 | Br 45% | 0.21 | 0.21 | 0.17 | 0.20 |
| 117 | 7.46 | O 37% | 0.13 | 0.09 | 0.16 | 0.13 |
| 118 | 7.64 | Br 38% | 0.17 | 0.13 | 0.03 | 0.11 |
| 119 | 7.68 | O 38% | 0.15 | 0.19 | 0.24 | 0.19 |
| 120 | 7.79 | O 33% | 0.08 | 0.06 | 0.10 | 0.08 |
| 121 | 7.84 | Cr 38% | 0.10 | 0.08 | 0.19 | 0.12 |
| 122 | 7.95 | Cr 40% | 0.11 | 0.11 | 0.21 | 0.15 |
| 123 | 7.99 | Cr 50% | 0.12 | 0.05 | 0.18 | 0.11 |
| 124 | 8.18 | Cr 40% | 0.07 | 0.06 | 0.15 | 0.10 |
| 125 | 8.44 | Br 40% | 0.06 | 0.04 | 0.13 | 0.07 |
| 126 | 8.55 | Ga 35% | 0.15 | 0.13 | −0.08 | 0.07 |
| 127 | 8.58 | Ga 38% | 0.16 | 0.15 | −0.12 | 0.06 |
| 128 | 8.76 | Cr 35% | 0.19 | 0.09 | 0.10 | 0.13 |
| 129 | 8.94 | Ga 33% | 0.19 | 0.22 | 0.08 | 0.16 |
| 130 | 8.98 | Ga 36% | 0.19 | 0.25 | 0.08 | 0.18 |
| 131 | 9.05 | Ga 33% | 0.20 | 0.25 | 0.10 | 0.18 |
| 132 | 9.17 | Ga 34% | 0.15 | 0.20 | 0.11 | 0.15 |
| 133 | 9.22 | Cr 33% | 0.14 | 0.16 | 0.10 | 0.13 |
| 134 | 9.39 | Cr 39% | 0.15 | 0.17 | 0.15 | 0.15 |
| 135 | 9.55 | Cr 35% | 0.14 | 0.18 | 0.10 | 0.14 |
| 136 | 9.69 | Ga 56% | 0.04 | 0.15 | 0.12 | 0.10 |
| 137 | 10.39 | Ga 43% | 0.06 | 0.05 | −0.05 | 0.02 |
| 138 | 10.47 | Al 51% | −0.04 | 0.04 | −0.22 | −0.07 |
| 139 | 10.50 | Al 56% | −0.06 | 0.04 | −0.16 | −0.06 |
| 140 | 10.81 | Al 77% | −0.02 | 0.02 | −0.36 | −0.12 |
| 141 | 11.91 | Al 73% | 0.10 | 0.06 | −0.25 | −0.03 |
| 142 | 12.92 | Al 79% | 0.08 | 0.12 | 0.01 | 0.07 |
| 143 | 13.09 | Al 62% | 0.12 | 0.05 | 0.18 | 0.12 |
| 144 | 13.14 | Al 61% | 0.13 | 0.05 | 0.16 | 0.11 |
| 145 | 13.68 | Al 74% | −0.02 | 0.10 | −0.05 | 0.01 |
| 146 | 13.70 | Al 77% | −0.02 | 0.11 | −0.01 | 0.02 |
| 147 | 13.88 | Al 77% | −0.02 | 0.14 | 0.06 | 0.06 |
| 148 | 14.26 | O 41% | −0.01 | 0.01 | 0.10 | 0.03 |
| 149 | 16.10 | O 80% | 0.09 | 0.08 | −0.26 | −0.03 |
| 150 | 16.14 | O 80% | 0.07 | 0.11 | −0.27 | −0.03 |
| 151 | 16.56 | O 78% | 0.10 | 0.09 | −0.16 | 0.01 |
| 152 | 17.20 | Al 51% | 0.14 | 0.12 | −0.23 | 0.01 |
| 153 | 22.52 | O 92% | 0.13 | 0.10 | 0.15 | 0.13 |
| 154 | 24.67 | O 82% | 0.12 | 0.10 | 0.17 | 0.13 |
| 155 | 24.79 | O 82% | 0.13 | 0.10 | 0.17 | 0.13 |
| 156 | 26.29 | O 79% | 0.12 | 0.09 | 0.14 | 0.12 |

Over the whole mesh, with the branches numbered by frequency at each wave vector:

| Branch | Range (THz) | Mean γ | Its standard deviation | Heat capacity at 300 K (k) | Mostly |
| --- | --- | --- | --- | --- | --- |
| 1 | 0.09i to 0.45 | 1.67 | 1.42 | 0.979 | Br 69% |
| 2 | 0.12 to 0.49 | 1.02 | 1.39 | 1.000 | Br 68% |
| 3 | 0.18 to 0.54 | 1.11 | 1.29 | 1.000 | Br 68% |
| 4 | 0.42 to 0.59 | 1.08 | 0.95 | 0.999 | Br 65% |
| 5 | 0.47 to 0.63 | 1.21 | 0.81 | 0.999 | Br 62% |
| 6 | 0.52 to 0.66 | 1.31 | 0.67 | 0.999 | Br 59% |
| 7 | 0.59 to 0.73 | 1.33 | 0.61 | 0.999 | Br 57% |
| 8 | 0.65 to 0.77 | 1.63 | 0.60 | 0.999 | Br 55% |
| 9 | 0.73 to 0.82 | 1.67 | 0.66 | 0.999 | Br 61% |
| 10 | 0.76 to 0.86 | 1.83 | 0.61 | 0.999 | Br 65% |
| 11 | 0.82 to 0.91 | 1.87 | 0.47 | 0.998 | Br 65% |
| 12 | 0.85 to 0.95 | 1.89 | 0.48 | 0.998 | Br 65% |
| 13 | 0.89 to 1.01 | 2.03 | 0.52 | 0.998 | Br 68% |
| 14 | 0.91 to 1.04 | 1.89 | 0.48 | 0.998 | Br 66% |
| 15 | 0.94 to 1.11 | 1.54 | 0.48 | 0.998 | Br 58% |
| 16 | 0.97 to 1.14 | 1.45 | 0.33 | 0.998 | Br 69% |
| 17 | 1.02 to 1.16 | 1.54 | 0.30 | 0.997 | Br 72% |
| 18 | 1.06 to 1.18 | 1.63 | 0.39 | 0.997 | Br 65% |
| 19 | 1.13 to 1.21 | 1.81 | 0.27 | 0.997 | Br 76% |
| 20 | 1.16 to 1.24 | 1.72 | 0.27 | 0.997 | Br 76% |
| 21 | 1.20 to 1.27 | 1.67 | 0.22 | 0.997 | Br 76% |
| 22 | 1.21 to 1.28 | 1.63 | 0.25 | 0.997 | Br 76% |
| 23 | 1.24 to 1.32 | 1.56 | 0.36 | 0.996 | Br 76% |
| 24 | 1.27 to 1.36 | 1.45 | 0.35 | 0.996 | Br 74% |
| 25 | 1.31 to 1.41 | 1.22 | 0.33 | 0.996 | Br 74% |
| 26 | 1.33 to 1.44 | 1.12 | 0.27 | 0.996 | Br 78% |
| 27 | 1.37 to 1.46 | 1.16 | 0.33 | 0.996 | Br 81% |
| 28 | 1.41 to 1.49 | 1.28 | 0.21 | 0.996 | Br 82% |
| 29 | 1.44 to 1.51 | 1.28 | 0.18 | 0.995 | Br 83% |
| 30 | 1.46 to 1.54 | 1.24 | 0.20 | 0.995 | Br 81% |
| 31 | 1.48 to 1.56 | 1.25 | 0.17 | 0.995 | Br 79% |
| 32 | 1.51 to 1.60 | 1.35 | 0.23 | 0.995 | Br 78% |
| 33 | 1.55 to 1.62 | 1.54 | 0.15 | 0.995 | Br 79% |
| 34 | 1.59 to 1.65 | 1.58 | 0.14 | 0.994 | Br 78% |
| 35 | 1.63 to 1.67 | 1.64 | 0.13 | 0.994 | Br 80% |
| 36 | 1.65 to 1.70 | 1.74 | 0.11 | 0.994 | Br 81% |
| 37 | 1.67 to 1.72 | 1.80 | 0.13 | 0.994 | Br 83% |
| 38 | 1.68 to 1.75 | 1.82 | 0.15 | 0.994 | Br 79% |
| 39 | 1.72 to 1.80 | 1.80 | 0.19 | 0.994 | Br 82% |
| 40 | 1.75 to 1.86 | 1.82 | 0.19 | 0.993 | Br 86% |
| 41 | 1.80 to 1.89 | 1.71 | 0.25 | 0.993 | Br 89% |
| 42 | 1.85 to 1.94 | 1.51 | 0.20 | 0.992 | Br 89% |
| 43 | 1.92 to 1.98 | 1.20 | 0.11 | 0.992 | Br 86% |
| 44 | 1.98 to 2.04 | 1.22 | 0.11 | 0.991 | Br 88% |
| 45 | 2.00 to 2.09 | 1.24 | 0.13 | 0.991 | Br 84% |
| 46 | 2.06 to 2.23 | 1.11 | 0.12 | 0.990 | Br 80% |
| 47 | 2.22 to 2.30 | 0.58 | 0.08 | 0.989 | Br 70% |
| 48 | 2.28 to 2.37 | 0.53 | 0.08 | 0.989 | Br 69% |
| 49 | 2.31 to 2.39 | 0.43 | 0.10 | 0.988 | Br 75% |
| 50 | 2.39 to 2.44 | 0.44 | 0.09 | 0.988 | Br 76% |
| 51 | 2.42 to 2.48 | 0.44 | 0.08 | 0.987 | Br 76% |
| 52 | 2.47 to 2.52 | 0.49 | 0.07 | 0.987 | Br 78% |
| 53 | 2.50 to 2.57 | 0.48 | 0.05 | 0.986 | Br 77% |
| 54 | 2.52 to 2.60 | 0.45 | 0.10 | 0.986 | Br 78% |
| 55 | 2.61 to 2.65 | 0.44 | 0.08 | 0.985 | Br 80% |
| 56 | 2.63 to 2.67 | 0.38 | 0.08 | 0.985 | Br 81% |
| 57 | 2.65 to 2.71 | 0.48 | 0.06 | 0.985 | Br 82% |
| 58 | 2.69 to 2.73 | 0.43 | 0.07 | 0.984 | Br 81% |
| 59 | 2.72 to 2.75 | 0.54 | 0.06 | 0.984 | Br 80% |
| 60 | 2.74 to 2.79 | 0.56 | 0.05 | 0.984 | Br 83% |
| 61 | 2.77 to 2.83 | 0.53 | 0.06 | 0.983 | Br 86% |
| 62 | 2.82 to 2.87 | 0.69 | 0.07 | 0.983 | Br 85% |
| 63 | 2.85 to 2.89 | 0.74 | 0.07 | 0.983 | Br 85% |
| 64 | 2.90 to 2.96 | 0.41 | 0.04 | 0.982 | Br 84% |
| 65 | 2.93 to 2.99 | 0.45 | 0.05 | 0.982 | Br 84% |
| 66 | 2.97 to 3.03 | 0.38 | 0.09 | 0.981 | Br 83% |
| 67 | 3.02 to 3.05 | 0.39 | 0.07 | 0.981 | Br 82% |
| 68 | 3.05 to 3.08 | 0.35 | 0.04 | 0.980 | Br 82% |
| 69 | 3.12 to 3.15 | 0.40 | 0.06 | 0.979 | Br 85% |
| 70 | 3.14 to 3.18 | 0.37 | 0.08 | 0.979 | Br 86% |
| 71 | 3.18 to 3.22 | 0.30 | 0.05 | 0.978 | Br 84% |
| 72 | 3.21 to 3.23 | 0.39 | 0.06 | 0.978 | Br 85% |
| 73 | 3.22 to 3.27 | 0.24 | 0.06 | 0.978 | Br 85% |
| 74 | 3.26 to 3.29 | 0.27 | 0.03 | 0.977 | Br 85% |
| 75 | 3.30 to 3.37 | 0.33 | 0.05 | 0.977 | Br 85% |
| 76 | 3.37 to 3.40 | 0.43 | 0.03 | 0.976 | Br 84% |
| 77 | 3.42 to 3.49 | 0.40 | 0.02 | 0.975 | Br 84% |
| 78 | 3.48 to 3.52 | 0.46 | 0.02 | 0.974 | Br 86% |
| 79 | 3.50 to 3.53 | 0.45 | 0.02 | 0.974 | Br 86% |
| 80 | 3.54 to 3.56 | 0.53 | 0.02 | 0.974 | Br 88% |
| 81 | 3.65 to 3.68 | 0.48 | 0.03 | 0.972 | Br 91% |
| 82 | 3.67 to 3.73 | 0.67 | 0.05 | 0.971 | Br 93% |
| 83 | 3.75 to 3.79 | 0.56 | 0.08 | 0.970 | Br 87% |
| 84 | 3.79 to 3.84 | 0.44 | 0.11 | 0.969 | Br 87% |
| 85 | 3.84 to 3.87 | 0.48 | 0.04 | 0.969 | Br 89% |
| 86 | 3.91 to 3.95 | 0.32 | 0.02 | 0.968 | Br 92% |
| 87 | 4.16 to 4.18 | 0.32 | 0.03 | 0.964 | Br 82% |
| 88 | 4.20 to 4.24 | 0.36 | 0.04 | 0.963 | Br 89% |
| 89 | 4.24 to 4.28 | 0.44 | 0.02 | 0.962 | Br 90% |
| 90 | 4.26 to 4.32 | 0.40 | 0.03 | 0.962 | Br 88% |
| 91 | 4.33 to 4.38 | 0.32 | 0.04 | 0.961 | Br 87% |
| 92 | 4.39 to 4.44 | 0.22 | 0.04 | 0.959 | Br 83% |
| 93 | 4.45 to 4.51 | 0.33 | 0.04 | 0.958 | Br 85% |
| 94 | 4.52 to 4.54 | 0.21 | 0.02 | 0.957 | Br 86% |
| 95 | 4.60 to 4.63 | 0.24 | 0.02 | 0.956 | Br 88% |
| 96 | 4.65 to 4.67 | 0.23 | 0.02 | 0.955 | Br 85% |
| 97 | 4.81 to 4.84 | 0.59 | 0.01 | 0.952 | Br 68% |
| 98 | 4.85 to 4.89 | 0.48 | 0.01 | 0.951 | Br 73% |
| 99 | 4.99 to 5.01 | 0.41 | 0.01 | 0.948 | Br 94% |
| 100 | 5.01 to 5.03 | 0.47 | 0.02 | 0.948 | Br 89% |
| 101 | 5.12 to 5.15 | 0.51 | 0.01 | 0.946 | Br 68% |
| 102 | 5.17 to 5.20 | 0.49 | 0.01 | 0.945 | Br 69% |
| 103 | 5.37 to 5.43 | 0.43 | 0.01 | 0.940 | Br 84% |
| 104 | 5.43 to 5.48 | 0.48 | 0.01 | 0.939 | Br 87% |
| 105 | 5.54 to 5.55 | 0.21 | 0.01 | 0.937 | Br 74% |
| 106 | 5.72 to 5.74 | 0.19 | 0.01 | 0.933 | Br 84% |
| 107 | 5.74 to 5.78 | 0.20 | 0.01 | 0.932 | Br 84% |
| 108 | 5.83 to 5.84 | 0.15 | 0.00 | 0.931 | Br 52% |
| 109 | 5.89 to 5.90 | 0.18 | 0.01 | 0.929 | Br 96% |
| 110 | 6.25 to 6.26 | 0.05 | 0.00 | 0.921 | Br 53% |
| 111 | 6.26 to 6.26 | 0.06 | 0.00 | 0.920 | Br 51% |
| 112 | 6.75 to 6.77 | 0.03 | 0.00 | 0.908 | Br 43% |
| 113 | 7.14 to 7.16 | 0.17 | 0.00 | 0.898 | Cr 63% |
| 114 | 7.32 to 7.35 | 0.17 | 0.01 | 0.893 | Br 39% |
| 115 | 7.36 to 7.41 | 0.18 | 0.01 | 0.892 | Br 40% |
| 116 | 7.39 to 7.45 | 0.17 | 0.01 | 0.890 | Br 39% |
| 117 | 7.45 to 7.50 | 0.14 | 0.01 | 0.889 | Cr 32% |
| 118 | 7.60 to 7.65 | 0.12 | 0.01 | 0.885 | Br 37% |
| 119 | 7.68 to 7.71 | 0.19 | 0.01 | 0.883 | O 39% |
| 120 | 7.78 to 7.81 | 0.10 | 0.02 | 0.880 | O 37% |
| 121 | 7.81 to 7.86 | 0.12 | 0.02 | 0.879 | Cr 39% |
| 122 | 7.95 to 7.96 | 0.13 | 0.01 | 0.875 | Cr 42% |
| 123 | 7.96 to 8.04 | 0.11 | 0.00 | 0.874 | Cr 48% |
| 124 | 8.17 to 8.22 | 0.10 | 0.01 | 0.869 | Cr 40% |
| 125 | 8.44 to 8.48 | 0.08 | 0.00 | 0.861 | Br 40% |
| 126 | 8.53 to 8.57 | 0.06 | 0.01 | 0.858 | Ga 36% |
| 127 | 8.56 to 8.65 | 0.07 | 0.01 | 0.856 | Ga 37% |
| 128 | 8.75 to 8.77 | 0.13 | 0.00 | 0.851 | Cr 36% |
| 129 | 8.88 to 8.96 | 0.16 | 0.00 | 0.846 | Ga 31% |
| 130 | 8.97 to 9.01 | 0.16 | 0.01 | 0.844 | Ga 39% |
| 131 | 9.00 to 9.06 | 0.17 | 0.01 | 0.843 | Ga 36% |
| 132 | 9.17 to 9.22 | 0.17 | 0.01 | 0.838 | Ga 33% |
| 133 | 9.23 to 9.37 | 0.14 | 0.01 | 0.834 | Cr 35% |
| 134 | 9.37 to 9.46 | 0.15 | 0.01 | 0.831 | Cr 37% |
| 135 | 9.47 to 9.60 | 0.15 | 0.01 | 0.827 | Cr 33% |
| 136 | 9.70 to 9.84 | 0.10 | 0.01 | 0.819 | Ga 51% |
| 137 | 10.38 to 10.40 | 0.03 | 0.01 | 0.799 | Ga 45% |
| 138 | 10.46 to 10.51 | −0.07 | 0.01 | 0.795 | Al 54% |
| 139 | 10.50 to 10.54 | −0.06 | 0.01 | 0.794 | Al 56% |
| 140 | 10.80 to 10.87 | −0.12 | 0.01 | 0.784 | Al 79% |
| 141 | 11.90 to 11.92 | −0.03 | 0.00 | 0.745 | Al 73% |
| 142 | 12.89 to 12.94 | 0.08 | 0.00 | 0.709 | Al 80% |
| 143 | 13.08 to 13.12 | 0.12 | 0.01 | 0.702 | Al 61% |
| 144 | 13.13 to 13.16 | 0.10 | 0.01 | 0.701 | Al 60% |
| 145 | 13.68 to 13.72 | 0.01 | 0.01 | 0.680 | Al 74% |
| 146 | 13.71 to 13.82 | 0.02 | 0.00 | 0.677 | Al 77% |
| 147 | 13.88 to 14.08 | 0.08 | 0.00 | 0.670 | Al 76% |
| 148 | 14.25 to 14.29 | 0.03 | 0.01 | 0.659 | O 40% |
| 149 | 16.01 to 16.18 | −0.03 | 0.00 | 0.593 | O 80% |
| 150 | 16.11 to 16.45 | −0.03 | 0.00 | 0.587 | O 80% |
| 151 | 16.48 to 16.64 | 0.01 | 0.00 | 0.576 | O 83% |
| 152 | 17.04 to 17.28 | 0.01 | 0.00 | 0.555 | Al 56% |
| 153 | 22.52 to 22.59 | 0.13 | 0.00 | 0.373 | O 92% |
| 154 | 24.67 to 24.76 | 0.13 | 0.00 | 0.312 | O 82% |
| 155 | 24.78 to 24.89 | 0.13 | 0.00 | 0.309 | O 81% |
| 156 | 26.29 to 26.36 | 0.12 | 0.00 | 0.271 | O 79% |

#### Expansion to first order

Warming at a fixed cell builds up a thermal pressure, positive in compression, whose slope with temperature is Σ c·γᵢ/V over the modes, where c is a mode's heat capacity. Letting the cell yield turns that into α = S·Σ c·γ/V. At 300 K, Cv = 2.7419 k per atom and V = 28.620 Å³ per atom, so Cv/V = 1.3227 MPa/K.

| Direction | γ, weighted by heat capacity | Thermal pressure's slope (MPa/K) | α (10⁻⁶/K) |
| --- | --- | --- | --- |
| xx | 0.749 | 0.991 | 69.65 |
| yy | 0.577 | 0.763 | −20.93 |
| zz | 0.721 | 0.954 | 67.58 |
| yz | −0.011 | −0.014 | −89.84 |
| xz | 0.015 | 0.020 | 6.88 |
| xy | −0.024 | −0.031 | 11.70 |

The first three add up to a volume coefficient of 116.3×10⁻⁶/K, and the shears are engineering strains. The tensor's principal values are −40.1, 70.0, 86.4×10⁻⁶/K. Zero-point motion alone swells the static cell by 0.52% in volume. The heat capacity at constant pressure adds T·V·α·C·α, which is 0.0737 k per atom at 300 K.

| T (K) | γ = αBV/Cv | α along a (10⁻⁶/K) | along b | along c | α volume | Volume over the static one (%) | Cp (J/(K mol of atoms)) |
| --- | --- | --- | --- | --- | --- | --- | --- |
| 30 | 1.459 | 42.67 | −18.07 | 56.56 | 68.08 | 0.610 | 6.613 |
| 40 | 1.312 | 51.44 | −21.78 | 67.37 | 81.68 | 0.685 | 8.835 |
| 50 | 1.203 | 56.88 | −23.49 | 73.80 | 90.53 | 0.772 | 10.698 |
| 75 | 1.030 | 63.67 | −24.42 | 81.39 | 102.55 | 1.015 | 14.188 |
| 100 | 0.931 | 66.53 | −24.06 | 84.28 | 108.21 | 1.279 | 16.606 |
| 125 | 0.867 | 67.93 | −23.50 | 85.49 | 111.26 | 1.554 | 18.360 |
| 150 | 0.824 | 68.67 | −22.95 | 85.99 | 113.05 | 1.835 | 19.673 |
| 200 | 0.770 | 69.33 | −22.06 | 86.19 | 114.92 | 2.405 | 21.469 |
| 250 | 0.740 | 69.56 | −21.42 | 86.07 | 115.80 | 2.982 | 22.619 |
| 300 | 0.721 | 69.66 | −20.98 | 85.91 | 116.30 | 3.563 | 23.410 |
| 350 | 0.708 | 69.70 | −20.66 | 85.77 | 116.60 | 4.145 | 23.987 |

Under 30 K the mesh is too coarse for the few modes that count. By 400 K the strain from warming has passed 1.7% in the mean or 3% in one direction, and a theory of first order gives no value.

#### The quasi-harmonic approximation over volume

At each of these volumes the cell's shape and the atoms were relaxed in the static potential, and the phonons were calculated again. Energies are in meV per atom, the static one being measured from the static minimum.

| Change (%) | Volume (Å³/atom) | Static energy | Static pressure (GPa) | Lowest mode (THz) | Mean (THz) | Phonons' free energy at 0 K | 300 K | 600 K | 900 K | In the fit |
| --- | --- | --- | --- | --- | --- | --- | --- | --- | --- | --- |
| −3.5 | 27.618 | 1.02 | 0.349 | 0.06i | 5.347 | 33.17 | −37.74 | −189.17 | −379.88 | yes |
| −2.0 | 28.047 | 0.32 | 0.183 | 0.08i | 5.325 | 33.04 | −38.55 | −190.78 | −382.29 | yes |
| −1.0 | 28.333 | 0.08 | 0.087 | 0.09i | 5.312 | 32.95 | −39.10 | −191.86 | −383.90 | yes |
| 0.0 | 28.620 | 0.00 | 0.000 | 0.09i | 5.299 | 32.87 | −39.63 | −192.91 | −385.48 | yes |
| 1.0 | 28.906 | 0.07 | −0.078 | 0.09i | 5.287 | 32.80 | −40.15 | −193.94 | −387.02 | yes |
| 2.0 | 29.192 | 0.28 | −0.149 | 0.09i | 5.276 | 32.73 | −40.66 | −194.96 | −388.54 | yes |
| 3.5 | 29.621 | 0.80 | −0.243 | 0.10i | 5.259 | 32.63 | −41.43 | −196.49 | −390.83 | yes |
| 5.0 | 30.051 | 1.56 | −0.322 | 0.11i | 5.244 | 32.53 | −42.21 | −198.04 | −393.15 | yes |
| 7.0 | 30.623 | 2.87 | −0.410 | 0.11i | 5.226 | 32.42 | −43.17 | −199.93 | −395.97 | yes |
| 9.5 | 31.338 | 4.91 | −0.497 | 0.11i | 5.206 | 32.29 | −44.30 | −202.15 | −399.29 | yes |

Modes that are imaginary or under 0.1 THz are left out of the sums, and take their entropy with them. So the fit uses the longest run of volumes round the static one in which a real lowest mode keeps a third of its frequency, the share that is left out changes by under 0.05%, the cell relaxed, and the results lie on smooth curves.

The static energy is fitted by a third-order Birch–Murnaghan curve, which gives the calculated pressures within 0.01 GPa, and the phonons' free energy by a parabola, which misses it at 300 K by at most 0.029 meV per atom. Their sum F is least at the equilibrium volume. There B = V·∂²F/∂V², α = (∂s/∂V)/B with s the entropy, and Cp = Cv + T·V·B·α².

| T (K) | Volume (Å³/atom) | B (GPa) | α volume (10⁻⁶/K) | The same to first order | Cp (J/(K mol of atoms)) |
| --- | --- | --- | --- | --- | --- |
| 0 | 28.7732 | 8.1 | 0.0 | 0.0 | 0.000 |
| 50 | 28.8513 | 7.9 | 95.9 | 90.5 | 10.738 |
| 75 | 28.9266 | 7.7 | 110.2 | 102.5 | 14.222 |
| 100 | 29.0094 | 7.5 | 118.3 | 108.2 | 16.639 |
| 125 | 29.0978 | 7.3 | 123.8 | 111.3 | 18.396 |
| 150 | 29.1889 | 7.2 | 128.2 | 113.1 | 19.713 |
| 200 | 29.3824 | 6.8 | 135.7 | 114.9 | 21.528 |
| 250 | 29.5880 | 6.4 | 142.6 | 115.8 | 22.708 |
| 300 | 29.8047 | 6.1 | 149.7 | 116.3 | 23.541 |
| 350 | 30.0344 | 5.7 | 157.4 | 116.6 | 24.172 |
| 400 | 30.2781 | 5.3 | 165.7 | none | 24.681 |
| 450 | 30.5367 | 5.0 | 175.0 | none | 25.118 |
| 500 | 30.8130 | 4.6 | 185.5 | none | 25.513 |

By 600 K the least free energy has left the volumes in the fit, and no value is given.

#### Error bars

The first-order calculation was repeated with a supercell of 624 atoms, a mesh of 6×4×4 and strains of ±1.0%. Its lowest mode is 0.10 THz. At 300 K the two runs give the following.

| Run | α along a (10⁻⁶/K) | along b | along c | α volume | γ = αBV/Cv | Static B (GPa) | Cp (J/(K mol of atoms)) | Entropy (J/(K mol of atoms)) |
| --- | --- | --- | --- | --- | --- | --- | --- | --- |
| Main | 69.66 | −20.98 | 85.91 | 116.30 | 0.72 | 8.20 | 23.41 | 40.23 |
| Repeated | 71.83 | −23.17 | 86.26 | 116.93 | 0.73 | 8.24 | 23.43 | 40.24 |

The fit over volume was repeated without an outer volume.

| Fit | B (GPa) | α volume (10⁻⁶/K) |
| --- | --- | --- |
| All volumes | 6.07 | 149.73 |
| Without the smallest | 6.10 | 148.96 |
| Without the largest | 5.86 | 157.25 |

| Value | Source | Arithmetic | Change |
| --- | --- | --- | --- |
| Volume expansion, first order (10⁻⁶/K) | supercell, mesh and strain | 116.93 − 116.30 | 0.63 |
| Volume expansion, first order (10⁻⁶/K) | the two theories | 149.73 − 116.30 | 33.43 |
| Volume expansion, quasi-harmonic over volume (10⁻⁶/K) | the two theories | 116.30 − 149.73 | −33.43 |
| Volume expansion, quasi-harmonic over volume (10⁻⁶/K) | the fit's range | 157.25 − 149.73 | 7.52 |
| Grüneisen parameter, αBV/Cv | supercell, mesh and strain | 0.73 − 0.72 | 0.01 |
| Grüneisen parameter, αBV/Cv | the two theories | 33.43 × 0.0062, which is BV/Cv in 10⁶ K | 0.21 |
| Cp (J/(K mol of atoms)) | supercell, mesh and strain | 23.43 − 23.41 | 0.02 |
| Cp (J/(K mol of atoms)) | the expansion's bar | 2 × 33.44/196.58 × 0.61, which is Cp − Cv; 196.58 is the sum of the principal expansions without their signs | 0.21 |
| Vibrational entropy (J/(K mol of atoms)) | supercell, mesh and strain | 40.24 − 40.23 | 0.01 |
| Static bulk modulus (GPa) | supercell, mesh and strain | 8.24 − 8.20 | 0.04 |
| Bulk modulus, quasi-harmonic over volume (GPa) | the fit's range | 5.86 − 6.07 | −0.21 |

A value's bar is the root of the sum of the squares of its changes, and at least one in the last place that is printed.

### The polymorph's values

| At 300 K | Value | Error bar | The bar covers | Spread among orderings |
| --- | --- | --- | --- | --- |
| Volume expansion, first order (10⁻⁶/K) | 117.6 | ±33.2 | supercell, mesh and strain; the two theories | 0.6 |
| Volume expansion, quasi-harmonic over volume (10⁻⁶/K) | 150.8 | ±33.7 | the two theories; the fit's range | 1.6 |
| Grüneisen parameter, αBV/Cv | 0.72 | ±0.20 | supercell, mesh and strain; the two theories | 0.00 |
| Cp (J/(K mol of atoms)) | 23.42 | ±0.21 | supercell, mesh and strain; the expansion's bar | 0.01 |
| Vibrational entropy (J/(K mol of atoms)) | 40.24 | ±0.02 | supercell, mesh and strain | 0.01 |
| Static bulk modulus (GPa) | 8.1 | ±0.1 | supercell, mesh and strain | 0.0 |
| Bulk modulus, quasi-harmonic over volume (GPa) | 6.0 | ±0.2 | the fit's range | 0.1 |
| Cp (J/(g K)) | 0.334 | ±0.003 | supercell, mesh and strain; the expansion's bar | 0.000 |
| Debye temperature of the hot limit, from the mean square frequency (K) | 450 | not calculated | nothing | 0 |

The linear expansion of ordering F2-15 at 300 K, to first order and in 10⁻⁶/K, is:

| Run | Along a | Along b | Along c | Least principal value | Middle | Greatest |
| --- | --- | --- | --- | --- | --- | --- |
| Main | 5.5 | 9.3 | 60.9 | −39.2 | 70.4 | 86.9 |
| Repeated with other settings | 4.5 | 10.0 | 59.7 | −38.8 | 70.6 | 84.8 |

As a test, six supercells were drawn from the harmonic phonons' own distribution of displacements, with zero-point motion. This is the rms force that the harmonic constants miss in them, as a share of the whole, at the first of 100, 300 and 600 K where it passes 40%. The test's supercell is smaller than the phonons', and has harmonic constants of its own. A large share need not shift an element's mean frequency much.

| T (K) | All atoms of ordering F2-15 | O | Al | Cr | Ga | Br | Ag |
| --- | --- | --- | --- | --- | --- | --- | --- |
| 300 | 29% | 26% | 27% | 24% | 28% | 32% | 55% |

| T (K) | All atoms of ordering F2-3 | O | Al | Cr | Ga | Br | Ag |
| --- | --- | --- | --- | --- | --- | --- | --- |
| 300 | 29% | 24% | 28% | 24% | 27% | 33% | 54% |
| 600 | 42% | 31% | 34% | 34% | 37% | 46% | 71% |

| T (K) | All atoms of ordering F2-20 | O | Al | Cr | Ga | Br | Ag |
| --- | --- | --- | --- | --- | --- | --- | --- |
| 300 | 30% | 23% | 27% | 24% | 28% | 33% | 59% |
| 600 | 41% | 29% | 35% | 30% | 36% | 47% | 70% |

Each error bar is the weighted mean of the orderings' own. No bar covers anharmonicity beyond the quasi-harmonic level or the functional's error. The potential has no spins, so magnetic order, its heat capacity and its coupling to the lattice are left out. With the force constants interpolated between the supercell's own wave vectors, ordering F2-3 has imaginary modes down to 0.13i THz, which are left out of any sum that meets them. At q = (1/8, 1/8, 0) in the conventional cell's reciprocal axes, interpolation gives 0.13i THz, and a supercell that holds that wave vector gives 0.13 THz. So that mode is an artefact of the interpolation. With the force constants interpolated between the supercell's own wave vectors, ordering F2-20 has imaginary modes down to 0.13i THz, which are left out of any sum that meets them. At q = (1/8, 1/8, 0) in the conventional cell's reciprocal axes, interpolation gives 0.13i THz, and a supercell that holds that wave vector gives 0.13 THz. So that mode is an artefact of the interpolation. For Ag in ordering F2-15 55% of the rms force isn't harmonic at 300 K, so that element's motion is rough from there. In ordering F2-3 42% of the rms force at 600 K isn't harmonic, so its values at that temperature and above are rough. For Ag in ordering F2-3 54% of the rms force isn't harmonic at 300 K, so that element's motion is rough from there. In ordering F2-20 41% of the rms force at 600 K isn't harmonic, so its values at that temperature and above are rough. For Ag in ordering F2-20 59% of the rms force isn't harmonic at 300 K, so that element's motion is rough from there. No separate long-range electric term is added to the phonons, so the splitting of longitudinal from transverse optical modes is missing at Γ and rough near it. Values above room temperature assume that the phase survives.

## Thermal conductivity of the lattice of polymorph F2

The phonons here are calculated in the learned interatomic potential that was used for the structure search.

Phonons carry heat in two ways. Each mode travels as a particle until it is scattered, which gives κ = Σ c·v·v·τ/V from its heat capacity c, group velocity v and lifetime τ. Where branches lie closer together than their widths, heat also passes between them like a wave. That second part, the coherence, comes from the terms of the Green–Kubo formula that join two different branches at one wave vector, each weighted by a Lorentzian of their difference in frequency with the sum of their widths. It is negligible in simple crystals, but its share grows with temperature, and it can dominate in large or soft cells. Both need the modes' widths, and so the cubic part of the energy.

Polymorph F2 is an ensemble of orderings. The values are for ordering F2-15 (P1, 52 atoms), ordering F2-3 (P1, 52 atoms) and ordering F2-20 (P1, 52 atoms), which stand for 48%, 35% and 14% of its weight at 300 K, each for itself and for any uncalculated orderings that are assigned to it. Its values are their averages with those weights, scaled to add up to one, at every temperature, and a spread is their weighted standard deviation. Each is a periodic ordering, so disorder within a crystal isn't included.

### Ordering F2-15

The structure (26 atoms in the primitive cell) is at rest in the potential, and its harmonic constants come from a supercell of 1508 atoms.

#### How anharmonic it is

Six supercells were drawn at each temperature from the harmonic phonons' own distribution of displacements, with zero-point motion and without modes under 0.3 THz. The measure is the rms of the force that the harmonic constants miss, over the rms of the whole force. The test's supercell is smaller than the phonons', and has harmonic constants of its own. Perturbation theory is taken here to be rough where that passes 0.4.

| T (K) | All atoms | O | Al | Cr | Ga | Br | Ag |
| --- | --- | --- | --- | --- | --- | --- | --- |
| 100 | 0.198 | 0.188 | 0.230 | 0.165 | 0.181 | 0.186 | 0.323 |
| 300 | 0.294 | 0.257 | 0.265 | 0.241 | 0.283 | 0.317 | 0.546 |
| 600 | 0.381 | 0.288 | 0.356 | 0.294 | 0.362 | 0.411 | 0.664 |

#### Third-order force constants

Each atom of the primitive cell was moved by ±0.03 Å along each axis, together with each atom within 6.88 Å of it, in a supercell of 104 atoms. That took 42,120 supercells. From the force F on a third atom, Φ = −[F(+,+) − F(+,−) − F(−,+) + F(−,−)]/(4h²), where h is the step. The constants were kept for the 28,040 ordered sets of three atoms, the first in the primitive cell, that all lie within that range of one another. They should not depend on the order of the three, and averaging over the orders changed them by 0.34%. They should also sum to zero over any one atom, since moving the whole crystal costs nothing. The cut-off breaks that rule slightly, and restoring it changed them by 0.31%.

#### Widths

A mode decays into two others, or merges with one, at a rate given by the golden rule, and its width is that rate over 2π. The sum runs over a mesh of 224 wave vectors, of which 114 are distinct, with tetrahedra for the conservation of energy. Natural isotopes add a width that doesn't depend on temperature. Widths here are full widths in THz, and a lifetime is τ = 1/(2π × width). These are the optical modes at Γ. The rule fails for a mode that is wider than its frequency, and overstates the isotopes' width in a flat branch. No separate long-range electric term is added to the phonons, so the splitting of longitudinal from transverse optical modes is missing at Γ and rough near it.

| Mode | THz | Width at 100 K | 300 K | 600 K | From isotopes | Lifetime at 300 K (ps) |
| --- | --- | --- | --- | --- | --- | --- |
| 4 | 0.56 | 0.0112 | 0.0350 | 0.0703 | 0.0000 | 4.55 |
| 5 | 0.78 | 0.0118 | 0.0373 | 0.0749 | 0.0001 | 4.27 |
| 6 | 0.88 | 0.0215 | 0.0666 | 0.1337 | 0.0001 | 2.39 |
| 7 | 0.91 | 0.0186 | 0.0586 | 0.1179 | 0.0001 | 2.71 |
| 8 | 0.97 | 0.0201 | 0.0636 | 0.1280 | 0.0001 | 2.50 |
| 9 | 1.05 | 0.0318 | 0.0996 | 0.2002 | 0.0001 | 1.60 |
| 10 | 1.17 | 0.0213 | 0.0670 | 0.1347 | 0.0001 | 2.37 |
| 11 | 1.19 | 0.0239 | 0.0746 | 0.1498 | 0.0002 | 2.13 |
| 12 | 1.32 | 0.0360 | 0.1130 | 0.2271 | 0.0001 | 1.41 |
| 13 | 1.37 | 0.0233 | 0.0730 | 0.1467 | 0.0002 | 2.17 |
| 14 | 1.41 | 0.0245 | 0.0764 | 0.1534 | 0.0003 | 2.08 |
| 15 | 1.47 | 0.0200 | 0.0620 | 0.1244 | 0.0004 | 2.55 |
| 16 | 1.53 | 0.0304 | 0.0947 | 0.1902 | 0.0003 | 1.68 |
| 17 | 1.59 | 0.0290 | 0.0900 | 0.1806 | 0.0010 | 1.75 |
| 18 | 1.64 | 0.0280 | 0.0876 | 0.1760 | 0.0009 | 1.80 |
| 19 | 1.66 | 0.0375 | 0.1161 | 0.2330 | 0.0009 | 1.36 |
| 20 | 1.82 | 0.0442 | 0.1367 | 0.2744 | 0.0002 | 1.16 |
| 21 | 1.92 | 0.0392 | 0.1215 | 0.2440 | 0.0003 | 1.31 |
| 22 | 1.98 | 0.0389 | 0.1199 | 0.2405 | 0.0008 | 1.32 |
| 23 | 2.03 | 0.0290 | 0.0902 | 0.1812 | 0.0003 | 1.76 |
| 24 | 2.34 | 0.1066 | 0.3221 | 0.6449 | 0.0005 | 0.493 |
| 25 | 2.39 | 0.0429 | 0.1302 | 0.2609 | 0.0018 | 1.21 |
| 26 | 2.47 | 0.0337 | 0.1046 | 0.2101 | 0.0014 | 1.50 |
| 27 | 2.54 | 0.0949 | 0.2896 | 0.5805 | 0.0012 | 0.547 |
| 28 | 2.61 | 0.0574 | 0.1733 | 0.3470 | 0.0008 | 0.914 |
| 29 | 2.67 | 0.0749 | 0.2272 | 0.4551 | 0.0012 | 0.697 |
| 30 | 2.75 | 0.0271 | 0.0852 | 0.1716 | 0.0025 | 1.81 |
| 31 | 2.85 | 0.0480 | 0.1465 | 0.2937 | 0.0022 | 1.07 |
| 32 | 2.87 | 0.0339 | 0.1140 | 0.2319 | 0.0010 | 1.38 |
| 33 | 2.95 | 0.0369 | 0.1120 | 0.2245 | 0.0030 | 1.38 |
| 34 | 3.04 | 0.0309 | 0.0949 | 0.1905 | 0.0008 | 1.66 |
| 35 | 3.06 | 0.0288 | 0.0881 | 0.1768 | 0.0016 | 1.77 |
| 36 | 3.16 | 0.0864 | 0.2595 | 0.5196 | 0.0053 | 0.601 |
| 37 | 3.19 | 0.0717 | 0.2168 | 0.4342 | 0.0006 | 0.732 |
| 38 | 3.30 | 0.0262 | 0.0807 | 0.1621 | 0.0011 | 1.95 |
| 39 | 3.41 | 0.0543 | 0.1606 | 0.3211 | 0.0083 | 0.942 |
| 40 | 3.49 | 0.0649 | 0.1918 | 0.3832 | 0.0011 | 0.825 |
| 41 | 3.66 | 0.0411 | 0.1263 | 0.2538 | 0.0045 | 1.22 |
| 42 | 3.86 | 0.0375 | 0.1132 | 0.2269 | 0.0012 | 1.39 |
| 43 | 3.93 | 0.0263 | 0.0830 | 0.1675 | 0.0058 | 1.79 |
| 44 | 4.25 | 0.0435 | 0.1632 | 0.3371 | 0.0065 | 0.938 |
| 45 | 4.32 | 0.0342 | 0.1040 | 0.2089 | 0.0053 | 1.46 |
| 46 | 4.37 | 0.0347 | 0.1117 | 0.2258 | 0.0002 | 1.42 |
| 47 | 4.48 | 0.0249 | 0.0763 | 0.1533 | 0.0073 | 1.90 |
| 48 | 4.63 | 0.0217 | 0.0758 | 0.1553 | 0.0011 | 2.07 |
| 49 | 4.83 | 0.0820 | 0.2396 | 0.4791 | 0.0024 | 0.658 |
| 50 | 5.02 | 0.0429 | 0.1291 | 0.2590 | 0.0382 | 0.951 |
| 51 | 5.20 | 0.0563 | 0.1578 | 0.3137 | 0.0000 | 1.01 |
| 52 | 5.47 | 0.0503 | 0.1418 | 0.2819 | 0.0318 | 0.917 |
| 53 | 5.73 | 0.0287 | 0.0930 | 0.1893 | 0.0008 | 1.70 |
| 54 | 5.78 | 0.0234 | 0.0747 | 0.1529 | 0.0037 | 2.03 |
| 55 | 6.15 | 0.0220 | 0.0748 | 0.1525 | 0.0574 | 1.20 |
| 56 | 6.27 | 0.0428 | 0.1624 | 0.3353 | 0.3376 | 0.318 |
| 57 | 7.35 | 0.0449 | 0.1205 | 0.2386 | 0.0273 | 1.08 |
| 58 | 7.39 | 0.0492 | 0.1328 | 0.2633 | 0.0038 | 1.16 |
| 59 | 7.67 | 0.0258 | 0.0749 | 0.1501 | 0.0009 | 2.10 |
| 60 | 7.70 | 0.0332 | 0.1022 | 0.2058 | 0.0352 | 1.16 |
| 61 | 7.83 | 0.0382 | 0.1080 | 0.2156 | 0.0000 | 1.47 |
| 62 | 8.04 | 0.0260 | 0.0777 | 0.1569 | 0.0325 | 1.45 |
| 63 | 8.42 | 0.0373 | 0.1009 | 0.2023 | 0.0042 | 1.52 |
| 64 | 8.64 | 0.0657 | 0.1679 | 0.3319 | 0.0118 | 0.886 |
| 65 | 8.95 | 0.0299 | 0.0812 | 0.1609 | 0.0384 | 1.33 |
| 66 | 9.13 | 0.0374 | 0.1008 | 0.1997 | 0.0000 | 1.58 |
| 67 | 9.28 | 0.0538 | 0.1377 | 0.2710 | 0.0049 | 1.12 |
| 68 | 9.74 | 0.0150 | 0.0399 | 0.0788 | 0.0851 | 1.27 |
| 69 | 10.49 | 0.1498 | 0.3525 | 0.6877 | 0.0000 | 0.451 |
| 70 | 10.74 | 0.1425 | 0.3510 | 0.6888 | 0.0083 | 0.443 |
| 71 | 12.65 | 0.1016 | 0.2610 | 0.5120 | 0.0000 | 0.610 |
| 72 | 13.07 | 0.0334 | 0.0813 | 0.1589 | 0.0044 | 1.86 |
| 73 | 13.30 | 0.0366 | 0.0956 | 0.1889 | 0.0484 | 1.11 |
| 74 | 13.71 | 0.0369 | 0.0898 | 0.1752 | 0.0000 | 1.77 |
| 75 | 15.91 | 0.0566 | 0.1396 | 0.2732 | 0.0207 | 0.993 |
| 76 | 16.64 | 0.0650 | 0.1540 | 0.3014 | 0.0010 | 1.03 |
| 77 | 24.69 | 0.0294 | 0.0437 | 0.0751 | 0.0000 | 3.64 |
| 78 | 24.85 | 0.0254 | 0.0357 | 0.0602 | 0.0069 | 3.73 |

Over the whole mesh at 300 K, with the branches numbered by frequency and the means weighted by heat capacity:

| Branch | Mean THz | Heat capacity (kJ/(m³ K)) | Mean speed (km/s) | Mean width (THz) | Particle conductivity (mW/(m K)) |
| --- | --- | --- | --- | --- | --- |
| 1 | 0.39 | 18.3 | 0.589 | 0.0193 | 39.1 |
| 2 | 0.48 | 18.5 | 0.656 | 0.0218 | 40.3 |
| 3 | 0.58 | 18.5 | 0.570 | 0.0287 | 28.8 |
| 4 | 0.68 | 18.5 | 0.439 | 0.0375 | 7.6 |
| 5 | 0.80 | 18.5 | 0.394 | 0.0453 | 4.6 |
| 6 | 0.87 | 18.5 | 0.335 | 0.0515 | 2.8 |
| 7 | 0.94 | 18.5 | 0.339 | 0.0562 | 2.8 |
| 8 | 1.03 | 18.5 | 0.340 | 0.0610 | 2.7 |
| 9 | 1.11 | 18.5 | 0.281 | 0.0672 | 1.6 |
| 10 | 1.18 | 18.5 | 0.233 | 0.0688 | 1.2 |
| 11 | 1.24 | 18.5 | 0.220 | 0.0776 | 0.8 |
| 12 | 1.30 | 18.5 | 0.235 | 0.0779 | 1.0 |
| 13 | 1.37 | 18.5 | 0.279 | 0.0774 | 1.6 |
| 14 | 1.43 | 18.5 | 0.318 | 0.0757 | 1.8 |
| 15 | 1.49 | 18.5 | 0.253 | 0.0790 | 1.0 |
| 16 | 1.54 | 18.5 | 0.264 | 0.0857 | 1.0 |
| 17 | 1.60 | 18.4 | 0.179 | 0.0941 | 0.5 |
| 18 | 1.66 | 18.4 | 0.163 | 0.1116 | 0.3 |
| 19 | 1.70 | 18.4 | 0.193 | 0.1195 | 0.4 |
| 20 | 1.76 | 18.4 | 0.291 | 0.1303 | 0.9 |
| 21 | 1.87 | 18.4 | 0.244 | 0.1262 | 0.6 |
| 22 | 1.97 | 18.4 | 0.172 | 0.1357 | 0.2 |
| 23 | 2.08 | 18.4 | 0.348 | 0.1501 | 1.2 |
| 24 | 2.30 | 18.3 | 0.211 | 0.1975 | 0.3 |
| 25 | 2.40 | 18.3 | 0.146 | 0.1162 | 0.2 |
| 26 | 2.48 | 18.3 | 0.161 | 0.1282 | 0.3 |
| 27 | 2.58 | 18.3 | 0.175 | 0.2328 | 0.2 |
| 28 | 2.65 | 18.3 | 0.136 | 0.1948 | 0.1 |
| 29 | 2.70 | 18.3 | 0.177 | 0.1546 | 0.2 |
| 30 | 2.76 | 18.2 | 0.139 | 0.1218 | 0.2 |
| 31 | 2.83 | 18.2 | 0.085 | 0.1303 | 0.1 |
| 32 | 2.92 | 18.2 | 0.192 | 0.1320 | 0.3 |
| 33 | 2.97 | 18.2 | 0.125 | 0.1305 | 0.1 |
| 34 | 3.05 | 18.2 | 0.111 | 0.1184 | 0.1 |
| 35 | 3.12 | 18.2 | 0.151 | 0.1160 | 0.2 |
| 36 | 3.17 | 18.2 | 0.106 | 0.1871 | 0.1 |
| 37 | 3.23 | 18.1 | 0.081 | 0.1578 | 0.0 |
| 38 | 3.35 | 18.1 | 0.132 | 0.1543 | 0.2 |
| 39 | 3.44 | 18.1 | 0.145 | 0.1637 | 0.2 |
| 40 | 3.52 | 18.1 | 0.079 | 0.1886 | 0.0 |
| 41 | 3.69 | 18.0 | 0.115 | 0.1466 | 0.1 |
| 42 | 3.81 | 18.0 | 0.138 | 0.1346 | 0.2 |
| 43 | 3.90 | 18.0 | 0.135 | 0.0918 | 0.3 |
| 44 | 4.23 | 17.9 | 0.159 | 0.1362 | 0.2 |
| 45 | 4.31 | 17.8 | 0.133 | 0.1161 | 0.2 |
| 46 | 4.41 | 17.8 | 0.116 | 0.1169 | 0.1 |
| 47 | 4.47 | 17.8 | 0.120 | 0.0929 | 0.2 |
| 48 | 4.58 | 17.7 | 0.118 | 0.0767 | 0.2 |
| 49 | 4.85 | 17.6 | 0.108 | 0.2089 | 0.1 |
| 50 | 5.01 | 17.6 | 0.056 | 0.1368 | 0.0 |
| 51 | 5.15 | 17.5 | 0.094 | 0.1888 | 0.1 |
| 52 | 5.43 | 17.4 | 0.145 | 0.1601 | 0.2 |
| 53 | 5.70 | 17.3 | 0.082 | 0.1210 | 0.1 |
| 54 | 5.75 | 17.3 | 0.070 | 0.0915 | 0.1 |
| 55 | 6.13 | 17.1 | 0.059 | 0.1361 | 0.0 |
| 56 | 6.26 | 17.1 | 0.020 | 0.3957 | 0.0 |
| 57 | 7.38 | 16.5 | 0.140 | 0.1335 | 0.2 |
| 58 | 7.44 | 16.5 | 0.134 | 0.1500 | 0.1 |
| 59 | 7.69 | 16.4 | 0.053 | 0.1247 | 0.0 |
| 60 | 7.74 | 16.3 | 0.108 | 0.0874 | 0.1 |
| 61 | 7.89 | 16.3 | 0.184 | 0.0880 | 0.5 |
| 62 | 8.05 | 16.2 | 0.174 | 0.1310 | 0.3 |
| 63 | 8.46 | 16.0 | 0.151 | 0.1351 | 0.2 |
| 64 | 8.59 | 15.9 | 0.141 | 0.1991 | 0.1 |
| 65 | 8.98 | 15.7 | 0.176 | 0.1416 | 0.2 |
| 66 | 9.21 | 15.5 | 0.214 | 0.1448 | 0.3 |
| 67 | 9.44 | 15.4 | 0.451 | 0.1038 | 2.1 |
| 68 | 9.81 | 15.2 | 0.331 | 0.1089 | 1.0 |
| 69 | 10.52 | 14.7 | 0.122 | 0.3549 | 0.0 |
| 70 | 10.78 | 14.6 | 0.145 | 0.2276 | 0.1 |
| 71 | 12.83 | 13.2 | 0.493 | 0.1109 | 2.6 |
| 72 | 13.11 | 13.0 | 0.144 | 0.0973 | 0.2 |
| 73 | 13.31 | 12.9 | 0.085 | 0.1169 | 0.1 |
| 74 | 13.82 | 12.5 | 0.305 | 0.1043 | 0.8 |
| 75 | 16.00 | 11.0 | 0.755 | 0.1300 | 4.3 |
| 76 | 16.33 | 10.8 | 0.654 | 0.2108 | 1.6 |
| 77 | 24.77 | 5.8 | 0.252 | 0.1749 | 0.1 |
| 78 | 24.96 | 5.7 | 0.404 | 0.1000 | 0.8 |

The heat capacity comes to 1.32 MJ/(m³ K), and the last column to 0.163 W/(m K). The mean mode moves at 0.21 km/s and has a width of 0.13 THz, against a mean spacing between branches of 25.16/78 = 0.32 THz. Weighted by the particle conductivity, the median speed is 0.92 km/s, the median lifetime 8.6 ps and the median mean free path 7.9 nm.

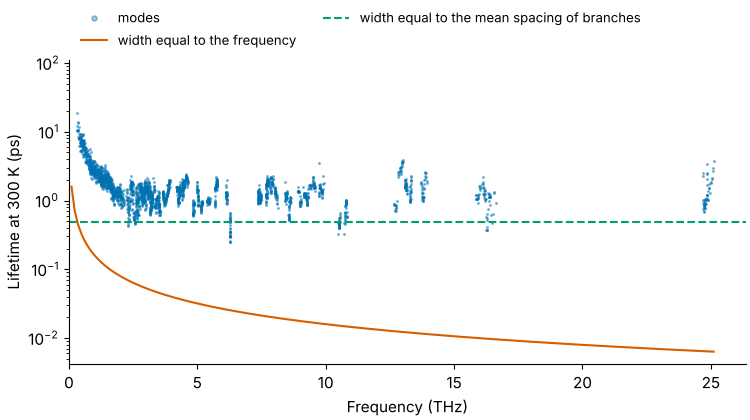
The lifetimes at 300 K of 2,500 modes of ordering F2-15, picked at random from the mesh's distinct wave vectors. Modes below the dashed line overlap their neighbours, as do some above it where branches crowd. Below the solid line a mode would hardly oscillate, and none of those drawn lies there.

#### The conductivity

Conductivities are in W/(m K). x, y and z are the Cartesian axes in which the conventional cell's unit vectors are a = (0.487, 0.873, 0.000), b = (0.616, −0.788, 0.002), c = (−0.164, −0.089, −0.983).

| T (K) | xx | yy | zz | yz | xz | xy | Mean as particles | Mean between branches | Mean in total | Width ÷ frequency, capped at 100%, mean by heat capacity |
| --- | --- | --- | --- | --- | --- | --- | --- | --- | --- | --- |
| 50 | 0.840 | 1.134 | 0.982 | 0.247 | 0.095 | 0.156 | 0.960 | 0.025 | 0.986 | 0.8% |
| 100 | 0.435 | 0.580 | 0.510 | 0.123 | 0.056 | 0.090 | 0.456 | 0.052 | 0.508 | 1.5% |
| 150 | 0.325 | 0.426 | 0.380 | 0.087 | 0.047 | 0.073 | 0.308 | 0.069 | 0.377 | 2.1% |
| 200 | 0.276 | 0.354 | 0.324 | 0.070 | 0.044 | 0.066 | 0.236 | 0.082 | 0.318 | 2.8% |
| 300 | 0.233 | 0.286 | 0.273 | 0.054 | 0.041 | 0.057 | 0.163 | 0.101 | 0.264 | 4.0% |
| 400 | 0.216 | 0.254 | 0.251 | 0.046 | 0.040 | 0.052 | 0.125 | 0.115 | 0.240 | 5.2% |
| 500 | 0.208 | 0.237 | 0.239 | 0.041 | 0.039 | 0.049 | 0.102 | 0.126 | 0.228 | 6.4% |
| 600 | 0.205 | 0.227 | 0.233 | 0.037 | 0.038 | 0.046 | 0.086 | 0.136 | 0.221 | 7.6% |
| 750 | 0.204 | 0.219 | 0.229 | 0.034 | 0.037 | 0.044 | 0.069 | 0.148 | 0.217 | 9.5% |
| 900 | 0.206 | 0.216 | 0.228 | 0.031 | 0.036 | 0.042 | 0.058 | 0.158 | 0.217 | 11.4% |

At 300 K the principal values are 0.196, 0.226 and 0.370, and the terms between branches give 38% of the mean. From 300 to 600 K the mean goes as T to the power −0.25, where particles with a classical heat capacity would give −1. The value at 50 K hangs on few modes, and is the least sure.

With the heat capacity C, the mean conductivity gives the diffusivity κ/C, which sets how fast a change of temperature spreads, and the effusivity √(κC), which sets how much heat a surface takes up.

| T (K) | κ (W/(m K)) | C (MJ/(m³ K)) | Diffusivity (mm²/s) | Effusivity (W √s/(m² K)) |
| --- | --- | --- | --- | --- |
| 100 | 0.508 | 0.952 | 0.534 | 700 |
| 300 | 0.264 | 1.32 | 0.200 | 590 |
| 600 | 0.221 | 1.41 | 0.157 | 560 |

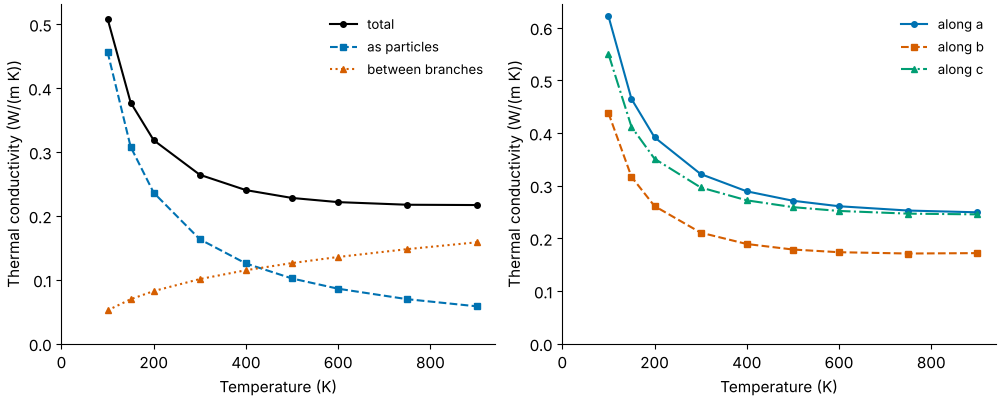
The lattice's thermal conductivity of ordering F2-15, from the first run (on a mesh, with Lorentzian lines), as the mean over directions with its two parts (left), and in total along the conventional cell's axes (right).

#### Which phonons carry it

| Frequency (THz) | Particle conductivity at 300 K (mW/(m K)) |
| --- | --- |
| 0.00 to 1.26 | 132.1 |
| 1.26 to 2.52 | 11.3 |
| 2.52 to 3.77 | 2.2 |
| 3.77 to 5.03 | 1.4 |
| 5.03 to 6.29 | 0.4 |
| 6.29 to 7.55 | 0.3 |
| 7.55 to 8.80 | 1.2 |
| 8.80 to 10.06 | 3.7 |
| 10.06 to 11.32 | 0.1 |
| 11.32 to 12.58 | 0.0 |
| 12.58 to 13.83 | 3.2 |
| 13.83 to 15.09 | 0.4 |
| 15.09 to 16.35 | 4.9 |
| 16.35 to 17.61 | 1.0 |
| 17.61 to 18.87 | 0.0 |
| 18.87 to 20.12 | 0.0 |
| 20.12 to 21.38 | 0.0 |
| 21.38 to 22.64 | 0.0 |
| 22.64 to 23.90 | 0.0 |
| 23.90 to 25.15 | 0.9 |

| Mean free path up to (nm) | Share of the particle conductivity |
| --- | --- |
| 0.12 | 0.4% |
| 0.24 | 2.4% |
| 0.48 | 6.7% |
| 0.96 | 14.2% |
| 1.9 | 25.0% |
| 3.9 | 37.3% |
| 7.7 | 49.4% |
| 15 | 65.9% |
| 31 | 84.1% |

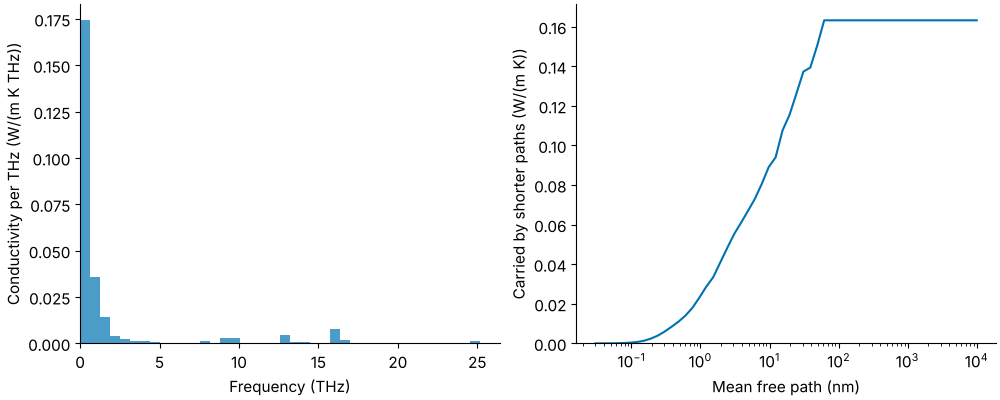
Which phonons of ordering F2-15 carry the particle part of the conductivity at 300 K, by frequency (left) and accumulated over mean free path (right). Half of it comes from under 0.4 THz, and half from paths shorter than 7.9 nm.

Walls a distance L apart add a rate of about v/L to each mode. This is the mean conductivity with them, taking the terms between branches as unchanged, beside that of an isotopically pure crystal.

| T (K) | Large crystal | L = 10 nm | L = 30 nm | L = 100 nm | L = 1,000 nm | No isotopes |
| --- | --- | --- | --- | --- | --- | --- |
| 100 | 0.508 | 0.207 | 0.290 | 0.384 | 0.487 | 0.513 |
| 300 | 0.264 | 0.193 | 0.222 | 0.245 | 0.262 | 0.269 |
| 600 | 0.221 | 0.195 | 0.208 | 0.216 | 0.221 | 0.225 |

#### Convergence

At 300 K, as means over directions in W/(m K):

| Run | Wave vectors | Range of the constants (Å) | As particles | Between branches | Total |
| --- | --- | --- | --- | --- | --- |
| Main | 224 | 6.88 | 0.163 | 0.101 | 0.264 |
| Coarser mesh | 90 | 6.88 | 0.147 | 0.100 | 0.247 |
| Coarser mesh and shorter range | 90 | 5.64 | 0.132 | 0.103 | 0.235 |

The runs' differences give an error bar on the mean at 300 K. Where the finer mesh gives more, what a mesh misses is taken to go as its spacing.

| Source | Arithmetic | Change (W/(m K)) |
| --- | --- | --- |
| Mesh, carried on to an endless one | (0.264 − 0.247)/(∛(224/90) − 1) | 0.048 |
| Range of the constants | 0.235 − 0.247 | −0.012 |

The root of the sum of their squares is 0.049 W/(m K).

A finite mesh misses the longest sound waves, and relaxation times treat collisions that keep the crystal momentum as if they resisted the flow. Both tend to make the value too low, and leaving out four-phonon scattering and defects makes it too high.

### Ordering F2-3

The structure (52 atoms in the primitive cell) is at rest in the potential, and its harmonic constants come from a supercell of 1560 atoms.

#### How anharmonic it is

Six supercells were drawn at each temperature from the harmonic phonons' own distribution of displacements, with zero-point motion and without modes under 0.3 THz. The measure is the rms of the force that the harmonic constants miss, over the rms of the whole force. The test's supercell is smaller than the phonons', and has harmonic constants of its own. Perturbation theory is taken here to be rough where that passes 0.4.

| T (K) | All atoms | O | Al | Cr | Ga | Br | Ag |
| --- | --- | --- | --- | --- | --- | --- | --- |
| 100 | 0.185 | 0.170 | 0.184 | 0.147 | 0.194 | 0.197 | 0.360 |
| 300 | 0.292 | 0.236 | 0.280 | 0.241 | 0.270 | 0.332 | 0.537 |
| 600 | 0.424 | 0.312 | 0.338 | 0.338 | 0.367 | 0.460 | 0.712 |

#### Third-order force constants

Each atom of the primitive cell was moved by ±0.03 Å along each axis, together with each atom within 6.89 Å of it, in a supercell of 104 atoms. That took 84,384 supercells. From the force F on a third atom, Φ = −[F(+,+) − F(+,−) − F(−,+) + F(−,−)]/(4h²), where h is the step. The constants were kept for the 56,326 ordered sets of three atoms, the first in the primitive cell, that all lie within that range of one another. They should not depend on the order of the three, and averaging over the orders changed them by 0.33%. They should also sum to zero over any one atom, since moving the whole crystal costs nothing. The cut-off breaks that rule slightly, and restoring it changed them by 0.31%.

#### Widths

A mode decays into two others, or merges with one, at a rate given by the golden rule, and its width is that rate over 2π. The sum runs over a mesh of 80 wave vectors, of which 42 are distinct, with tetrahedra for the conservation of energy. Natural isotopes add a width that doesn't depend on temperature. Widths here are full widths in THz, and a lifetime is τ = 1/(2π × width). These are the optical modes at Γ. The rule fails for a mode that is wider than its frequency, and overstates the isotopes' width in a flat branch. No separate long-range electric term is added to the phonons, so the splitting of longitudinal from transverse optical modes is missing at Γ and rough near it.

| Mode | THz | Width at 100 K | 300 K | 600 K | From isotopes | Lifetime at 300 K (ps) |
| --- | --- | --- | --- | --- | --- | --- |
| 4 | 0.47 | 0.0073 | 0.0229 | 0.0460 | 0.0000 | 6.95 |
| 5 | 0.53 | 0.0100 | 0.0311 | 0.0624 | 0.0000 | 5.12 |
| 6 | 0.57 | 0.0104 | 0.0326 | 0.0655 | 0.0000 | 4.88 |
| 7 | 0.68 | 0.0109 | 0.0341 | 0.0684 | 0.0000 | 4.67 |
| 8 | 0.77 | 0.0143 | 0.0442 | 0.0886 | 0.0000 | 3.60 |
| 9 | 0.79 | 0.0128 | 0.0409 | 0.0823 | 0.0001 | 3.89 |
| 10 | 0.79 | 0.0121 | 0.0385 | 0.0774 | 0.0000 | 4.13 |
| 11 | 0.82 | 0.0119 | 0.0376 | 0.0756 | 0.0001 | 4.22 |
| 12 | 0.87 | 0.0213 | 0.0660 | 0.1325 | 0.0001 | 2.41 |
| 13 | 0.90 | 0.0162 | 0.0510 | 0.1025 | 0.0001 | 3.11 |
| 14 | 0.96 | 0.0197 | 0.0608 | 0.1220 | 0.0001 | 2.61 |
| 15 | 0.97 | 0.0152 | 0.0481 | 0.0967 | 0.0001 | 3.30 |
| 16 | 1.04 | 0.0195 | 0.0610 | 0.1226 | 0.0001 | 2.60 |
| 17 | 1.05 | 0.0290 | 0.0905 | 0.1818 | 0.0001 | 1.76 |
| 18 | 1.11 | 0.0212 | 0.0673 | 0.1354 | 0.0001 | 2.36 |
| 19 | 1.18 | 0.0189 | 0.0593 | 0.1192 | 0.0001 | 2.68 |
| 20 | 1.19 | 0.0270 | 0.0840 | 0.1685 | 0.0001 | 1.89 |
| 21 | 1.23 | 0.0245 | 0.0768 | 0.1542 | 0.0002 | 2.07 |
| 22 | 1.25 | 0.0208 | 0.0652 | 0.1309 | 0.0003 | 2.43 |
| 23 | 1.33 | 0.0321 | 0.1008 | 0.2025 | 0.0001 | 1.58 |
| 24 | 1.35 | 0.0198 | 0.0611 | 0.1225 | 0.0001 | 2.60 |
| 25 | 1.37 | 0.0247 | 0.0778 | 0.1564 | 0.0002 | 2.04 |
| 26 | 1.39 | 0.0195 | 0.0607 | 0.1220 | 0.0003 | 2.61 |
| 27 | 1.41 | 0.0229 | 0.0715 | 0.1437 | 0.0003 | 2.22 |
| 28 | 1.45 | 0.0181 | 0.0564 | 0.1134 | 0.0004 | 2.80 |
| 29 | 1.47 | 0.0190 | 0.0591 | 0.1186 | 0.0004 | 2.68 |
| 30 | 1.52 | 0.0268 | 0.0836 | 0.1680 | 0.0004 | 1.89 |
| 31 | 1.54 | 0.0252 | 0.0796 | 0.1601 | 0.0002 | 1.99 |
| 32 | 1.59 | 0.0275 | 0.0862 | 0.1733 | 0.0012 | 1.82 |
| 33 | 1.60 | 0.0380 | 0.1205 | 0.2425 | 0.0003 | 1.32 |
| 34 | 1.61 | 0.0305 | 0.0952 | 0.1913 | 0.0008 | 1.66 |
| 35 | 1.63 | 0.0394 | 0.1232 | 0.2473 | 0.0006 | 1.29 |
| 36 | 1.65 | 0.0372 | 0.1142 | 0.2291 | 0.0010 | 1.38 |
| 37 | 1.66 | 0.0360 | 0.1118 | 0.2245 | 0.0006 | 1.42 |
| 38 | 1.71 | 0.0523 | 0.1652 | 0.3322 | 0.0004 | 0.961 |
| 39 | 1.76 | 0.0329 | 0.1011 | 0.2027 | 0.0004 | 1.57 |
| 40 | 1.81 | 0.0384 | 0.1178 | 0.2363 | 0.0002 | 1.35 |
| 41 | 1.81 | 0.0313 | 0.0961 | 0.1926 | 0.0002 | 1.65 |
| 42 | 1.90 | 0.0376 | 0.1156 | 0.2321 | 0.0008 | 1.37 |
| 43 | 1.99 | 0.0434 | 0.1352 | 0.2719 | 0.0004 | 1.17 |
| 44 | 2.02 | 0.0308 | 0.0954 | 0.1915 | 0.0004 | 1.66 |
| 45 | 2.05 | 0.0561 | 0.1731 | 0.3473 | 0.0005 | 0.917 |
| 46 | 2.09 | 0.0582 | 0.1792 | 0.3595 | 0.0004 | 0.886 |
| 47 | 2.30 | 0.0440 | 0.1355 | 0.2718 | 0.0005 | 1.17 |
| 48 | 2.34 | 0.0402 | 0.1249 | 0.2511 | 0.0005 | 1.27 |
| 49 | 2.40 | 0.0554 | 0.1688 | 0.3382 | 0.0043 | 0.920 |
| 50 | 2.41 | 0.0500 | 0.1517 | 0.3038 | 0.0006 | 1.05 |
| 51 | 2.48 | 0.0384 | 0.1228 | 0.2478 | 0.0002 | 1.29 |
| 52 | 2.54 | 0.0442 | 0.1344 | 0.2692 | 0.0034 | 1.16 |
| 53 | 2.58 | 0.0901 | 0.2745 | 0.5501 | 0.0011 | 0.578 |
| 54 | 2.62 | 0.0411 | 0.1261 | 0.2528 | 0.0006 | 1.26 |
| 55 | 2.64 | 0.0458 | 0.1397 | 0.2800 | 0.0021 | 1.12 |
| 56 | 2.67 | 0.0675 | 0.2059 | 0.4126 | 0.0015 | 0.767 |
| 57 | 2.67 | 0.0448 | 0.1360 | 0.2723 | 0.0007 | 1.16 |
| 58 | 2.71 | 0.0547 | 0.1678 | 0.3367 | 0.0022 | 0.936 |
| 59 | 2.76 | 0.0294 | 0.0919 | 0.1847 | 0.0009 | 1.72 |
| 60 | 2.79 | 0.0548 | 0.1683 | 0.3376 | 0.0036 | 0.926 |
| 61 | 2.83 | 0.0470 | 0.1424 | 0.2854 | 0.0008 | 1.11 |
| 62 | 2.86 | 0.0481 | 0.1462 | 0.2930 | 0.0011 | 1.08 |
| 63 | 2.89 | 0.0383 | 0.1229 | 0.2483 | 0.0023 | 1.27 |
| 64 | 2.90 | 0.0571 | 0.1738 | 0.3488 | 0.0041 | 0.895 |
| 65 | 2.93 | 0.0430 | 0.1313 | 0.2637 | 0.0018 | 1.20 |
| 66 | 3.00 | 0.0346 | 0.1048 | 0.2100 | 0.0022 | 1.49 |
| 67 | 3.03 | 0.0557 | 0.1672 | 0.3346 | 0.0004 | 0.950 |
| 68 | 3.05 | 0.0265 | 0.0825 | 0.1666 | 0.0035 | 1.85 |
| 69 | 3.11 | 0.0556 | 0.1751 | 0.3525 | 0.0023 | 0.897 |
| 70 | 3.13 | 0.0500 | 0.1518 | 0.3041 | 0.0019 | 1.04 |
| 71 | 3.15 | 0.0836 | 0.2508 | 0.5020 | 0.0025 | 0.628 |
| 72 | 3.17 | 0.0384 | 0.1144 | 0.2289 | 0.0019 | 1.37 |
| 73 | 3.21 | 0.0670 | 0.1994 | 0.3988 | 0.0005 | 0.796 |
| 74 | 3.25 | 0.0373 | 0.1119 | 0.2240 | 0.0033 | 1.38 |
| 75 | 3.29 | 0.0340 | 0.1034 | 0.2075 | 0.0013 | 1.52 |
| 76 | 3.36 | 0.0647 | 0.1911 | 0.3820 | 0.0062 | 0.807 |
| 77 | 3.40 | 0.0680 | 0.2022 | 0.4046 | 0.0009 | 0.784 |
| 78 | 3.41 | 0.0560 | 0.1656 | 0.3311 | 0.0000 | 0.961 |
| 79 | 3.49 | 0.0448 | 0.1350 | 0.2705 | 0.0046 | 1.14 |
| 80 | 3.55 | 0.0581 | 0.1717 | 0.3432 | 0.0000 | 0.927 |
| 81 | 3.64 | 0.0407 | 0.1386 | 0.2835 | 0.0046 | 1.11 |
| 82 | 3.72 | 0.0572 | 0.1745 | 0.3499 | 0.0039 | 0.892 |
| 83 | 3.77 | 0.0413 | 0.1264 | 0.2536 | 0.0048 | 1.21 |
| 84 | 3.81 | 0.0301 | 0.0956 | 0.1927 | 0.0000 | 1.66 |
| 85 | 3.87 | 0.0348 | 0.1047 | 0.2096 | 0.0061 | 1.44 |
| 86 | 3.94 | 0.0254 | 0.0805 | 0.1621 | 0.0104 | 1.75 |
| 87 | 4.18 | 0.0326 | 0.0999 | 0.2005 | 0.0112 | 1.43 |
| 88 | 4.19 | 0.0254 | 0.0824 | 0.1667 | 0.0000 | 1.93 |
| 89 | 4.27 | 0.0259 | 0.0839 | 0.1697 | 0.0035 | 1.82 |
| 90 | 4.30 | 0.0317 | 0.0981 | 0.1972 | 0.0269 | 1.27 |
| 91 | 4.34 | 0.0284 | 0.0864 | 0.1735 | 0.0010 | 1.82 |
| 92 | 4.43 | 0.0316 | 0.0955 | 0.1914 | 0.0035 | 1.61 |
| 93 | 4.45 | 0.0282 | 0.0848 | 0.1699 | 0.0046 | 1.78 |
| 94 | 4.51 | 0.0263 | 0.0829 | 0.1670 | 0.0200 | 1.55 |
| 95 | 4.64 | 0.0287 | 0.0886 | 0.1786 | 0.0006 | 1.78 |
| 96 | 4.66 | 0.0229 | 0.0709 | 0.1429 | 0.0014 | 2.20 |
| 97 | 4.82 | 0.0596 | 0.1742 | 0.3487 | 0.0003 | 0.912 |
| 98 | 4.86 | 0.0528 | 0.1536 | 0.3068 | 0.0000 | 1.04 |
| 99 | 5.00 | 0.0240 | 0.0773 | 0.1566 | 0.0466 | 1.28 |
| 100 | 5.02 | 0.0407 | 0.1255 | 0.2527 | 0.0910 | 0.735 |
| 101 | 5.14 | 0.0714 | 0.1998 | 0.3975 | 0.0002 | 0.796 |
| 102 | 5.20 | 0.0525 | 0.1483 | 0.2952 | 0.0000 | 1.07 |
| 103 | 5.38 | 0.0615 | 0.1723 | 0.3426 | 0.0080 | 0.883 |
| 104 | 5.47 | 0.0513 | 0.1455 | 0.2894 | 0.0223 | 0.949 |
| 105 | 5.55 | 0.0355 | 0.1071 | 0.2150 | 0.0932 | 0.795 |
| 106 | 5.69 | 0.0364 | 0.1061 | 0.2123 | 0.0000 | 1.50 |
| 107 | 5.73 | 0.0269 | 0.0859 | 0.1742 | 0.0006 | 1.84 |
| 108 | 5.84 | 0.0232 | 0.0704 | 0.1413 | 0.0000 | 2.26 |
| 109 | 5.91 | 0.0203 | 0.0645 | 0.1315 | 0.0088 | 2.17 |
| 110 | 6.12 | 0.0218 | 0.0745 | 0.1522 | 0.0070 | 1.95 |
| 111 | 6.16 | 0.0200 | 0.0620 | 0.1249 | 0.0490 | 1.43 |
| 112 | 6.76 | 0.0564 | 0.2352 | 0.4912 | 0.0664 | 0.528 |
| 113 | 7.14 | 0.0359 | 0.0973 | 0.1928 | 0.0000 | 1.64 |
| 114 | 7.32 | 0.0268 | 0.0798 | 0.1602 | 0.0004 | 1.98 |
| 115 | 7.38 | 0.0377 | 0.1056 | 0.2104 | 0.0168 | 1.30 |
| 116 | 7.43 | 0.0362 | 0.1001 | 0.1990 | 0.0182 | 1.35 |
| 117 | 7.48 | 0.0377 | 0.1007 | 0.1993 | 0.0430 | 1.11 |
| 118 | 7.65 | 0.0384 | 0.1106 | 0.2209 | 0.0287 | 1.14 |
| 119 | 7.67 | 0.0221 | 0.0684 | 0.1378 | 0.0100 | 2.03 |
| 120 | 7.76 | 0.0281 | 0.0822 | 0.1653 | 0.0000 | 1.94 |
| 121 | 7.83 | 0.0232 | 0.0754 | 0.1533 | 0.0236 | 1.61 |
| 122 | 7.87 | 0.0599 | 0.1555 | 0.3067 | 0.0000 | 1.02 |
| 123 | 7.96 | 0.0196 | 0.0679 | 0.1412 | 0.0210 | 1.79 |
| 124 | 8.15 | 0.0283 | 0.0799 | 0.1603 | 0.0612 | 1.13 |
| 125 | 8.41 | 0.0166 | 0.0528 | 0.1082 | 0.0164 | 2.30 |
| 126 | 8.44 | 0.0304 | 0.0808 | 0.1603 | 0.0141 | 1.68 |
| 127 | 8.51 | 0.0315 | 0.0843 | 0.1675 | 0.0368 | 1.31 |
| 128 | 8.75 | 0.0416 | 0.1117 | 0.2212 | 0.1561 | 0.594 |
| 129 | 8.97 | 0.0318 | 0.0882 | 0.1759 | 0.0536 | 1.12 |
| 130 | 9.11 | 0.0428 | 0.1228 | 0.2463 | 0.0000 | 1.30 |
| 131 | 9.16 | 0.0242 | 0.0778 | 0.1601 | 0.0305 | 1.47 |
| 132 | 9.24 | 0.0568 | 0.1536 | 0.3053 | 0.0342 | 0.847 |
| 133 | 9.44 | 0.0383 | 0.1054 | 0.2096 | 0.0239 | 1.23 |
| 134 | 9.69 | 0.0228 | 0.0596 | 0.1176 | 0.1448 | 0.778 |
| 135 | 9.71 | 0.0209 | 0.0624 | 0.1266 | 0.0873 | 1.06 |
| 136 | 9.83 | 0.0239 | 0.0632 | 0.1249 | 0.0000 | 2.52 |
| 137 | 10.40 | 0.0777 | 0.1934 | 0.3794 | the rule fails | none |
| 138 | 10.70 | 0.0634 | 0.1584 | 0.3109 | 0.0000 | 1.00 |
| 139 | 10.80 | 0.0547 | 0.1483 | 0.2954 | 0.0243 | 0.922 |
| 140 | 10.91 | 0.0487 | 0.1486 | 0.2998 | 0.0053 | 1.03 |
| 141 | 11.91 | 0.0269 | 0.0803 | 0.1618 | 0.0047 | 1.87 |
| 142 | 12.65 | 0.0814 | 0.2099 | 0.4125 | 0.0000 | 0.758 |
| 143 | 12.94 | 0.0438 | 0.1147 | 0.2258 | 0.0031 | 1.35 |
| 144 | 12.98 | 0.0203 | 0.0507 | 0.1003 | 0.0026 | 2.99 |
| 145 | 13.27 | 0.0298 | 0.0762 | 0.1500 | 0.0290 | 1.51 |
| 146 | 13.29 | 0.0251 | 0.0715 | 0.1431 | 0.0243 | 1.66 |
| 147 | 13.78 | 0.0856 | 0.2067 | 0.4033 | 0.0000 | 0.770 |
| 148 | 14.22 | 0.0110 | 0.0312 | 0.0624 | 0.0731 | 1.53 |
| 149 | 16.03 | 0.0338 | 0.0789 | 0.1534 | 0.0580 | 1.16 |
| 150 | 16.10 | 0.0542 | 0.1246 | 0.2407 | 0.0440 | 0.944 |
| 151 | 16.55 | 0.0513 | 0.1101 | 0.2133 | 0.0798 | 0.838 |
| 152 | 17.20 | 0.1461 | 0.2640 | 0.4872 | 0.0041 | 0.594 |
| 153 | 22.54 | 0.0002 | 0.0005 | 0.0009 | 0.0000 | 353 |
| 154 | 24.85 | 0.0092 | 0.0129 | 0.0218 | 0.0000 | 12.3 |
| 155 | 24.98 | 0.0306 | 0.0427 | 0.0717 | 0.0749 | 1.35 |
| 156 | 26.31 | 0.0027 | 0.0038 | 0.0063 | 0.0000 | 42.2 |

Over the whole mesh at 300 K, with the branches numbered by frequency and the means weighted by heat capacity:

| Branch | Mean THz | Heat capacity (kJ/(m³ K)) | Mean speed (km/s) | Mean width (THz) | Particle conductivity (mW/(m K)) |
| --- | --- | --- | --- | --- | --- |
| 1 | 0.32 | 9.2 | 0.756 | 0.0138 | 37.0 |
| 2 | 0.41 | 9.1 | 0.701 | 0.0179 | 34.8 |
| 3 | 0.46 | 9.1 | 0.646 | 0.0205 | 22.0 |
| 4 | 0.51 | 9.3 | 0.495 | 0.0236 | 6.5 |
| 5 | 0.57 | 9.3 | 0.464 | 0.0269 | 5.6 |
| 6 | 0.60 | 9.3 | 0.435 | 0.0289 | 4.0 |
| 7 | 0.67 | 9.3 | 0.437 | 0.0329 | 3.6 |
| 8 | 0.72 | 9.3 | 0.440 | 0.0375 | 3.4 |
| 9 | 0.78 | 9.3 | 0.357 | 0.0445 | 1.8 |
| 10 | 0.82 | 9.3 | 0.330 | 0.0455 | 1.6 |
| 11 | 0.86 | 9.3 | 0.304 | 0.0504 | 1.3 |
| 12 | 0.89 | 9.3 | 0.302 | 0.0515 | 1.4 |
| 13 | 0.93 | 9.3 | 0.281 | 0.0527 | 1.0 |
| 14 | 0.96 | 9.3 | 0.374 | 0.0533 | 1.7 |
| 15 | 1.00 | 9.2 | 0.313 | 0.0565 | 1.2 |
| 16 | 1.06 | 9.2 | 0.347 | 0.0601 | 1.4 |
| 17 | 1.10 | 9.2 | 0.267 | 0.0635 | 0.7 |
| 18 | 1.13 | 9.2 | 0.259 | 0.0644 | 0.8 |
| 19 | 1.17 | 9.2 | 0.258 | 0.0687 | 0.6 |
| 20 | 1.20 | 9.2 | 0.185 | 0.0680 | 0.3 |
| 21 | 1.23 | 9.2 | 0.175 | 0.0716 | 0.3 |
| 22 | 1.25 | 9.2 | 0.213 | 0.0691 | 0.5 |
| 23 | 1.29 | 9.2 | 0.217 | 0.0750 | 0.4 |
| 24 | 1.31 | 9.2 | 0.240 | 0.0769 | 0.5 |
| 25 | 1.35 | 9.2 | 0.235 | 0.0772 | 0.6 |
| 26 | 1.38 | 9.2 | 0.378 | 0.0684 | 1.7 |
| 27 | 1.41 | 9.2 | 0.235 | 0.0712 | 0.6 |
| 28 | 1.44 | 9.2 | 0.197 | 0.0714 | 0.4 |
| 29 | 1.47 | 9.2 | 0.188 | 0.0732 | 0.3 |
| 30 | 1.49 | 9.2 | 0.242 | 0.0769 | 0.5 |
| 31 | 1.52 | 9.2 | 0.241 | 0.0798 | 0.4 |
| 32 | 1.56 | 9.2 | 0.225 | 0.0853 | 0.4 |
| 33 | 1.58 | 9.2 | 0.129 | 0.0892 | 0.1 |
| 34 | 1.61 | 9.2 | 0.192 | 0.0957 | 0.3 |
| 35 | 1.63 | 9.2 | 0.169 | 0.0998 | 0.2 |
| 36 | 1.65 | 9.2 | 0.153 | 0.1094 | 0.1 |
| 37 | 1.68 | 9.2 | 0.145 | 0.1106 | 0.1 |
| 38 | 1.70 | 9.2 | 0.196 | 0.1254 | 0.2 |
| 39 | 1.74 | 9.2 | 0.219 | 0.1292 | 0.3 |
| 40 | 1.78 | 9.2 | 0.277 | 0.1193 | 0.4 |
| 41 | 1.84 | 9.2 | 0.195 | 0.1212 | 0.2 |
| 42 | 1.89 | 9.2 | 0.191 | 0.1183 | 0.2 |
| 43 | 1.95 | 9.2 | 0.136 | 0.1292 | 0.1 |
| 44 | 1.99 | 9.2 | 0.163 | 0.1277 | 0.1 |
| 45 | 2.03 | 9.2 | 0.188 | 0.1496 | 0.2 |
| 46 | 2.12 | 9.2 | 0.370 | 0.1511 | 0.6 |
| 47 | 2.28 | 9.2 | 0.180 | 0.1511 | 0.1 |
| 48 | 2.35 | 9.2 | 0.195 | 0.1791 | 0.1 |
| 49 | 2.40 | 9.2 | 0.107 | 0.1262 | 0.1 |
| 50 | 2.43 | 9.2 | 0.143 | 0.1212 | 0.1 |
| 51 | 2.47 | 9.1 | 0.142 | 0.1296 | 0.1 |
| 52 | 2.53 | 9.1 | 0.073 | 0.1448 | 0.0 |
| 53 | 2.57 | 9.1 | 0.132 | 0.1926 | 0.1 |
| 54 | 2.61 | 9.1 | 0.074 | 0.1469 | 0.0 |
| 55 | 2.63 | 9.1 | 0.103 | 0.1480 | 0.1 |
| 56 | 2.66 | 9.1 | 0.117 | 0.1454 | 0.1 |
| 57 | 2.68 | 9.1 | 0.112 | 0.1654 | 0.1 |
| 58 | 2.71 | 9.1 | 0.104 | 0.1962 | 0.0 |
| 59 | 2.75 | 9.1 | 0.127 | 0.1487 | 0.1 |
| 60 | 2.79 | 9.1 | 0.085 | 0.1395 | 0.0 |
| 61 | 2.82 | 9.1 | 0.104 | 0.1583 | 0.0 |
| 62 | 2.84 | 9.1 | 0.083 | 0.1915 | 0.0 |
| 63 | 2.88 | 9.1 | 0.064 | 0.1460 | 0.0 |
| 64 | 2.91 | 9.1 | 0.096 | 0.1419 | 0.0 |
| 65 | 2.94 | 9.1 | 0.138 | 0.1325 | 0.1 |
| 66 | 2.99 | 9.1 | 0.103 | 0.1433 | 0.0 |
| 67 | 3.01 | 9.1 | 0.078 | 0.0950 | 0.0 |
| 68 | 3.05 | 9.1 | 0.067 | 0.0982 | 0.0 |
| 69 | 3.12 | 9.1 | 0.066 | 0.1849 | 0.0 |
| 70 | 3.15 | 9.1 | 0.078 | 0.1445 | 0.0 |
| 71 | 3.17 | 9.1 | 0.097 | 0.1692 | 0.0 |
| 72 | 3.19 | 9.1 | 0.106 | 0.1739 | 0.0 |
| 73 | 3.23 | 9.1 | 0.062 | 0.1730 | 0.0 |
| 74 | 3.26 | 9.1 | 0.077 | 0.1366 | 0.0 |
| 75 | 3.31 | 9.1 | 0.126 | 0.1394 | 0.1 |
| 76 | 3.35 | 9.0 | 0.076 | 0.1879 | 0.0 |
| 77 | 3.39 | 9.0 | 0.084 | 0.1873 | 0.0 |
| 78 | 3.44 | 9.0 | 0.063 | 0.1790 | 0.0 |
| 79 | 3.49 | 9.0 | 0.105 | 0.1313 | 0.1 |
| 80 | 3.54 | 9.0 | 0.045 | 0.2134 | 0.0 |
| 81 | 3.65 | 9.0 | 0.068 | 0.1290 | 0.0 |
| 82 | 3.71 | 9.0 | 0.205 | 0.1520 | 0.2 |
| 83 | 3.77 | 9.0 | 0.127 | 0.1423 | 0.1 |
| 84 | 3.82 | 9.0 | 0.150 | 0.1169 | 0.1 |
| 85 | 3.87 | 9.0 | 0.096 | 0.1142 | 0.1 |
| 86 | 3.94 | 9.0 | 0.058 | 0.0922 | 0.0 |
| 87 | 4.18 | 8.9 | 0.047 | 0.1322 | 0.0 |
| 88 | 4.22 | 8.9 | 0.093 | 0.1104 | 0.0 |
| 89 | 4.28 | 8.9 | 0.062 | 0.0997 | 0.0 |
| 90 | 4.30 | 8.9 | 0.042 | 0.1075 | 0.0 |
| 91 | 4.36 | 8.9 | 0.088 | 0.1049 | 0.0 |
| 92 | 4.42 | 8.9 | 0.092 | 0.1090 | 0.0 |
| 93 | 4.46 | 8.9 | 0.092 | 0.0931 | 0.1 |
| 94 | 4.52 | 8.9 | 0.056 | 0.1014 | 0.0 |
| 95 | 4.61 | 8.9 | 0.133 | 0.0943 | 0.1 |
| 96 | 4.67 | 8.8 | 0.051 | 0.1046 | 0.0 |
| 97 | 4.84 | 8.8 | 0.082 | 0.1949 | 0.0 |
| 98 | 4.88 | 8.8 | 0.069 | 0.1810 | 0.0 |
| 99 | 5.00 | 8.8 | 0.055 | 0.1160 | 0.0 |
| 100 | 5.02 | 8.8 | 0.037 | 0.1829 | 0.0 |
| 101 | 5.13 | 8.8 | 0.057 | 0.2232 | 0.0 |
| 102 | 5.18 | 8.8 | 0.064 | 0.2221 | 0.0 |
| 103 | 5.39 | 8.7 | 0.156 | 0.1594 | 0.1 |
| 104 | 5.46 | 8.7 | 0.150 | 0.1545 | 0.1 |
| 105 | 5.55 | 8.7 | 0.026 | 0.1655 | 0.0 |
| 106 | 5.70 | 8.7 | 0.041 | 0.1539 | 0.0 |
| 107 | 5.72 | 8.6 | 0.047 | 0.1390 | 0.0 |
| 108 | 5.85 | 8.6 | 0.010 | 0.4392 | 0.0 |
| 109 | 5.90 | 8.6 | 0.026 | 0.1704 | 0.0 |
| 110 | 6.13 | 8.6 | 0.051 | 0.1646 | 0.0 |
| 111 | 6.15 | 8.6 | 0.061 | 0.1383 | 0.0 |
| 112 | 6.77 | 8.4 | 0.040 | 0.2079 | 0.0 |
| 113 | 7.15 | 8.3 | 0.045 | 0.4181 | 0.0 |
| 114 | 7.33 | 8.3 | 0.041 | 0.1625 | 0.0 |
| 115 | 7.39 | 8.3 | 0.076 | 0.1367 | 0.0 |
| 116 | 7.43 | 8.2 | 0.103 | 0.1390 | 0.0 |
| 117 | 7.49 | 8.2 | 0.105 | 0.1257 | 0.1 |
| 118 | 7.64 | 8.2 | 0.064 | 0.1220 | 0.0 |
| 119 | 7.68 | 8.2 | 0.037 | 0.1575 | 0.0 |
| 120 | 7.80 | 8.2 | 0.095 | 0.1126 | 0.0 |
| 121 | 7.84 | 8.1 | 0.093 | 0.0907 | 0.1 |
| 122 | 7.90 | 8.1 | 0.102 | 0.1050 | 0.1 |
| 123 | 7.97 | 8.1 | 0.112 | 0.1270 | 0.1 |
| 124 | 8.16 | 8.1 | 0.096 | 0.1249 | 0.0 |
| 125 | 8.42 | 8.0 | 0.074 | 0.0819 | 0.0 |
| 126 | 8.46 | 8.0 | 0.093 | 0.1136 | 0.0 |
| 127 | 8.50 | 8.0 | 0.092 | 0.1088 | 0.0 |
| 128 | 8.75 | 7.9 | 0.042 | 0.2589 | 0.0 |
| 129 | 8.94 | 7.8 | 0.090 | 0.2095 | 0.0 |
| 130 | 9.15 | 7.8 | 0.143 | 0.1466 | 0.1 |
| 131 | 9.19 | 7.8 | 0.167 | 0.1447 | 0.1 |
| 132 | 9.24 | 7.7 | 0.122 | 0.1638 | 0.0 |
| 133 | 9.42 | 7.7 | 0.103 | 0.1565 | 0.0 |
| 134 | 9.70 | 7.6 | 0.100 | 0.1653 | 0.0 |
| 135 | 9.75 | 7.6 | 0.224 | 0.1121 | 0.2 |
| 136 | 9.89 | 7.6 | 0.232 | 0.1160 | 0.2 |
| 137 | 10.40 | 7.4 | 0.037 | the rule fails | 0.0 |
| 138 | 10.74 | 7.3 | 0.160 | 0.2392 | 0.1 |
| 139 | 10.80 | 7.3 | 0.106 | 0.1994 | 0.0 |
| 140 | 10.90 | 7.2 | 0.084 | 0.1948 | 0.0 |
| 141 | 11.91 | 6.9 | 0.031 | 0.1151 | 0.0 |
| 142 | 12.73 | 6.6 | 0.557 | 0.1604 | 1.0 |
| 143 | 12.91 | 6.6 | 0.199 | 0.1387 | 0.3 |
| 144 | 12.98 | 6.5 | 0.242 | 0.0666 | 0.5 |
| 145 | 13.28 | 6.4 | 0.040 | 0.1280 | 0.0 |
| 146 | 13.29 | 6.4 | 0.033 | 0.1354 | 0.0 |
| 147 | 13.88 | 6.2 | 0.281 | 0.1787 | 0.2 |
| 148 | 14.22 | 6.1 | 0.053 | 0.2287 | 0.0 |
| 149 | 16.01 | 5.5 | 0.283 | 0.1384 | 0.3 |
| 150 | 16.17 | 5.5 | 0.668 | 0.1167 | 1.6 |
| 151 | 16.53 | 5.3 | 0.205 | 0.1839 | 0.1 |
| 152 | 17.12 | 5.1 | 0.349 | 0.1595 | 0.3 |
| 153 | 22.58 | 3.4 | 0.108 | 0.4998 | 0.0 |
| 154 | 24.89 | 2.8 | 0.248 | 0.1570 | 0.1 |
| 155 | 25.02 | 2.8 | 0.246 | 0.1556 | 0.1 |
| 156 | 26.36 | 2.5 | 0.117 | 0.4554 | 0.0 |

The heat capacity comes to 1.32 MJ/(m³ K), and the last column to 0.149 W/(m K). The mean mode moves at 0.17 km/s and has a width of 0.13 THz, against a mean spacing between branches of 26.39/156 = 0.17 THz. Weighted by the particle conductivity, the median speed is 0.96 km/s, the median lifetime 10 ps and the median mean free path 10 nm.

#### The conductivity

Conductivities are in W/(m K). x, y and z are the Cartesian axes in which the conventional cell's unit vectors are a = (1.000, 0.002, −0.002), b = (−0.114, 0.993, −0.002), c = (−0.116, −0.405, 0.907).

| T (K) | xx | yy | zz | yz | xz | xy | Mean as particles | Mean between branches | Mean in total | Width ÷ frequency, capped at 100%, mean by heat capacity |
| --- | --- | --- | --- | --- | --- | --- | --- | --- | --- | --- |
| 50 | 0.904 | 1.163 | 0.938 | 0.102 | 0.061 | 0.044 | 0.948 | 0.053 | 1.001 | 0.8% |
| 100 | 0.468 | 0.599 | 0.496 | 0.059 | 0.041 | 0.040 | 0.443 | 0.079 | 0.521 | 1.5% |
| 150 | 0.346 | 0.438 | 0.371 | 0.046 | 0.036 | 0.039 | 0.293 | 0.092 | 0.385 | 2.1% |
| 200 | 0.291 | 0.363 | 0.313 | 0.039 | 0.035 | 0.039 | 0.221 | 0.101 | 0.322 | 2.7% |
| 300 | 0.242 | 0.291 | 0.261 | 0.033 | 0.035 | 0.039 | 0.149 | 0.116 | 0.265 | 3.8% |
| 400 | 0.222 | 0.257 | 0.238 | 0.030 | 0.034 | 0.038 | 0.113 | 0.126 | 0.239 | 5.0% |
| 500 | 0.213 | 0.239 | 0.227 | 0.028 | 0.034 | 0.038 | 0.091 | 0.135 | 0.226 | 6.2% |
| 600 | 0.208 | 0.229 | 0.221 | 0.027 | 0.034 | 0.037 | 0.076 | 0.143 | 0.219 | 7.3% |
| 750 | 0.207 | 0.221 | 0.218 | 0.025 | 0.033 | 0.037 | 0.061 | 0.154 | 0.215 | 9.1% |
| 900 | 0.209 | 0.217 | 0.218 | 0.024 | 0.032 | 0.036 | 0.051 | 0.163 | 0.215 | 10.9% |

At 300 K the principal values are 0.213, 0.241 and 0.340, and the terms between branches give 44% of the mean. From 300 to 600 K the mean goes as T to the power −0.27, where particles with a classical heat capacity would give −1. The value at 50 K hangs on few modes, and is the least sure.

With the heat capacity C, the mean conductivity gives the diffusivity κ/C, which sets how fast a change of temperature spreads, and the effusivity √(κC), which sets how much heat a surface takes up.

| T (K) | κ (W/(m K)) | C (MJ/(m³ K)) | Diffusivity (mm²/s) | Effusivity (W √s/(m² K)) |
| --- | --- | --- | --- | --- |
| 100 | 0.521 | 0.952 | 0.547 | 700 |
| 300 | 0.265 | 1.32 | 0.200 | 590 |
| 600 | 0.219 | 1.41 | 0.156 | 560 |

#### Which phonons carry it

| Frequency (THz) | Particle conductivity at 300 K (mW/(m K)) |
| --- | --- |
| 0.00 to 1.32 | 132.5 |
| 1.32 to 2.64 | 8.8 |
| 2.64 to 3.96 | 1.4 |
| 3.96 to 5.28 | 0.4 |
| 5.28 to 6.60 | 0.2 |
| 6.60 to 7.92 | 0.3 |
| 7.92 to 9.24 | 0.5 |
| 9.24 to 10.55 | 0.6 |
| 10.55 to 11.87 | 0.1 |
| 11.87 to 13.19 | 1.8 |
| 13.19 to 14.51 | 0.2 |
| 14.51 to 15.83 | 0.0 |
| 15.83 to 17.15 | 2.1 |
| 17.15 to 18.47 | 0.1 |
| 18.47 to 19.79 | 0.0 |
| 19.79 to 21.11 | 0.0 |
| 21.11 to 22.43 | 0.0 |
| 22.43 to 23.75 | 0.0 |
| 23.75 to 25.07 | 0.2 |
| 25.07 to 26.39 | 0.0 |

| Mean free path up to (nm) | Share of the particle conductivity |
| --- | --- |
| 0.12 | 0.6% |
| 0.24 | 2.2% |
| 0.48 | 5.1% |
| 0.96 | 10.6% |
| 1.9 | 19.0% |
| 3.9 | 30.9% |
| 7.7 | 45.0% |
| 15 | 57.7% |
| 31 | 69.8% |

Walls a distance L apart add a rate of about v/L to each mode. This is the mean conductivity with them, taking the terms between branches as unchanged, beside that of an isotopically pure crystal.

| T (K) | Large crystal | L = 10 nm | L = 30 nm | L = 100 nm | L = 1,000 nm | No isotopes |
| --- | --- | --- | --- | --- | --- | --- |
| 100 | 0.521 | 0.217 | 0.298 | 0.392 | 0.499 | 0.524 |
| 300 | 0.265 | 0.193 | 0.221 | 0.245 | 0.262 | 0.277 |
| 600 | 0.219 | 0.193 | 0.205 | 0.214 | 0.219 | unbounded in this theory |

#### Convergence

At 300 K, as means over directions in W/(m K):

| Run | Wave vectors | Range of the constants (Å) | As particles | Between branches | Total |
| --- | --- | --- | --- | --- | --- |
| Main | 80 | 6.89 | 0.149 | 0.116 | 0.265 |
| Coarser mesh | 36 | 6.89 | 0.133 | 0.113 | 0.246 |
| Coarser mesh and shorter range | 36 | 5.65 | 0.117 | 0.115 | 0.232 |

The runs' differences give an error bar on the mean at 300 K. Where the finer mesh gives more, what a mesh misses is taken to go as its spacing.

| Source | Arithmetic | Change (W/(m K)) |
| --- | --- | --- |
| Mesh, carried on to an endless one | (0.265 − 0.246)/(∛(80/36) − 1) | 0.062 |
| Range of the constants | 0.232 − 0.246 | −0.014 |

The root of the sum of their squares is 0.064 W/(m K).

A finite mesh misses the longest sound waves, and relaxation times treat collisions that keep the crystal momentum as if they resisted the flow. Both tend to make the value too low, and leaving out four-phonon scattering and defects makes it too high.

### Ordering F2-20

The structure (52 atoms in the primitive cell) is at rest in the potential, and its harmonic constants come from a supercell of 1560 atoms.

#### How anharmonic it is

Six supercells were drawn at each temperature from the harmonic phonons' own distribution of displacements, with zero-point motion and without modes under 0.3 THz. The measure is the rms of the force that the harmonic constants miss, over the rms of the whole force. The test's supercell is smaller than the phonons', and has harmonic constants of its own. Perturbation theory is taken here to be rough where that passes 0.4.

| T (K) | All atoms | O | Al | Cr | Ga | Br | Ag |
| --- | --- | --- | --- | --- | --- | --- | --- |
| 100 | 0.175 | 0.143 | 0.190 | 0.154 | 0.187 | 0.186 | 0.339 |
| 300 | 0.299 | 0.234 | 0.269 | 0.236 | 0.280 | 0.334 | 0.594 |
| 600 | 0.413 | 0.287 | 0.346 | 0.300 | 0.363 | 0.466 | 0.698 |

#### Third-order force constants

Each atom of the primitive cell was moved by ±0.03 Å along each axis, together with each atom within 6.59 Å of it, in a supercell of 104 atoms. That took 75,024 supercells. From the force F on a third atom, Φ = −[F(+,+) − F(+,−) − F(−,+) + F(−,−)]/(4h²), where h is the step. The constants were kept for the 43,270 ordered sets of three atoms, the first in the primitive cell, that all lie within that range of one another. They should not depend on the order of the three, and averaging over the orders changed them by 0.30%. They should also sum to zero over any one atom, since moving the whole crystal costs nothing. The cut-off breaks that rule slightly, and restoring it changed them by 0.36%.

#### Widths

A mode decays into two others, or merges with one, at a rate given by the golden rule, and its width is that rate over 2π. The sum runs over a mesh of 80 wave vectors, of which 42 are distinct, with tetrahedra for the conservation of energy. Natural isotopes add a width that doesn't depend on temperature. Widths here are full widths in THz, and a lifetime is τ = 1/(2π × width). These are the optical modes at Γ. The rule fails for a mode that is wider than its frequency, and overstates the isotopes' width in a flat branch. No separate long-range electric term is added to the phonons, so the splitting of longitudinal from transverse optical modes is missing at Γ and rough near it.

| Mode | THz | Width at 100 K | 300 K | 600 K | From isotopes | Lifetime at 300 K (ps) |
| --- | --- | --- | --- | --- | --- | --- |
| 4 | 0.46 | 0.0083 | 0.0259 | 0.0521 | 0.0000 | 6.13 |
| 5 | 0.55 | 0.0109 | 0.0337 | 0.0677 | 0.0000 | 4.71 |
| 6 | 0.56 | 0.0121 | 0.0379 | 0.0760 | 0.0000 | 4.20 |
| 7 | 0.68 | 0.0105 | 0.0327 | 0.0657 | 0.0000 | 4.86 |
| 8 | 0.77 | 0.0142 | 0.0442 | 0.0888 | 0.0000 | 3.59 |
| 9 | 0.78 | 0.0139 | 0.0437 | 0.0879 | 0.0001 | 3.63 |
| 10 | 0.79 | 0.0128 | 0.0406 | 0.0817 | 0.0000 | 3.91 |
| 11 | 0.81 | 0.0121 | 0.0380 | 0.0764 | 0.0000 | 4.18 |
| 12 | 0.88 | 0.0215 | 0.0668 | 0.1340 | 0.0001 | 2.38 |
| 13 | 0.91 | 0.0204 | 0.0642 | 0.1289 | 0.0001 | 2.48 |
| 14 | 0.96 | 0.0180 | 0.0562 | 0.1128 | 0.0001 | 2.83 |
| 15 | 0.97 | 0.0195 | 0.0612 | 0.1230 | 0.0001 | 2.60 |
| 16 | 1.03 | 0.0223 | 0.0692 | 0.1388 | 0.0001 | 2.30 |
| 17 | 1.04 | 0.0334 | 0.1046 | 0.2102 | 0.0001 | 1.52 |
| 18 | 1.10 | 0.0222 | 0.0701 | 0.1410 | 0.0001 | 2.27 |
| 19 | 1.17 | 0.0217 | 0.0677 | 0.1361 | 0.0002 | 2.34 |
| 20 | 1.19 | 0.0215 | 0.0675 | 0.1356 | 0.0001 | 2.36 |
| 21 | 1.23 | 0.0262 | 0.0818 | 0.1643 | 0.0003 | 1.94 |
| 22 | 1.25 | 0.0234 | 0.0729 | 0.1464 | 0.0003 | 2.17 |
| 23 | 1.32 | 0.0378 | 0.1189 | 0.2389 | 0.0001 | 1.34 |
| 24 | 1.34 | 0.0202 | 0.0622 | 0.1247 | 0.0001 | 2.56 |
| 25 | 1.38 | 0.0267 | 0.0834 | 0.1676 | 0.0003 | 1.90 |
| 26 | 1.40 | 0.0194 | 0.0607 | 0.1219 | 0.0004 | 2.61 |
| 27 | 1.41 | 0.0280 | 0.0874 | 0.1755 | 0.0003 | 1.82 |
| 28 | 1.46 | 0.0220 | 0.0682 | 0.1368 | 0.0004 | 2.32 |
| 29 | 1.48 | 0.0230 | 0.0715 | 0.1435 | 0.0005 | 2.21 |
| 30 | 1.53 | 0.0292 | 0.0910 | 0.1827 | 0.0003 | 1.74 |
| 31 | 1.55 | 0.0289 | 0.0900 | 0.1809 | 0.0003 | 1.76 |
| 32 | 1.59 | 0.0370 | 0.1159 | 0.2330 | 0.0001 | 1.37 |
| 33 | 1.61 | 0.0297 | 0.0931 | 0.1870 | 0.0004 | 1.70 |
| 34 | 1.63 | 0.0492 | 0.1544 | 0.3104 | 0.0002 | 1.03 |
| 35 | 1.64 | 0.0319 | 0.0992 | 0.1993 | 0.0003 | 1.60 |
| 36 | 1.66 | 0.0366 | 0.1134 | 0.2276 | 0.0008 | 1.39 |
| 37 | 1.67 | 0.0381 | 0.1167 | 0.2340 | 0.0008 | 1.35 |
| 38 | 1.71 | 0.0413 | 0.1288 | 0.2587 | 0.0006 | 1.23 |
| 39 | 1.78 | 0.0342 | 0.1048 | 0.2101 | 0.0004 | 1.51 |
| 40 | 1.83 | 0.0365 | 0.1123 | 0.2253 | 0.0003 | 1.41 |
| 41 | 1.84 | 0.0374 | 0.1151 | 0.2309 | 0.0005 | 1.38 |
| 42 | 1.93 | 0.0383 | 0.1177 | 0.2359 | 0.0005 | 1.35 |
| 43 | 1.98 | 0.0413 | 0.1278 | 0.2564 | 0.0004 | 1.24 |
| 44 | 2.02 | 0.0297 | 0.0914 | 0.1834 | 0.0004 | 1.73 |
| 45 | 2.05 | 0.0551 | 0.1690 | 0.3388 | 0.0005 | 0.939 |
| 46 | 2.11 | 0.0603 | 0.1855 | 0.3723 | 0.0005 | 0.855 |
| 47 | 2.28 | 0.0490 | 0.1550 | 0.3122 | 0.0006 | 1.02 |
| 48 | 2.34 | 0.0800 | 0.2422 | 0.4850 | 0.0006 | 0.656 |
| 49 | 2.38 | 0.0598 | 0.1817 | 0.3640 | 0.0003 | 0.874 |
| 50 | 2.42 | 0.0352 | 0.1080 | 0.2166 | 0.0008 | 1.46 |
| 51 | 2.44 | 0.0506 | 0.1535 | 0.3075 | 0.0005 | 1.03 |
| 52 | 2.48 | 0.0644 | 0.1962 | 0.3932 | 0.0001 | 0.811 |
| 53 | 2.50 | 0.0380 | 0.1153 | 0.2309 | 0.0011 | 1.37 |
| 54 | 2.58 | 0.0712 | 0.2150 | 0.4303 | 0.0017 | 0.734 |
| 55 | 2.63 | 0.0475 | 0.1436 | 0.2875 | 0.0008 | 1.10 |
| 56 | 2.67 | 0.0400 | 0.1224 | 0.2457 | 0.0002 | 1.30 |
| 57 | 2.68 | 0.0622 | 0.1921 | 0.3858 | 0.0044 | 0.810 |
| 58 | 2.70 | 0.0557 | 0.1712 | 0.3435 | 0.0005 | 0.927 |
| 59 | 2.73 | 0.0751 | 0.2280 | 0.4567 | 0.0034 | 0.688 |
| 60 | 2.78 | 0.0315 | 0.0991 | 0.1993 | 0.0014 | 1.58 |
| 61 | 2.83 | 0.0399 | 0.1205 | 0.2415 | 0.0017 | 1.30 |
| 62 | 2.87 | 0.0490 | 0.1482 | 0.2969 | 0.0061 | 1.03 |
| 63 | 2.89 | 0.0651 | 0.1964 | 0.3934 | 0.0000 | 0.811 |
| 64 | 2.94 | 0.0381 | 0.1197 | 0.2411 | 0.0030 | 1.30 |
| 65 | 2.95 | 0.0335 | 0.1020 | 0.2044 | 0.0014 | 1.54 |
| 66 | 2.97 | 0.0280 | 0.0853 | 0.1711 | 0.0009 | 1.85 |
| 67 | 3.05 | 0.0399 | 0.1247 | 0.2511 | 0.0001 | 1.28 |
| 68 | 3.07 | 0.0336 | 0.1035 | 0.2079 | 0.0052 | 1.46 |
| 69 | 3.12 | 0.0478 | 0.1477 | 0.2967 | 0.0019 | 1.06 |
| 70 | 3.14 | 0.0388 | 0.1180 | 0.2367 | 0.0002 | 1.35 |
| 71 | 3.18 | 0.0652 | 0.1964 | 0.3932 | 0.0003 | 0.809 |
| 72 | 3.21 | 0.0470 | 0.1435 | 0.2877 | 0.0030 | 1.09 |
| 73 | 3.22 | 0.0628 | 0.1878 | 0.3759 | 0.0024 | 0.837 |
| 74 | 3.27 | 0.0377 | 0.1130 | 0.2262 | 0.0061 | 1.34 |
| 75 | 3.31 | 0.0251 | 0.0763 | 0.1530 | 0.0008 | 2.06 |
| 76 | 3.38 | 0.0696 | 0.2064 | 0.4125 | 0.0433 | 0.637 |
| 77 | 3.48 | 0.0479 | 0.1433 | 0.2869 | 0.0006 | 1.11 |
| 78 | 3.50 | 0.0667 | 0.1965 | 0.3926 | 0.0152 | 0.752 |
| 79 | 3.52 | 0.0590 | 0.1748 | 0.3496 | 0.0107 | 0.858 |
| 80 | 3.56 | 0.0578 | 0.1706 | 0.3411 | 0.0045 | 0.909 |
| 81 | 3.66 | 0.0374 | 0.1145 | 0.2299 | 0.0059 | 1.32 |
| 82 | 3.71 | 0.0573 | 0.1799 | 0.3621 | 0.0060 | 0.856 |
| 83 | 3.76 | 0.0420 | 0.1302 | 0.2616 | 0.0052 | 1.18 |
| 84 | 3.80 | 0.0277 | 0.0926 | 0.1879 | 0.0002 | 1.71 |
| 85 | 3.87 | 0.0336 | 0.1009 | 0.2019 | 0.0002 | 1.57 |
| 86 | 3.93 | 0.0275 | 0.0912 | 0.1848 | 0.0163 | 1.48 |
| 87 | 4.17 | 0.0388 | 0.1188 | 0.2385 | 0.0149 | 1.19 |
| 88 | 4.20 | 0.0239 | 0.0870 | 0.1783 | 0.0000 | 1.83 |
| 89 | 4.25 | 0.0322 | 0.1250 | 0.2594 | 0.0066 | 1.21 |
| 90 | 4.26 | 0.0470 | 0.1828 | 0.3787 | 0.0193 | 0.788 |
| 91 | 4.37 | 0.0354 | 0.1160 | 0.2349 | 0.0032 | 1.34 |
| 92 | 4.40 | 0.0316 | 0.0969 | 0.1947 | 0.0039 | 1.58 |
| 93 | 4.48 | 0.0210 | 0.0648 | 0.1302 | 0.0326 | 1.63 |
| 94 | 4.53 | 0.0180 | 0.0548 | 0.1101 | 0.0619 | 1.36 |
| 95 | 4.62 | 0.0330 | 0.0996 | 0.1997 | 0.0094 | 1.46 |
| 96 | 4.66 | 0.0199 | 0.0611 | 0.1229 | 0.0585 | 1.33 |
| 97 | 4.81 | 0.0647 | 0.1854 | 0.3694 | 0.0000 | 0.858 |
| 98 | 4.85 | 0.0579 | 0.1668 | 0.3325 | 0.0000 | 0.954 |
| 99 | 5.00 | 0.0235 | 0.0721 | 0.1450 | 0.0641 | 1.17 |
| 100 | 5.02 | 0.0404 | 0.1191 | 0.2381 | 0.1438 | 0.605 |
| 101 | 5.14 | 0.0833 | 0.2356 | 0.4697 | 0.0042 | 0.664 |
| 102 | 5.20 | 0.0517 | 0.1468 | 0.2923 | 0.0000 | 1.08 |
| 103 | 5.38 | 0.0629 | 0.1761 | 0.3499 | 0.0081 | 0.864 |
| 104 | 5.47 | 0.0526 | 0.1487 | 0.2959 | 0.0258 | 0.912 |
| 105 | 5.55 | 0.0417 | 0.1204 | 0.2407 | 0.0918 | 0.750 |
| 106 | 5.72 | 0.0226 | 0.0707 | 0.1442 | 0.0000 | 2.25 |
| 107 | 5.78 | 0.0245 | 0.0744 | 0.1501 | 0.0000 | 2.14 |
| 108 | 5.83 | 0.0225 | 0.0676 | 0.1356 | 0.0000 | 2.35 |
| 109 | 5.90 | 0.0195 | 0.0562 | 0.1124 | 0.0712 | 1.25 |
| 110 | 6.25 | 0.0373 | 0.1490 | 0.3095 | 0.0466 | 0.814 |
| 111 | 6.26 | 0.0464 | 0.1915 | 0.3992 | 0.1024 | 0.542 |
| 112 | 6.75 | 0.0273 | 0.0899 | 0.1834 | 0.0617 | 1.05 |
| 113 | 7.14 | 0.0331 | 0.0910 | 0.1805 | 0.0000 | 1.75 |
| 114 | 7.32 | 0.0317 | 0.0942 | 0.1894 | 0.0190 | 1.41 |
| 115 | 7.36 | 0.0436 | 0.1185 | 0.2350 | 0.0000 | 1.34 |
| 116 | 7.39 | 0.0276 | 0.0783 | 0.1563 | 0.0074 | 1.86 |
| 117 | 7.46 | 0.0247 | 0.0752 | 0.1514 | 0.0328 | 1.47 |
| 118 | 7.64 | 0.0350 | 0.0999 | 0.1993 | 0.0321 | 1.21 |
| 119 | 7.68 | 0.0257 | 0.0770 | 0.1548 | 0.0000 | 2.07 |
| 120 | 7.79 | 0.0260 | 0.0766 | 0.1536 | 0.0198 | 1.65 |
| 121 | 7.84 | 0.0462 | 0.1300 | 0.2596 | 0.0260 | 1.02 |
| 122 | 7.95 | 0.0213 | 0.0659 | 0.1343 | 0.0384 | 1.53 |
| 123 | 7.99 | 0.0371 | 0.0982 | 0.1942 | 0.0433 | 1.12 |
| 124 | 8.18 | 0.0357 | 0.0972 | 0.1942 | 0.0760 | 0.918 |
| 125 | 8.44 | 0.0381 | 0.0967 | 0.1903 | 0.0000 | 1.65 |
| 126 | 8.55 | 0.0721 | 0.1849 | 0.3689 | 0.0917 | 0.575 |
| 127 | 8.58 | 0.0592 | 0.1554 | 0.3102 | 0.0302 | 0.858 |
| 128 | 8.76 | 0.0386 | 0.1091 | 0.2184 | 0.1919 | 0.529 |
| 129 | 8.94 | 0.0433 | 0.1166 | 0.2308 | 0.0318 | 1.07 |
| 130 | 8.98 | 0.0278 | 0.0758 | 0.1503 | 0.0734 | 1.07 |
| 131 | 9.05 | 0.0367 | 0.1015 | 0.2016 | 0.0100 | 1.43 |
| 132 | 9.17 | 0.0383 | 0.1171 | 0.2402 | 0.0002 | 1.36 |
| 133 | 9.22 | 0.0492 | 0.1268 | 0.2501 | 0.0000 | 1.26 |
| 134 | 9.39 | 0.0475 | 0.1276 | 0.2528 | 0.0380 | 0.961 |
| 135 | 9.55 | 0.0299 | 0.0821 | 0.1630 | 0.0146 | 1.65 |
| 136 | 9.69 | 0.0258 | 0.0686 | 0.1354 | 0.0000 | 2.32 |
| 137 | 10.39 | 0.0514 | 0.1322 | 0.2608 | 0.3197 | 0.352 |
| 138 | 10.47 | 0.1182 | 0.2832 | 0.5533 | 0.0040 | 0.554 |
| 139 | 10.50 | 0.0953 | 0.2348 | 0.4615 | 0.0004 | 0.677 |
| 140 | 10.81 | 0.0310 | 0.0948 | 0.1919 | 0.0060 | 1.58 |
| 141 | 11.91 | 0.0329 | 0.0938 | 0.1877 | 0.0526 | 1.09 |
| 142 | 12.92 | 0.0233 | 0.0628 | 0.1242 | 0.0107 | 2.17 |
| 143 | 13.09 | 0.0324 | 0.0803 | 0.1574 | 0.0102 | 1.76 |
| 144 | 13.14 | 0.0348 | 0.0888 | 0.1747 | 0.0445 | 1.19 |
| 145 | 13.68 | 0.0564 | 0.1411 | 0.2772 | 0.0012 | 1.12 |
| 146 | 13.70 | 0.0603 | 0.1428 | 0.2780 | 0.0024 | 1.10 |
| 147 | 13.88 | 0.0381 | 0.0917 | 0.1791 | 0.0000 | 1.74 |
| 148 | 14.26 | 0.0230 | 0.0624 | 0.1239 | 0.1634 | 0.705 |
| 149 | 16.10 | 0.0324 | 0.0935 | 0.1927 | 0.0286 | 1.30 |
| 150 | 16.14 | 0.0821 | 0.2039 | 0.4186 | 0.0391 | 0.655 |
| 151 | 16.56 | 0.0434 | 0.0948 | 0.1813 | 0.0790 | 0.916 |
| 152 | 17.20 | 0.1110 | 0.2123 | 0.3954 | 0.0036 | 0.737 |
| 153 | 22.52 | 0.0010 | 0.0017 | 0.0030 | 0.0000 | 94.4 |
| 154 | 24.67 | 0.0459 | 0.0643 | 0.1084 | 0.0000 | 2.47 |
| 155 | 24.79 | 0.0525 | 0.0730 | 0.1226 | 0.1222 | 0.815 |
| 156 | 26.29 | 0.0317 | 0.0405 | 0.0658 | 0.0000 | 3.93 |

Over the whole mesh at 300 K, with the branches numbered by frequency and the means weighted by heat capacity:

| Branch | Mean THz | Heat capacity (kJ/(m³ K)) | Mean speed (km/s) | Mean width (THz) | Particle conductivity (mW/(m K)) |
| --- | --- | --- | --- | --- | --- |
| 1 | 0.32 | 9.2 | 0.738 | 0.0139 | 36.4 |
| 2 | 0.40 | 9.2 | 0.699 | 0.0184 | 34.8 |
| 3 | 0.46 | 9.2 | 0.626 | 0.0214 | 19.8 |
| 4 | 0.51 | 9.3 | 0.514 | 0.0253 | 6.8 |
| 5 | 0.56 | 9.3 | 0.455 | 0.0299 | 4.9 |
| 6 | 0.60 | 9.3 | 0.424 | 0.0323 | 3.5 |
| 7 | 0.66 | 9.3 | 0.430 | 0.0359 | 3.4 |
| 8 | 0.72 | 9.3 | 0.429 | 0.0421 | 3.1 |
| 9 | 0.77 | 9.3 | 0.362 | 0.0483 | 1.8 |
| 10 | 0.82 | 9.3 | 0.342 | 0.0477 | 1.6 |
| 11 | 0.86 | 9.3 | 0.326 | 0.0542 | 1.3 |
| 12 | 0.89 | 9.3 | 0.311 | 0.0542 | 1.3 |
| 13 | 0.93 | 9.3 | 0.275 | 0.0564 | 0.9 |
| 14 | 0.96 | 9.3 | 0.341 | 0.0556 | 1.4 |
| 15 | 1.00 | 9.3 | 0.337 | 0.0628 | 1.3 |
| 16 | 1.06 | 9.3 | 0.349 | 0.0676 | 1.3 |
| 17 | 1.10 | 9.3 | 0.275 | 0.0703 | 0.6 |
| 18 | 1.13 | 9.3 | 0.256 | 0.0677 | 0.7 |
| 19 | 1.17 | 9.3 | 0.246 | 0.0718 | 0.6 |
| 20 | 1.20 | 9.2 | 0.198 | 0.0734 | 0.4 |
| 21 | 1.23 | 9.2 | 0.169 | 0.0786 | 0.2 |
| 22 | 1.25 | 9.2 | 0.207 | 0.0764 | 0.4 |
| 23 | 1.28 | 9.2 | 0.210 | 0.0823 | 0.4 |
| 24 | 1.31 | 9.2 | 0.230 | 0.0810 | 0.5 |
| 25 | 1.35 | 9.2 | 0.221 | 0.0853 | 0.4 |
| 26 | 1.38 | 9.2 | 0.379 | 0.0746 | 1.5 |
| 27 | 1.41 | 9.2 | 0.241 | 0.0751 | 0.6 |
| 28 | 1.44 | 9.2 | 0.221 | 0.0763 | 0.5 |
| 29 | 1.47 | 9.2 | 0.194 | 0.0808 | 0.3 |
| 30 | 1.50 | 9.2 | 0.236 | 0.0808 | 0.4 |
| 31 | 1.53 | 9.2 | 0.236 | 0.0836 | 0.4 |
| 32 | 1.56 | 9.2 | 0.228 | 0.0890 | 0.4 |
| 33 | 1.60 | 9.2 | 0.147 | 0.0937 | 0.2 |
| 34 | 1.62 | 9.2 | 0.168 | 0.1039 | 0.2 |
| 35 | 1.65 | 9.2 | 0.154 | 0.1063 | 0.2 |
| 36 | 1.67 | 9.2 | 0.146 | 0.1141 | 0.1 |
| 37 | 1.69 | 9.2 | 0.148 | 0.1164 | 0.1 |
| 38 | 1.71 | 9.2 | 0.163 | 0.1248 | 0.1 |
| 39 | 1.75 | 9.2 | 0.205 | 0.1288 | 0.2 |
| 40 | 1.80 | 9.2 | 0.286 | 0.1280 | 0.4 |
| 41 | 1.85 | 9.2 | 0.234 | 0.1268 | 0.3 |
| 42 | 1.90 | 9.2 | 0.218 | 0.1202 | 0.2 |
| 43 | 1.96 | 9.2 | 0.133 | 0.1331 | 0.1 |
| 44 | 2.01 | 9.2 | 0.128 | 0.1316 | 0.1 |
| 45 | 2.05 | 9.2 | 0.257 | 0.1426 | 0.3 |
| 46 | 2.13 | 9.2 | 0.370 | 0.1501 | 0.6 |
| 47 | 2.26 | 9.2 | 0.158 | 0.1573 | 0.1 |
| 48 | 2.32 | 9.2 | 0.148 | 0.2037 | 0.1 |
| 49 | 2.36 | 9.2 | 0.129 | 0.1156 | 0.1 |
| 50 | 2.41 | 9.2 | 0.100 | 0.1464 | 0.0 |
| 51 | 2.45 | 9.2 | 0.109 | 0.1511 | 0.0 |
| 52 | 2.49 | 9.2 | 0.106 | 0.1692 | 0.0 |
| 53 | 2.53 | 9.2 | 0.185 | 0.2196 | 0.1 |
| 54 | 2.57 | 9.1 | 0.162 | 0.2005 | 0.1 |
| 55 | 2.62 | 9.1 | 0.106 | 0.1725 | 0.0 |
| 56 | 2.65 | 9.1 | 0.086 | 0.1500 | 0.0 |
| 57 | 2.68 | 9.1 | 0.104 | 0.1868 | 0.0 |
| 58 | 2.71 | 9.1 | 0.085 | 0.1474 | 0.0 |
| 59 | 2.73 | 9.1 | 0.080 | 0.1825 | 0.0 |
| 60 | 2.77 | 9.1 | 0.125 | 0.1394 | 0.1 |
| 61 | 2.81 | 9.1 | 0.125 | 0.1237 | 0.1 |
| 62 | 2.84 | 9.1 | 0.121 | 0.1711 | 0.1 |
| 63 | 2.87 | 9.1 | 0.081 | 0.1843 | 0.0 |
| 64 | 2.94 | 9.1 | 0.109 | 0.1046 | 0.1 |
| 65 | 2.96 | 9.1 | 0.130 | 0.1110 | 0.1 |
| 66 | 3.01 | 9.1 | 0.118 | 0.1081 | 0.1 |
| 67 | 3.04 | 9.1 | 0.083 | 0.1120 | 0.0 |
| 68 | 3.07 | 9.1 | 0.072 | 0.1158 | 0.0 |
| 69 | 3.13 | 9.1 | 0.050 | 0.1504 | 0.0 |
| 70 | 3.16 | 9.1 | 0.082 | 0.1325 | 0.0 |
| 71 | 3.20 | 9.1 | 0.084 | 0.1456 | 0.0 |
| 72 | 3.22 | 9.1 | 0.072 | 0.1539 | 0.0 |
| 73 | 3.25 | 9.1 | 0.092 | 0.1479 | 0.0 |
| 74 | 3.28 | 9.1 | 0.065 | 0.1277 | 0.0 |
| 75 | 3.33 | 9.1 | 0.172 | 0.1225 | 0.1 |
| 76 | 3.38 | 9.1 | 0.051 | 0.2209 | 0.0 |
| 77 | 3.46 | 9.0 | 0.158 | 0.1553 | 0.1 |
| 78 | 3.50 | 9.0 | 0.075 | 0.1951 | 0.0 |
| 79 | 3.52 | 9.0 | 0.071 | 0.1784 | 0.0 |
| 80 | 3.55 | 9.0 | 0.044 | 0.2049 | 0.0 |
| 81 | 3.67 | 9.0 | 0.062 | 0.1190 | 0.0 |
| 82 | 3.70 | 9.0 | 0.146 | 0.1584 | 0.1 |
| 83 | 3.77 | 9.0 | 0.087 | 0.1374 | 0.0 |
| 84 | 3.82 | 9.0 | 0.121 | 0.1184 | 0.1 |
| 85 | 3.85 | 9.0 | 0.089 | 0.1132 | 0.0 |
| 86 | 3.93 | 9.0 | 0.058 | 0.1160 | 0.0 |
| 87 | 4.17 | 8.9 | 0.058 | 0.1294 | 0.0 |
| 88 | 4.22 | 8.9 | 0.088 | 0.1449 | 0.0 |
| 89 | 4.26 | 8.9 | 0.079 | 0.1548 | 0.0 |
| 90 | 4.29 | 8.9 | 0.098 | 0.1271 | 0.1 |
| 91 | 4.36 | 8.9 | 0.116 | 0.1048 | 0.1 |
| 92 | 4.42 | 8.9 | 0.095 | 0.0957 | 0.1 |
| 93 | 4.48 | 8.9 | 0.096 | 0.0979 | 0.1 |
| 94 | 4.53 | 8.9 | 0.045 | 0.0922 | 0.0 |
| 95 | 4.61 | 8.9 | 0.048 | 0.1089 | 0.0 |
| 96 | 4.66 | 8.9 | 0.033 | 0.1295 | 0.0 |
| 97 | 4.82 | 8.8 | 0.070 | 0.2018 | 0.0 |
| 98 | 4.87 | 8.8 | 0.062 | 0.1937 | 0.0 |
| 99 | 5.00 | 8.8 | 0.056 | 0.1166 | 0.0 |
| 100 | 5.02 | 8.8 | 0.035 | 0.1844 | 0.0 |
| 101 | 5.13 | 8.8 | 0.056 | 0.2229 | 0.0 |
| 102 | 5.18 | 8.8 | 0.053 | 0.2234 | 0.0 |
| 103 | 5.40 | 8.7 | 0.138 | 0.1685 | 0.1 |
| 104 | 5.46 | 8.7 | 0.137 | 0.1555 | 0.1 |
| 105 | 5.55 | 8.7 | 0.025 | 0.1802 | 0.0 |
| 106 | 5.73 | 8.7 | 0.043 | 0.1041 | 0.0 |
| 107 | 5.76 | 8.6 | 0.057 | 0.1065 | 0.0 |
| 108 | 5.83 | 8.6 | 0.010 | 0.4494 | 0.0 |
| 109 | 5.90 | 8.6 | 0.028 | 0.1375 | 0.0 |
| 110 | 6.25 | 8.5 | 0.016 | 0.4379 | 0.0 |
| 111 | 6.26 | 8.5 | 0.012 | 0.6430 | 0.0 |
| 112 | 6.76 | 8.4 | 0.039 | 0.1608 | 0.0 |
| 113 | 7.15 | 8.3 | 0.043 | 0.4012 | 0.0 |
| 114 | 7.33 | 8.3 | 0.065 | 0.1631 | 0.0 |
| 115 | 7.38 | 8.3 | 0.081 | 0.1554 | 0.0 |
| 116 | 7.42 | 8.3 | 0.102 | 0.1223 | 0.1 |
| 117 | 7.47 | 8.2 | 0.102 | 0.1200 | 0.0 |
| 118 | 7.63 | 8.2 | 0.085 | 0.1211 | 0.0 |
| 119 | 7.69 | 8.2 | 0.054 | 0.1124 | 0.0 |
| 120 | 7.80 | 8.2 | 0.065 | 0.0998 | 0.0 |
| 121 | 7.84 | 8.2 | 0.079 | 0.1311 | 0.0 |
| 122 | 7.95 | 8.1 | 0.034 | 0.2500 | 0.0 |
| 123 | 7.99 | 8.1 | 0.144 | 0.1312 | 0.1 |
| 124 | 8.19 | 8.1 | 0.076 | 0.1765 | 0.0 |
| 125 | 8.45 | 8.0 | 0.080 | 0.0982 | 0.0 |
| 126 | 8.55 | 8.0 | 0.079 | 0.2712 | 0.0 |
| 127 | 8.59 | 7.9 | 0.176 | 0.1722 | 0.1 |
| 128 | 8.76 | 7.9 | 0.041 | 0.2380 | 0.0 |
| 129 | 8.92 | 7.9 | 0.121 | 0.1212 | 0.1 |
| 130 | 8.99 | 7.8 | 0.082 | 0.1539 | 0.0 |
| 131 | 9.03 | 7.8 | 0.112 | 0.1356 | 0.0 |
| 132 | 9.19 | 7.8 | 0.121 | 0.1783 | 0.0 |
| 133 | 9.32 | 7.7 | 0.287 | 0.1435 | 0.3 |
| 134 | 9.40 | 7.7 | 0.179 | 0.1295 | 0.2 |
| 135 | 9.53 | 7.7 | 0.232 | 0.1031 | 0.2 |
| 136 | 9.77 | 7.6 | 0.231 | 0.1674 | 0.2 |
| 137 | 10.39 | 7.4 | 0.052 | 0.3804 | 0.0 |
| 138 | 10.49 | 7.4 | 0.096 | 0.3851 | 0.0 |
| 139 | 10.52 | 7.4 | 0.082 | 0.4560 | 0.0 |
| 140 | 10.82 | 7.3 | 0.116 | 0.1114 | 0.1 |
| 141 | 11.91 | 6.9 | 0.034 | 0.1149 | 0.0 |
| 142 | 12.91 | 6.6 | 0.088 | 0.0791 | 0.0 |
| 143 | 13.10 | 6.5 | 0.110 | 0.1023 | 0.0 |
| 144 | 13.14 | 6.5 | 0.062 | 0.1156 | 0.0 |
| 145 | 13.70 | 6.3 | 0.069 | 0.1585 | 0.0 |
| 146 | 13.77 | 6.3 | 0.201 | 0.0803 | 0.2 |
| 147 | 13.98 | 6.2 | 0.328 | 0.0916 | 0.6 |
| 148 | 14.27 | 6.1 | 0.080 | 0.1553 | 0.0 |
| 149 | 16.06 | 5.5 | 0.293 | 0.1646 | 0.2 |
| 150 | 16.22 | 5.4 | 0.651 | 0.1900 | 1.2 |
| 151 | 16.54 | 5.3 | 0.210 | 0.1612 | 0.1 |
| 152 | 17.11 | 5.1 | 0.344 | 0.1671 | 0.3 |
| 153 | 22.56 | 3.5 | 0.109 | 0.4979 | 0.0 |
| 154 | 24.71 | 2.9 | 0.214 | 0.3083 | 0.0 |
| 155 | 24.83 | 2.9 | 0.214 | 0.2050 | 0.0 |
| 156 | 26.33 | 2.5 | 0.117 | 0.4547 | 0.0 |

The heat capacity comes to 1.32 MJ/(m³ K), and the last column to 0.142 W/(m K). The mean mode moves at 0.16 km/s and has a width of 0.14 THz, against a mean spacing between branches of 26.36/156 = 0.17 THz. Weighted by the particle conductivity, the median speed is 1.00 km/s, the median lifetime 11 ps and the median mean free path 10.0 nm.

#### The conductivity

Conductivities are in W/(m K). x, y and z are the Cartesian axes in which the conventional cell's unit vectors are a = (1.000, 0.003, −0.003), b = (−0.115, 0.993, −0.001), c = (−0.115, −0.406, 0.907).

| T (K) | xx | yy | zz | yz | xz | xy | Mean as particles | Mean between branches | Mean in total | Width ÷ frequency, capped at 100%, mean by heat capacity |
| --- | --- | --- | --- | --- | --- | --- | --- | --- | --- | --- |
| 50 | 0.868 | 1.130 | 0.888 | 0.089 | 0.062 | 0.040 | 0.907 | 0.055 | 0.962 | 0.8% |
| 100 | 0.452 | 0.579 | 0.476 | 0.051 | 0.041 | 0.036 | 0.424 | 0.078 | 0.502 | 1.5% |
| 150 | 0.337 | 0.421 | 0.358 | 0.040 | 0.037 | 0.036 | 0.281 | 0.091 | 0.372 | 2.2% |
| 200 | 0.285 | 0.347 | 0.305 | 0.034 | 0.035 | 0.036 | 0.211 | 0.101 | 0.312 | 2.8% |
| 300 | 0.239 | 0.278 | 0.257 | 0.029 | 0.035 | 0.036 | 0.142 | 0.116 | 0.258 | 4.0% |
| 400 | 0.220 | 0.247 | 0.237 | 0.027 | 0.034 | 0.035 | 0.107 | 0.127 | 0.235 | 5.2% |
| 500 | 0.212 | 0.231 | 0.227 | 0.025 | 0.034 | 0.035 | 0.086 | 0.137 | 0.223 | 6.5% |
| 600 | 0.208 | 0.222 | 0.222 | 0.024 | 0.034 | 0.035 | 0.072 | 0.145 | 0.217 | 7.7% |
| 750 | 0.208 | 0.215 | 0.220 | 0.023 | 0.033 | 0.034 | 0.058 | 0.156 | 0.214 | 9.6% |
| 900 | 0.210 | 0.213 | 0.220 | 0.022 | 0.032 | 0.034 | 0.048 | 0.166 | 0.214 | 11.4% |

At 300 K the principal values are 0.210, 0.238 and 0.327, and the terms between branches give 45% of the mean. From 300 to 600 K the mean goes as T to the power −0.25, where particles with a classical heat capacity would give −1. The value at 50 K hangs on few modes, and is the least sure.

With the heat capacity C, the mean conductivity gives the diffusivity κ/C, which sets how fast a change of temperature spreads, and the effusivity √(κC), which sets how much heat a surface takes up.

| T (K) | κ (W/(m K)) | C (MJ/(m³ K)) | Diffusivity (mm²/s) | Effusivity (W √s/(m² K)) |
| --- | --- | --- | --- | --- |
| 100 | 0.502 | 0.953 | 0.527 | 690 |
| 300 | 0.258 | 1.32 | 0.195 | 580 |
| 600 | 0.217 | 1.41 | 0.154 | 550 |

#### Which phonons carry it

| Frequency (THz) | Particle conductivity at 300 K (mW/(m K)) |
| --- | --- |
| 0.00 to 1.32 | 127.3 |
| 1.32 to 2.64 | 8.3 |
| 2.64 to 3.95 | 1.4 |
| 3.95 to 5.27 | 0.4 |
| 5.27 to 6.59 | 0.2 |
| 6.59 to 7.91 | 0.2 |
| 7.91 to 9.23 | 0.5 |
| 9.23 to 10.54 | 0.9 |
| 10.54 to 11.86 | 0.1 |
| 11.86 to 13.18 | 0.1 |
| 13.18 to 14.50 | 0.9 |
| 14.50 to 15.82 | 0.0 |
| 15.82 to 17.13 | 1.7 |
| 17.13 to 18.45 | 0.1 |
| 18.45 to 19.77 | 0.0 |
| 19.77 to 21.09 | 0.0 |
| 21.09 to 22.41 | 0.0 |
| 22.41 to 23.72 | 0.0 |
| 23.72 to 25.04 | 0.1 |
| 25.04 to 26.36 | 0.0 |

| Mean free path up to (nm) | Share of the particle conductivity |
| --- | --- |
| 0.12 | 0.6% |
| 0.24 | 2.2% |
| 0.48 | 5.5% |
| 0.96 | 11.3% |
| 1.9 | 19.3% |
| 3.9 | 30.4% |
| 7.7 | 44.1% |
| 15 | 57.4% |
| 31 | 70.3% |

Walls a distance L apart add a rate of about v/L to each mode. This is the mean conductivity with them, taking the terms between branches as unchanged, beside that of an isotopically pure crystal.

| T (K) | Large crystal | L = 10 nm | L = 30 nm | L = 100 nm | L = 1,000 nm | No isotopes |
| --- | --- | --- | --- | --- | --- | --- |
| 100 | 0.502 | 0.211 | 0.288 | 0.378 | 0.481 | 0.504 |
| 300 | 0.258 | 0.190 | 0.216 | 0.240 | 0.256 | 0.265 |
| 600 | 0.217 | 0.192 | 0.204 | 0.212 | 0.217 | 0.225 |

#### Convergence

At 300 K, as means over directions in W/(m K):

| Run | Wave vectors | Range of the constants (Å) | As particles | Between branches | Total |
| --- | --- | --- | --- | --- | --- |
| Main | 80 | 6.59 | 0.142 | 0.116 | 0.258 |
| Coarser mesh | 36 | 6.59 | 0.122 | 0.116 | 0.238 |
| Coarser mesh and shorter range | 36 | 5.41 | 0.105 | 0.117 | 0.222 |

The runs' differences give an error bar on the mean at 300 K. Where the finer mesh gives more, what a mesh misses is taken to go as its spacing.

| Source | Arithmetic | Change (W/(m K)) |
| --- | --- | --- |
| Mesh, carried on to an endless one | (0.258 − 0.238)/(∛(80/36) − 1) | 0.066 |
| Range of the constants | 0.222 − 0.238 | −0.016 |

The root of the sum of their squares is 0.068 W/(m K).

A finite mesh misses the longest sound waves, and relaxation times treat collisions that keep the crystal momentum as if they resisted the flow. Both tend to make the value too low, and leaving out four-phonon scattering and defects makes it too high.

### The polymorph's values

| T (K) | Mean over directions (W/(m K)) | Share from coherence between branches | Spread among orderings |
| --- | --- | --- | --- |
| 100 | 0.512 | 13% | 0.0072 |
| 200 | 0.319 | 29% | 0.0033 |
| 300 | 0.263 | 41% | 0.0022 |
| 600 | 0.220 | 64% | 0.0014 |
| 900 | 0.216 | 75% | 0.0011 |

At 300 K the mean is 0.26 ± 0.06 W/(m K). That bar is the mean's alone, and covers the mesh and the range of the third-order constants, but those constants weren't tested against DFT for ordering F2-15, ordering F2-3 or ordering F2-20. It doesn't cover the harmonic supercell's size, four-phonon scattering, the shift of frequencies with temperature or defects, which may matter more.

At 300 K ordering F2-15 conducts 0.322, 0.211 and 0.296 W/(m K) along its conventional axes a, b and c. Half of its particle part comes from mean free paths under 7.9 nm, and grains of 30 nm would bring the average over the orderings down to 0.221 W/(m K).

The error bar is the weighted mean of the orderings' own, which are 0.049 for ordering F2-15, 0.064 for ordering F2-3 and 0.068 for ordering F2-20. The formula for the coherence counts beating within one layer, chain or molecular unit as flow, even where no force joins that unit to the next. So it can overstate the conductivity across weak bonds, and with it the mean, which the bar doesn't cover. The potential has no spins, so magnetic order, its heat capacity and its coupling to the lattice are left out. With the force constants interpolated between the supercell's own wave vectors, ordering F2-3 has imaginary modes down to 0.13i THz, which are left out of any sum that meets them. At q = (1/8, 1/8, 0) in the conventional cell's reciprocal axes, interpolation gives 0.13i THz, and a supercell that holds that wave vector gives 0.13 THz. So that mode is an artefact of the interpolation. With the force constants interpolated between the supercell's own wave vectors, ordering F2-20 has imaginary modes down to 0.13i THz, which are left out of any sum that meets them. At q = (1/8, 1/8, 0) in the conventional cell's reciprocal axes, interpolation gives 0.13i THz, and a supercell that holds that wave vector gives 0.13 THz. So that mode is an artefact of the interpolation. For Ag in ordering F2-15 55% of the rms force isn't harmonic at 300 K, so that element's motion is rough from there. In ordering F2-3 42% of the rms force at 600 K isn't harmonic, so its values at that temperature and above are rough. For Ag in ordering F2-3 54% of the rms force isn't harmonic at 300 K, so that element's motion is rough from there. In ordering F2-20 41% of the rms force at 600 K isn't harmonic, so its values at that temperature and above are rough. For Ag in ordering F2-20 59% of the rms force isn't harmonic at 300 K, so that element's motion is rough from there. No separate long-range electric term is added to the phonons, so the splitting of longitudinal from transverse optical modes is missing at Γ and rough near it. The values are for a perfect crystal, and assume that the phase survives at each temperature.





Further known sources of error: the Lorentzian lines, which overstate the terms between branches; the mesh of k-points or wave vectors.

## Inelastic neutron scattering of polymorph F2

The phonons here are calculated in the learned interatomic potential that was used for the structure search.

A neutron that creates a phonon loses that phonon's energy, so the scattering at each momentum transfer Q maps the spectrum. For one mode of angular frequency ω and eigenvector e, the strength is |Σ b·exp(−Q·U·Q/2)·(Q·e)/√m|²·(n + 1)·ħ/(2ω). Σ runs over the primitive cell's N atoms, b is the natural element's coherent scattering length in pymatgen's table, U the atom's mean square displacement, m its mass and n the mode's occupation. The dynamical matrix is taken at Q with the atoms' positions in its phases, so e already holds the phase factor through which the atoms interfere. S(Q, E) is the sum of the strengths in an energy bin, averaged over the directions of Q, and divided by N and by the bin's width. Modes under 0.1 THz are left out.

Polymorph F2 is an ensemble of orderings. This covers ordering F2-15 (P1, 52 atoms), ordering F2-3 (P1, 52 atoms) and ordering F2-20 (P1, 52 atoms), which stand for 48%, 35% and 14% of its weight at 300 K, each for itself and for any uncalculated orderings that are assigned to it.

### Ordering F2-15

The phonons are the learned potential's, from a supercell of 1508 atoms. In each of 40 shells of Q, 0.25 1/Å thick, 100 vectors were drawn at random. The table gives S(Q, E) in thousandths of fm² per meV and atom, averaged over ranges of Q in 1/Å. Empty rows are skipped. Below the optical modes the scattering comes from few of the vectors, and is the least sure. Warming fills the low modes, but its thermal factor also weakens every one-phonon line, so the warm spectrum can lie under the cold one at high energies.

| Energy (meV) | 20 K, Q 0 to 2 | 20 K, Q 2 to 4 | 20 K, Q 4 to 6 | 20 K, Q 6 to 8 | 20 K, Q 8 to 10 | 300 K, Q 2 to 10 |
| --- | --- | --- | --- | --- | --- | --- |
| 0.0 to 2.6 | 11.5 | 136.6 | 320.2 | 603.4 | 790.9 | 958.0 |
| 2.6 to 5.3 | 12.3 | 113.0 | 271.3 | 466.2 | 673.4 | 469.8 |
| 5.3 to 7.9 | 10.0 | 80.1 | 198.8 | 335.3 | 478.7 | 237.9 |
| 7.9 to 10.6 | 3.7 | 33.5 | 79.9 | 135.7 | 204.0 | 81.7 |
| 10.6 to 13.2 | 5.1 | 43.8 | 104.1 | 182.3 | 275.1 | 90.5 |
| 13.2 to 15.8 | 2.8 | 20.5 | 52.2 | 94.0 | 133.3 | 37.9 |
| 15.8 to 18.5 | 1.7 | 15.5 | 39.2 | 67.1 | 102.4 | 28.9 |
| 18.5 to 21.1 | 1.2 | 8.5 | 23.0 | 42.1 | 60.0 | 15.9 |
| 21.1 to 23.8 | 1.2 | 7.4 | 18.4 | 31.4 | 50.2 | 10.6 |
| 23.8 to 26.4 | 1.0 | 5.7 | 15.1 | 27.7 | 39.3 | 9.3 |
| 29.0 to 31.7 | 0.6 | 3.1 | 8.2 | 15.8 | 21.0 | 5.2 |
| 31.7 to 34.3 | 2.0 | 9.7 | 25.6 | 47.5 | 63.4 | 16.0 |
| 34.3 to 36.9 | 0.7 | 3.0 | 8.7 | 17.1 | 22.2 | 4.9 |
| 36.9 to 39.6 | 0.9 | 4.4 | 12.8 | 24.1 | 32.7 | 7.1 |
| 39.6 to 42.2 | 0.3 | 1.5 | 4.8 | 8.5 | 11.0 | 2.3 |
| 42.2 to 44.9 | 0.5 | 2.0 | 5.7 | 10.0 | 14.2 | 2.9 |
| 50.1 to 52.8 | 0.1 | 0.2 | 0.8 | 1.4 | 1.6 | 0.4 |
| 52.8 to 55.4 | 0.5 | 2.4 | 7.6 | 12.4 | 18.3 | 3.7 |
| 55.4 to 58.1 | 0.2 | 0.7 | 2.3 | 3.9 | 5.5 | 1.0 |
| 63.3 to 66.0 | 0.1 | 1.1 | 2.6 | 4.9 | 8.5 | 1.5 |
| 66.0 to 68.6 | 0.5 | 3.7 | 9.4 | 16.1 | 24.7 | 4.9 |
| 68.6 to 71.3 | 0.0 | 0.1 | 0.2 | 0.4 | 0.5 | 0.1 |
| 100.3 to 102.9 | 0.3 | 2.2 | 5.1 | 8.6 | 12.3 | 2.6 |
| 102.9 to 105.6 | 0.3 | 1.3 | 3.1 | 5.3 | 8.2 | 1.6 |

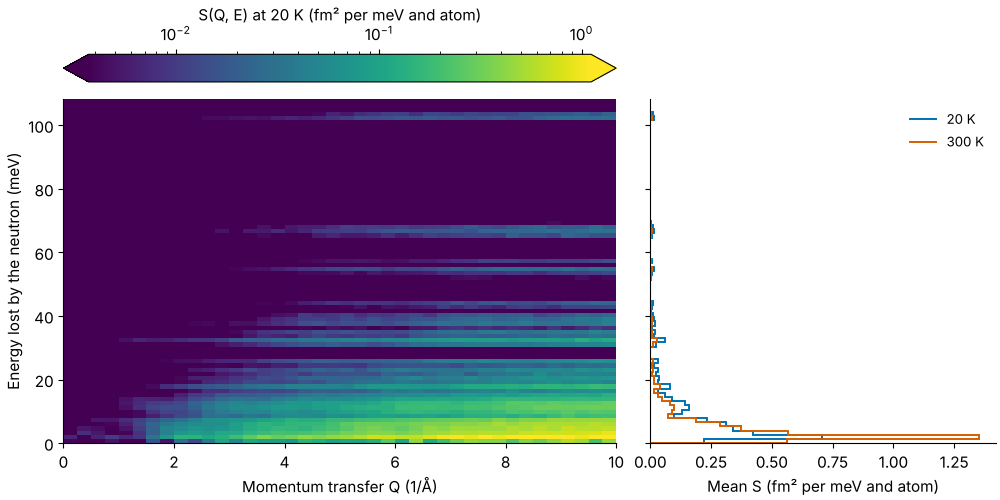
The coherent one-phonon scattering by a powder of ordering F2-15 at 20 K (left, on a logarithmic scale), and its mean over Q from 2 to 10 1/Å at two temperatures (right). The speckle comes from sampling 100 vectors in each shell of Q.

These are the peaks of the mean spectrum at 20 K. A peak is a bin, 1.32 meV wide, that stands over three combined standard errors above the dip between it and any higher one. The search starts after the first bin that lies wholly above 0.1 THz, and at most the ten highest are listed. The spectrum is highest at 2.0 meV, with S = 0.7062 ±0.0148, but that bin doesn't pass this test, so the table omits it.

| Energy (meV) | THz | S (fm² per meV and atom) | Standard error of S over ten batches of directions |
| --- | --- | --- | --- |
| 11.2 | 2.71 | 0.1582 | ±0.0018 |
| 17.8 | 4.31 | 0.0804 | ±0.0006 |
| 20.5 | 4.95 | 0.0360 | ±0.0006 |
| 23.1 | 5.58 | 0.0309 | ±0.0006 |
| 25.7 | 6.22 | 0.0302 | ±0.0007 |
| 32.3 | 7.82 | 0.0588 | ±0.0012 |
| 35.0 | 8.46 | 0.0208 | ±0.0003 |
| 37.6 | 9.09 | 0.0205 | ±0.0008 |
| 54.8 | 13.24 | 0.0146 | ±0.0003 |
| 66.6 | 16.11 | 0.0156 | ±0.0003 |

### Ordering F2-3

The phonons are the learned potential's, from a supercell of 1560 atoms. In each of 40 shells of Q, 0.25 1/Å thick, 100 vectors were drawn at random. The table gives S(Q, E) in thousandths of fm² per meV and atom, averaged over ranges of Q in 1/Å. Empty rows are skipped. Below the optical modes the scattering comes from few of the vectors, and is the least sure. Warming fills the low modes, but its thermal factor also weakens every one-phonon line, so the warm spectrum can lie under the cold one at high energies.

| Energy (meV) | 20 K, Q 0 to 2 | 20 K, Q 2 to 4 | 20 K, Q 4 to 6 | 20 K, Q 6 to 8 | 20 K, Q 8 to 10 | 300 K, Q 2 to 10 |
| --- | --- | --- | --- | --- | --- | --- |
| 0.0 to 2.6 | 11.5 | 137.2 | 314.6 | 578.5 | 794.0 | 954.6 |
| 2.6 to 5.3 | 12.3 | 113.6 | 273.2 | 471.9 | 686.6 | 479.3 |
| 5.3 to 7.9 | 10.0 | 80.2 | 200.1 | 335.9 | 480.2 | 240.4 |
| 7.9 to 10.6 | 3.4 | 31.9 | 76.0 | 130.3 | 194.1 | 79.2 |
| 10.6 to 13.2 | 5.4 | 43.9 | 104.7 | 182.2 | 277.7 | 91.3 |
| 13.2 to 15.8 | 2.8 | 22.6 | 56.4 | 100.9 | 144.6 | 42.5 |
| 15.8 to 18.5 | 1.6 | 14.4 | 36.9 | 63.5 | 94.4 | 27.4 |
| 18.5 to 21.1 | 1.3 | 8.8 | 23.6 | 43.1 | 62.7 | 16.3 |
| 21.1 to 23.8 | 1.3 | 8.3 | 20.7 | 35.2 | 55.4 | 12.3 |
| 23.8 to 26.4 | 0.8 | 4.0 | 10.8 | 19.4 | 28.6 | 6.9 |
| 26.4 to 29.0 | 0.2 | 1.1 | 2.9 | 5.4 | 7.3 | 1.8 |
| 29.0 to 31.7 | 1.2 | 5.9 | 15.4 | 29.3 | 38.9 | 9.8 |
| 31.7 to 34.3 | 1.4 | 6.8 | 18.0 | 33.8 | 44.6 | 11.4 |
| 34.3 to 37.0 | 0.7 | 3.1 | 8.9 | 17.3 | 22.9 | 5.2 |
| 37.0 to 39.6 | 0.7 | 3.6 | 10.7 | 19.8 | 26.6 | 6.1 |
| 39.6 to 42.2 | 0.4 | 2.1 | 6.6 | 12.0 | 16.1 | 3.3 |
| 42.2 to 44.9 | 0.4 | 1.8 | 4.6 | 8.6 | 11.6 | 2.4 |
| 44.9 to 47.5 | 0.1 | 0.5 | 1.3 | 2.4 | 3.5 | 0.7 |
| 47.5 to 50.1 | 0.1 | 0.4 | 1.3 | 2.2 | 3.0 | 0.6 |
| 50.1 to 52.8 | 0.1 | 0.2 | 0.8 | 1.3 | 1.6 | 0.3 |
| 52.8 to 55.4 | 0.4 | 1.8 | 5.9 | 9.5 | 13.7 | 2.8 |
| 55.4 to 58.1 | 0.1 | 0.4 | 1.1 | 1.9 | 2.7 | 0.5 |
| 58.1 to 60.7 | 0.1 | 0.8 | 2.4 | 3.8 | 6.1 | 1.2 |
| 66.0 to 68.6 | 0.5 | 3.6 | 9.0 | 16.0 | 25.0 | 4.9 |
| 68.6 to 71.3 | 0.1 | 0.8 | 1.9 | 3.4 | 5.1 | 1.0 |
| 71.3 to 73.9 | 0.0 | 0.0 | 0.1 | 0.2 | 0.2 | 0.0 |
| 92.4 to 95.0 | 0.2 | 1.1 | 2.6 | 4.2 | 6.4 | 1.3 |
| 100.3 to 102.9 | 0.1 | 0.4 | 0.8 | 1.5 | 2.0 | 0.4 |
| 102.9 to 105.6 | 0.2 | 1.4 | 3.1 | 5.3 | 8.3 | 1.7 |
| 108.2 to 110.9 | 0.1 | 0.8 | 1.9 | 3.3 | 4.7 | 1.0 |

These are the peaks of the mean spectrum at 20 K. A peak is a bin, 1.32 meV wide, that stands over three combined standard errors above the dip between it and any higher one. The search starts after the first bin that lies wholly above 0.1 THz, and at most the ten highest are listed. The spectrum is highest at 2.0 meV, with S = 0.7094 ±0.0123, but that bin doesn't pass this test, so the table omits it.

| Energy (meV) | THz | S (fm² per meV and atom) | Standard error of S over ten batches of directions |
| --- | --- | --- | --- |
| 11.2 | 2.71 | 0.1665 | ±0.0013 |
| 17.8 | 4.31 | 0.0775 | ±0.0006 |
| 23.1 | 5.58 | 0.0359 | ±0.0006 |
| 32.3 | 7.82 | 0.0401 | ±0.0005 |
| 35.0 | 8.46 | 0.0179 | ±0.0003 |
| 37.6 | 9.09 | 0.0212 | ±0.0005 |
| 40.3 | 9.73 | 0.0158 | ±0.0004 |
| 54.8 | 13.24 | 0.0083 | ±0.0002 |
| 66.6 | 16.11 | 0.0168 | ±0.0004 |
| 103.6 | 25.05 | 0.0091 | ±0.0002 |

### Ordering F2-20

The phonons are the learned potential's, from a supercell of 1560 atoms. In each of 40 shells of Q, 0.25 1/Å thick, 100 vectors were drawn at random. The table gives S(Q, E) in thousandths of fm² per meV and atom, averaged over ranges of Q in 1/Å. Empty rows are skipped. Below the optical modes the scattering comes from few of the vectors, and is the least sure. Warming fills the low modes, but its thermal factor also weakens every one-phonon line, so the warm spectrum can lie under the cold one at high energies.

| Energy (meV) | 20 K, Q 0 to 2 | 20 K, Q 2 to 4 | 20 K, Q 4 to 6 | 20 K, Q 6 to 8 | 20 K, Q 8 to 10 | 300 K, Q 2 to 10 |
| --- | --- | --- | --- | --- | --- | --- |
| 0.0 to 2.6 | 11.6 | 139.2 | 324.0 | 590.5 | 797.3 | 968.0 |
| 2.6 to 5.3 | 12.2 | 111.9 | 270.0 | 467.1 | 672.1 | 468.6 |
| 5.3 to 7.9 | 9.9 | 79.8 | 198.7 | 333.4 | 477.8 | 239.3 |
| 7.9 to 10.5 | 3.8 | 35.1 | 82.1 | 140.1 | 211.5 | 85.0 |
| 10.5 to 13.2 | 4.7 | 39.2 | 94.4 | 165.4 | 249.8 | 82.2 |
| 13.2 to 15.8 | 3.2 | 24.8 | 61.5 | 109.7 | 157.1 | 45.7 |
| 15.8 to 18.5 | 1.5 | 13.3 | 34.1 | 58.6 | 88.8 | 25.3 |
| 18.5 to 21.1 | 1.4 | 9.9 | 26.3 | 47.2 | 70.3 | 18.3 |
| 21.1 to 23.7 | 1.1 | 6.8 | 17.3 | 29.0 | 46.2 | 10.1 |
| 23.7 to 26.4 | 1.0 | 5.3 | 13.9 | 26.3 | 37.2 | 8.6 |
| 26.4 to 29.0 | 0.2 | 1.1 | 2.8 | 5.4 | 7.2 | 1.8 |
| 29.0 to 31.6 | 1.1 | 5.7 | 14.8 | 28.0 | 37.7 | 9.4 |
| 31.6 to 34.3 | 1.4 | 7.1 | 18.5 | 34.9 | 46.5 | 11.8 |
| 34.3 to 36.9 | 0.8 | 3.1 | 9.5 | 18.1 | 23.9 | 5.3 |
| 36.9 to 39.5 | 1.0 | 4.9 | 14.4 | 26.8 | 35.9 | 8.0 |
| 39.5 to 42.2 | 0.2 | 0.9 | 2.8 | 4.8 | 6.5 | 1.4 |
| 42.2 to 44.8 | 0.5 | 2.1 | 5.8 | 10.2 | 15.0 | 3.2 |
| 44.8 to 47.5 | 0.0 | 0.1 | 0.1 | 0.3 | 0.4 | 0.1 |
| 47.5 to 50.1 | 0.1 | 0.4 | 1.3 | 2.2 | 3.0 | 0.6 |
| 52.7 to 55.4 | 0.3 | 1.3 | 3.9 | 7.0 | 9.5 | 2.0 |
| 55.4 to 58.0 | 0.2 | 1.0 | 3.2 | 5.5 | 7.8 | 1.5 |
| 58.0 to 60.6 | 0.2 | 0.9 | 2.5 | 4.2 | 6.5 | 1.3 |
| 65.9 to 68.6 | 0.5 | 3.5 | 8.7 | 15.3 | 24.6 | 4.8 |
| 68.6 to 71.2 | 0.1 | 0.9 | 2.2 | 3.7 | 5.7 | 1.1 |
| 71.2 to 73.8 | 0.0 | 0.0 | 0.1 | 0.2 | 0.3 | 0.1 |
| 92.3 to 94.9 | 0.2 | 1.1 | 2.6 | 4.2 | 6.4 | 1.3 |
| 100.2 to 102.8 | 0.3 | 1.6 | 3.8 | 6.6 | 9.5 | 2.0 |
| 102.8 to 105.5 | 0.0 | 0.2 | 0.4 | 0.6 | 0.7 | 0.2 |
| 108.1 to 110.7 | 0.1 | 0.8 | 1.9 | 3.3 | 4.7 | 1.0 |

These are the peaks of the mean spectrum at 20 K. A peak is a bin, 1.32 meV wide, that stands over three combined standard errors above the dip between it and any higher one. The search starts after the first bin that lies wholly above 0.1 THz, and at most the ten highest are listed. The spectrum is highest at 2.0 meV, with S = 0.7189 ±0.0131, but that bin doesn't pass this test, so the table omits it.

| Energy (meV) | THz | S (fm² per meV and atom) | Standard error of S over ten batches of directions |
| --- | --- | --- | --- |
| 11.2 | 2.71 | 0.1586 | ±0.0021 |
| 17.8 | 4.30 | 0.0710 | ±0.0006 |
| 23.1 | 5.58 | 0.0266 | ±0.0004 |
| 32.3 | 7.81 | 0.0396 | ±0.0006 |
| 34.9 | 8.45 | 0.0165 | ±0.0003 |
| 37.6 | 9.08 | 0.0207 | ±0.0006 |
| 42.8 | 10.36 | 0.0112 | ±0.0002 |
| 54.7 | 13.23 | 0.0078 | ±0.0002 |
| 66.6 | 16.10 | 0.0157 | ±0.0005 |
| 102.2 | 24.70 | 0.0108 | ±0.0002 |

### Limits

As a test, six supercells were drawn from the harmonic phonons' own distribution of displacements, with zero-point motion. This is the rms force that the harmonic constants miss in them, as a share of the whole, at the first of 100, 300 and 600 K where it passes 40%. The test's supercell is smaller than the phonons', and has harmonic constants of its own. A large share need not shift an element's mean frequency much.

| T (K) | All atoms of ordering F2-15 | O | Al | Cr | Ga | Br | Ag |
| --- | --- | --- | --- | --- | --- | --- | --- |
| 300 | 29% | 26% | 27% | 24% | 28% | 32% | 55% |

| T (K) | All atoms of ordering F2-3 | O | Al | Cr | Ga | Br | Ag |
| --- | --- | --- | --- | --- | --- | --- | --- |
| 300 | 29% | 24% | 28% | 24% | 27% | 33% | 54% |
| 600 | 42% | 31% | 34% | 34% | 37% | 46% | 71% |

| T (K) | All atoms of ordering F2-20 | O | Al | Cr | Ga | Br | Ag |
| --- | --- | --- | --- | --- | --- | --- | --- |
| 300 | 30% | 23% | 27% | 24% | 28% | 33% | 59% |
| 600 | 41% | 29% | 35% | 30% | 36% | 47% | 70% |

The bars cover the sampling alone. Incoherent scattering, absorption, scattering by several phonons and the modes' widths are left out, as is which Q and E an instrument can reach. With the force constants interpolated between the supercell's own wave vectors, ordering F2-3 has imaginary modes down to 0.13i THz, which are left out of any sum that meets them. At q = (1/8, 1/8, 0) in the conventional cell's reciprocal axes, interpolation gives 0.13i THz, and a supercell that holds that wave vector gives 0.13 THz. So that mode is an artefact of the interpolation. With the force constants interpolated between the supercell's own wave vectors, ordering F2-20 has imaginary modes down to 0.13i THz, which are left out of any sum that meets them. At q = (1/8, 1/8, 0) in the conventional cell's reciprocal axes, interpolation gives 0.13i THz, and a supercell that holds that wave vector gives 0.13 THz. So that mode is an artefact of the interpolation. For Ag in ordering F2-15 55% of the rms force isn't harmonic at 300 K, so that element's motion is rough from there. In ordering F2-3 42% of the rms force at 600 K isn't harmonic, so its values at that temperature and above are rough. For Ag in ordering F2-3 54% of the rms force isn't harmonic at 300 K, so that element's motion is rough from there. In ordering F2-20 41% of the rms force at 600 K isn't harmonic, so its values at that temperature and above are rough. For Ag in ordering F2-20 59% of the rms force isn't harmonic at 300 K, so that element's motion is rough from there. No separate long-range electric term is added to the phonons, so the splitting of longitudinal from transverse optical modes is missing at Γ and rough near it. The potential has no spins, and magnetic scattering is left out.

Further known sources of error: the form of the fit or interpolation.

## Powder patterns and thermal motion of polymorph F2

DFT here is VASP in r²SCAN+rVV10.

The phonons here are calculated in the learned interatomic potential that was used for the structure search.

A powder pattern is how a laboratory would recognise the phase. The lines' places follow from the cell by Bragg's law, λ = 2d sin θ, and their strengths from the structure factor F = Σ f·exp(−2π² g·U·g)·exp(2πi g·r), summed over the atoms. Here g is the reciprocal vector of length 1/d, r an atom's place, U its tensor of mean square displacements, and f its scattering strength. For X-rays f starts at the atomic number and falls with sin θ/λ, and for neutrons it's a fixed length, which doesn't grow with the atomic number. Both come from standard tables for neutral, natural atoms. The wavelength is set to λ = 1.5406 Å (copper Kα₁) throughout.

Polymorph F2 is an ensemble of orderings. Patterns were simulated for ordering F2-15 (P1, 52 atoms), ordering F2-3 (P1, 52 atoms) and ordering F2-20 (P1, 52 atoms), which stand for 48%, 35% and 14% of its weight at 300 K, each for itself and for any uncalculated orderings that are assigned to it. The drawn pattern is their sum with those weights. Each is a periodic ordering, so disorder within a crystal isn't included.

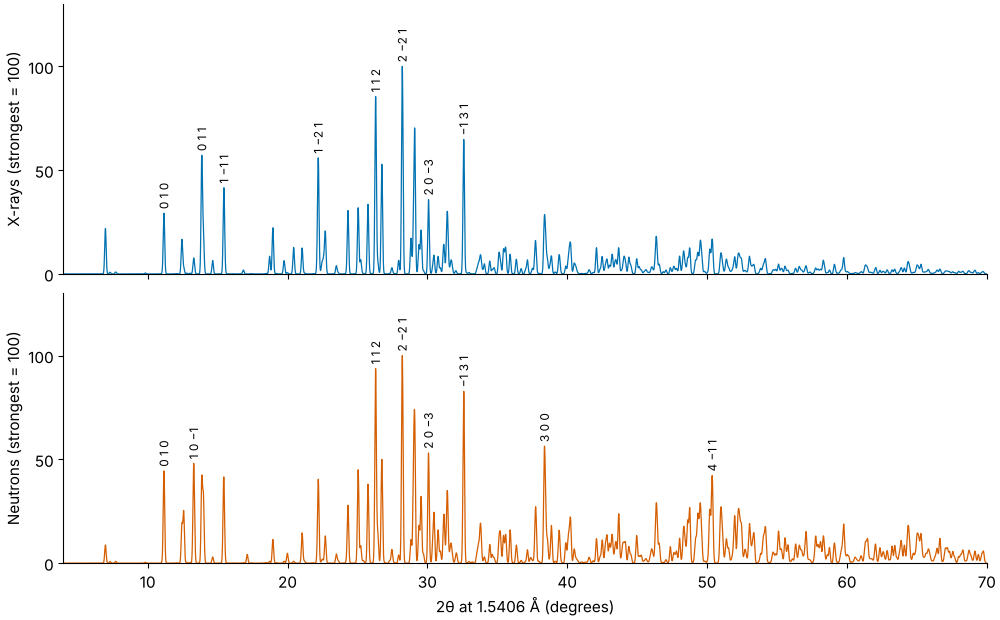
The calculated powder pattern of ordering F2-15, ordering F2-3 and ordering F2-20, added by their weights as separate crystallites, for X-rays (top) and neutrons (bottom). Lines are given a full width of 0.12°, and some strong peaks are labelled, in the conventional cell of ordering F2-15, by the reflection that adds the most at their top.

### Ordering F2-15

DFT's static cell, in P1, has a = 7.653, b = 8.523 and c = 12.644 Å, with α = 91.9°, β = 99.3° and γ = 112.7°. The thermal strain comes from the learned potential's phonons in twelve strained cells. To first order it is the elastic compliance times Σ E·γ/V, where E is a mode's energy with its zero-point part, γ its Grüneisen tensor and V the volume. At 300 K that gives 0.19%, 0.38% and 1.83% along a, b and c. The cell then has a = 7.668, b = 8.557 and c = 12.876 Å, with α = 93.4°, β = 98.1° and γ = 111.3°, which is 3.6% larger in volume. The fractional coordinates are left as DFT's.

#### Thermal motion

An atom of mass m has U = Σ E·e·e*/(m·ω²), averaged over the mesh's wave vectors and summed over the branches, where E is a mode's energy with its zero-point part and e the atom's part of its eigenvector. These come from the learned potential's harmonic phonons, on a mesh of 10×10×6. A finite mesh misses a little of the longest waves' motion. At 300 K the distinct sites have the following, in Å², with B = 8π²U for the mean.

| Element and Wyckoff letter | x | y | z | Least U | Middle | Greatest | Mean U | B |
| --- | --- | --- | --- | --- | --- | --- | --- | --- |
| O a | 0.1301 | 0.6122 | 0.7501 | 0.0214 | 0.0251 | 0.0318 | 0.0261 | 2.06 |
| O a | 0.8715 | 0.3833 | 0.2491 | 0.0213 | 0.0252 | 0.0320 | 0.0262 | 2.07 |
| Al a | 0.1141 | 0.4261 | 0.6780 | 0.0224 | 0.0269 | 0.0298 | 0.0264 | 2.08 |
| Al a | 0.8426 | 0.1712 | 0.2584 | 0.0207 | 0.0274 | 0.0366 | 0.0282 | 2.23 |
| Cr a | 0.8401 | 0.4192 | 0.0946 | 0.0212 | 0.0239 | 0.0272 | 0.0241 | 1.90 |
| Cr a | 0.1606 | 0.5820 | 0.9055 | 0.0214 | 0.0238 | 0.0272 | 0.0241 | 1.90 |
| Ga a | 0.8863 | 0.5799 | 0.3260 | 0.0223 | 0.0276 | 0.0301 | 0.0266 | 2.10 |
| Ga a | 0.1624 | 0.8373 | 0.7394 | 0.0207 | 0.0278 | 0.0373 | 0.0286 | 2.26 |
| Br a | 0.1288 | 0.2851 | 0.8378 | 0.0211 | 0.0290 | 0.0531 | 0.0344 | 2.72 |
| Br a | 0.8336 | 0.2931 | 0.5595 | 0.0286 | 0.0413 | 0.0555 | 0.0418 | 3.30 |
| Br a | 0.1729 | 0.7109 | 0.4432 | 0.0289 | 0.0414 | 0.0560 | 0.0421 | 3.32 |
| Br a | 0.1996 | 0.5484 | 0.1023 | 0.0240 | 0.0287 | 0.0436 | 0.0321 | 2.53 |
| Br a | 0.6035 | 0.5464 | 0.3837 | 0.0242 | 0.0489 | 0.0596 | 0.0442 | 3.49 |
| Br a | 0.8705 | 0.7154 | 0.1608 | 0.0210 | 0.0287 | 0.0542 | 0.0346 | 2.74 |
| Br a | 0.8015 | 0.4539 | 0.8980 | 0.0240 | 0.0284 | 0.0438 | 0.0321 | 2.53 |
| Br a | 0.9024 | 0.8710 | 0.6342 | 0.0285 | 0.0348 | 0.0521 | 0.0385 | 3.04 |
| Br a | 0.0938 | 0.1278 | 0.3626 | 0.0282 | 0.0340 | 0.0507 | 0.0376 | 2.97 |
| Br a | 0.8465 | 0.1224 | 0.0725 | 0.0211 | 0.0385 | 0.0639 | 0.0412 | 3.25 |
| Br a | 0.5144 | 0.7062 | 0.9292 | 0.0263 | 0.0398 | 0.0527 | 0.0396 | 3.13 |
| Br a | 0.3879 | 0.4483 | 0.6161 | 0.0240 | 0.0490 | 0.0596 | 0.0442 | 3.49 |
| Br a | 0.5574 | 0.9935 | 0.3009 | 0.0228 | 0.0490 | 0.0714 | 0.0477 | 3.77 |
| Br a | 0.4865 | 0.2964 | 0.0707 | 0.0265 | 0.0402 | 0.0522 | 0.0396 | 3.13 |
| Br a | 0.1545 | 0.8784 | 0.9279 | 0.0213 | 0.0384 | 0.0647 | 0.0415 | 3.27 |
| Br a | 0.4533 | 0.0089 | 0.6972 | 0.0227 | 0.0498 | 0.0708 | 0.0478 | 3.77 |
| Ag a | 0.6115 | 0.7568 | 0.7403 | 0.0332 | 0.0667 | 0.0990 | 0.0663 | 5.23 |
| Ag a | 0.3880 | 0.2330 | 0.2586 | 0.0329 | 0.0682 | 0.0887 | 0.0632 | 4.99 |

| T (K) | Mean U of O | Mean U of Al | Mean U of Cr | Mean U of Ga | Mean U of Br | Mean U of Ag |
| --- | --- | --- | --- | --- | --- | --- |
| 0 | 0.0037 | 0.0030 | 0.0022 | 0.0023 | 0.0032 | 0.0040 |
| 100 | 0.0101 | 0.0100 | 0.0086 | 0.0096 | 0.0137 | 0.0219 |
| 200 | 0.0180 | 0.0186 | 0.0163 | 0.0186 | 0.0268 | 0.0433 |
| 300 | 0.0261 | 0.0273 | 0.0241 | 0.0276 | 0.0399 | 0.0648 |
| 400 | 0.0344 | 0.0361 | 0.0320 | 0.0367 | 0.0531 | 0.0863 |
| 600 | 0.0512 | 0.0539 | 0.0478 | 0.0550 | 0.0796 | 0.1294 |
| 900 | 0.0764 | 0.0807 | 0.0716 | 0.0824 | 0.1194 | 0.1940 |

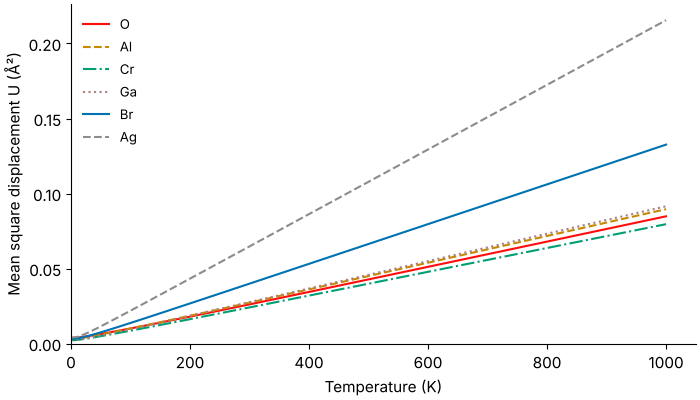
The harmonic mean square displacement along one direction in ordering F2-15, averaged over directions and over each element's atoms. What remains at 0 K is zero-point motion.

#### The strongest X-ray line, worked through

For 2 −2 1, d = 3.1623 Å, so 2θ = 28.20° and sin θ/λ = 0.1581 per Å. Each element's sum is over its atoms in the calculated cell of 52, and holds their phases and thermal factors.

| Element | f (electrons) | Sum, real part | Imaginary part |
| --- | --- | --- | --- |
| O | 6.34 | 0.713 | 0.025 |
| Al | 9.89 | 0.265 | −0.496 |
| Cr | 19.73 | 3.518 | −0.008 |
| Ga | 26.46 | 0.302 | 0.505 |
| Br | 29.70 | −24.352 | −0.004 |
| Ag | 40.68 | −3.203 | −0.195 |

Adding f times each sum gives |F| = 769.1 electrons. The line's strength is |F|² times the number of equivalent reflections, 2, times the Lorentz and polarisation factor (1 + cos²2θ)/(sin²θ·cos θ) = 30.9. Neutrons have the same form without the factor 1 + cos²2θ.

#### Lines

From 2θ = 3.1° to 70°, 397 distinct reflections reach 1% of the strongest for X-rays or for neutrons. These are the 150 strongest. Reflections that overlap are listed apart.

| h k l | d (Å) | 2θ (°) | Equivalents | X-ray F (electrons) | X-ray strength (strongest = 100) | Neutron F (fm) | Neutron strength (strongest = 100) |
| --- | --- | --- | --- | --- | --- | --- | --- |
| 0 0 1 | 12.6576 | 6.98 | 2 | 88.7 | 23.2 | 12.7 | 9.2 |
| 0 1 0 | 7.9180 | 11.17 | 2 | 159.7 | 29.1 | 43.8 | 43.4 |
| 0 1 −1 | 7.1032 | 12.45 | 2 | 142.5 | 18.6 | 33.0 | 19.9 |
| 1 0 0 | 7.0367 | 12.57 | 2 | 58.3 | 3.0 | 36.9 | 24.4 |
| 1 0 −1 | 6.6622 | 13.28 | 2 | 80.7 | 5.2 | 45.5 | 33.3 |
| 1 −1 0 | 6.6414 | 13.32 | 2 | 75.7 | 4.6 | 36.2 | 20.8 |
| 0 1 1 | 6.3804 | 13.87 | 2 | 284.0 | 59.3 | 53.2 | 41.7 |
| 0 0 2 | 6.3288 | 13.98 | 2 | 166.1 | 19.9 | 46.9 | 31.8 |
| 1 0 1 | 5.7406 | 15.42 | 2 | 139.0 | 11.4 | 49.8 | 29.6 |
| 1 −1 1 | 5.7309 | 15.45 | 2 | 231.5 | 31.6 | 34.0 | 13.7 |
| −1 1 2 | 4.7368 | 18.72 | 2 | 147.1 | 8.6 | 11.5 | 1.1 |
| 0 1 2 | 4.6797 | 18.95 | 2 | 247.1 | 23.7 | 39.1 | 12.2 |
| 1 1 −1 | 4.4909 | 19.75 | 2 | 138.3 | 6.8 | 12.7 | 1.2 |
| 1 0 2 | 4.3447 | 20.42 | 2 | 205.5 | 14.0 | 12.7 | 1.1 |
| 0 0 3 | 4.2192 | 21.04 | 2 | 201.6 | 12.7 | 47.3 | 14.5 |
| 1 −2 1 | 4.0016 | 22.20 | 2 | 447.5 | 56.0 | 83.7 | 41.1 |
| 1 0 −3 | 3.9330 | 22.59 | 2 | 148.2 | 5.9 | 6.5 | 0.2 |
| 0 2 −1 | 3.9134 | 22.70 | 2 | 284.7 | 21.6 | 49.7 | 13.8 |
| 0 2 1 | 3.6566 | 24.32 | 2 | 367.6 | 31.2 | 75.2 | 27.8 |
| 2 0 −1 | 3.5531 | 25.04 | 2 | 256.6 | 14.3 | 66.5 | 20.5 |
| 0 1 3 | 3.5524 | 25.05 | 2 | 258.1 | 14.5 | 57.4 | 15.3 |
| 0 2 −2 | 3.5516 | 25.05 | 2 | 152.6 | 5.1 | 48.5 | 10.9 |
| 1 −2 2 | 3.5281 | 25.22 | 2 | 174.7 | 6.5 | 41.9 | 8.0 |
| −1 2 2 | 3.4567 | 25.75 | 2 | 361.2 | 26.7 | 83.9 | 31.0 |
| −2 1 2 | 3.4531 | 25.78 | 2 | 151.4 | 4.7 | 38.9 | 6.6 |
| 1 1 −3 | 3.3912 | 26.26 | 2 | 47.3 | 0.4 | 38.0 | 6.1 |
| 1 1 2 | 3.3874 | 26.29 | 2 | 671.0 | 88.3 | 146.4 | 90.6 |
| 1 0 3 | 3.3692 | 26.43 | 2 | 182.6 | 6.5 | 62.0 | 16.1 |
| 2 0 −2 | 3.3311 | 26.74 | 2 | 538.8 | 54.9 | 111.1 | 50.6 |
| 2 0 1 | 3.2472 | 27.45 | 2 | 136.6 | 3.3 | 42.8 | 7.1 |
| 0 2 2 | 3.1902 | 27.95 | 2 | 199.2 | 6.8 | 32.7 | 4.0 |
| 0 0 4 | 3.1644 | 28.18 | 2 | 233.3 | 9.2 | 43.0 | 6.9 |
| 2 −2 1 | 3.1623 | 28.20 | 2 | 769.1 | 100.0 | 164.4 | 100.0 |
| 1 0 −4 | 3.0944 | 28.83 | 2 | 324.9 | 17.0 | 55.1 | 10.8 |
| 0 2 −3 | 3.0752 | 29.01 | 2 | 377.3 | 22.6 | 107.7 | 40.6 |
| 0 1 −4 | 3.0668 | 29.09 | 2 | 646.6 | 66.1 | 132.0 | 60.8 |
| 1 2 −1 | 3.0354 | 29.40 | 2 | 313.4 | 15.2 | 74.7 | 19.1 |
| −2 1 3 | 3.0202 | 29.55 | 2 | 326.3 | 16.3 | 91.9 | 28.6 |
| 2 0 −3 | 2.9681 | 30.08 | 2 | 506.5 | 37.8 | 129.4 | 54.8 |
| −1 2 3 | 2.9394 | 30.38 | 2 | 146.7 | 3.1 | 51.3 | 8.5 |
| −1 1 4 | 2.9311 | 30.47 | 2 | 247.8 | 8.8 | 84.8 | 23.0 |
| 1 2 −2 | 2.9036 | 30.77 | 2 | 257.3 | 9.3 | 74.0 | 17.2 |
| 2 0 2 | 2.8703 | 31.13 | 2 | 303.8 | 12.6 | 70.8 | 15.4 |
| 2 −2 2 | 2.8655 | 31.19 | 2 | 196.6 | 5.3 | 66.9 | 13.7 |
| 1 −3 0 | 2.8476 | 31.39 | 2 | 348.8 | 16.4 | 77.9 | 18.4 |
| 2 1 0 | 2.8434 | 31.44 | 2 | 402.5 | 21.7 | 91.6 | 25.3 |
| 0 1 4 | 2.8250 | 31.65 | 2 | 177.2 | 4.1 | 48.5 | 7.0 |
| −1 3 1 | 2.7443 | 32.60 | 2 | 740.8 | 67.9 | 173.9 | 85.1 |
| 1 2 −3 | 2.6616 | 33.65 | 2 | 186.8 | 4.0 | 50.9 | 6.9 |
| 2 −1 3 | 2.6511 | 33.78 | 2 | 266.2 | 8.1 | 85.5 | 19.3 |
| −2 1 4 | 2.6004 | 34.46 | 2 | 245.7 | 6.6 | 60.8 | 9.4 |
| 1 2 2 | 2.5547 | 35.10 | 2 | 267.0 | 7.5 | 51.8 | 6.6 |
| −3 1 1 | 2.5467 | 35.21 | 2 | 187.5 | 3.7 | 67.4 | 11.1 |
| 0 0 5 | 2.5315 | 35.43 | 2 | 300.0 | 9.3 | 71.2 | 12.2 |
| 3 −1 0 | 2.5215 | 35.58 | 2 | 359.0 | 13.2 | 78.1 | 14.6 |
| 0 1 −5 | 2.4990 | 35.91 | 2 | 285.3 | 8.2 | 74.2 | 13.0 |
| −3 2 1 | 2.4695 | 36.35 | 2 | 272.4 | 7.2 | 61.8 | 8.8 |
| −1 1 5 | 2.4180 | 37.15 | 2 | 268.4 | 6.7 | 53.5 | 6.3 |
| 1 2 −4 | 2.3823 | 37.73 | 2 | 258.1 | 6.0 | 52.5 | 5.9 |
| 3 0 −1 | 2.3817 | 37.74 | 2 | 315.8 | 9.0 | 98.8 | 21.0 |
| 3 0 0 | 2.3456 | 38.34 | 2 | 565.1 | 27.7 | 163.0 | 55.6 |
| 0 2 4 | 2.3399 | 38.44 | 2 | 253.0 | 5.5 | 58.7 | 7.2 |
| 2 1 −4 | 2.3389 | 38.46 | 2 | 284.6 | 7.0 | 76.9 | 12.3 |
| 0 1 5 | 2.3322 | 38.57 | 2 | 280.3 | 6.7 | 75.5 | 11.8 |
| 1 −1 5 | 2.3163 | 38.85 | 2 | 332.0 | 9.3 | 97.3 | 19.3 |
| 2 −1 4 | 2.2856 | 39.39 | 2 | 348.5 | 9.9 | 94.6 | 17.8 |
| 0 2 −5 | 2.2581 | 39.89 | 2 | 202.7 | 3.3 | 69.9 | 9.5 |
| 1 3 −1 | 2.2395 | 40.24 | 2 | 440.6 | 15.1 | 108.9 | 22.7 |
| 2 −3 3 | 2.2263 | 40.49 | 2 | 259.0 | 5.2 | 61.8 | 7.2 |
| 2 2 1 | 2.1453 | 42.09 | 2 | 294.3 | 6.1 | 62.7 | 7.0 |
| 1 −4 0 | 2.1248 | 42.51 | 2 | 266.4 | 4.9 | 71.4 | 8.9 |
| 1 2 −5 | 2.1142 | 42.74 | 2 | 257.1 | 4.5 | 71.3 | 8.7 |
| 0 0 6 | 2.1096 | 42.83 | 2 | 329.0 | 7.3 | 89.0 | 13.6 |
| 0 1 −6 | 2.1016 | 43.00 | 2 | 232.2 | 3.6 | 69.2 | 8.2 |
| 2 −4 0 | 2.0934 | 43.18 | 2 | 267.6 | 4.8 | 68.1 | 7.8 |
| 2 1 −5 | 2.0907 | 43.24 | 2 | 328.1 | 7.1 | 74.3 | 9.3 |
| 3 1 −1 | 2.0839 | 43.39 | 2 | 263.4 | 4.6 | 60.0 | 6.0 |
| −2 2 5 | 2.0789 | 43.50 | 2 | 284.0 | 5.3 | 71.0 | 8.4 |
| −1 4 1 | 2.0702 | 43.69 | 2 | 422.6 | 11.6 | 121.8 | 24.6 |
| −2 4 1 | 2.0580 | 43.96 | 2 | 150.5 | 1.4 | 63.4 | 6.6 |
| 1 1 5 | 2.0539 | 44.05 | 2 | 340.9 | 7.4 | 67.4 | 7.4 |
| −2 3 4 | 2.0388 | 44.40 | 2 | 353.4 | 7.8 | 69.7 | 7.8 |
| −3 3 3 | 2.0145 | 44.96 | 2 | 337.0 | 6.9 | 90.9 | 13.0 |
| 1 −4 3 | 1.9577 | 46.34 | 2 | 534.7 | 16.2 | 127.8 | 24.4 |
| −2 1 6 | 1.9543 | 46.43 | 2 | 352.0 | 7.0 | 98.3 | 14.4 |
| 1 −3 5 | 1.9488 | 46.57 | 2 | 291.4 | 4.8 | 80.2 | 9.6 |
| 0 3 4 | 1.9178 | 47.36 | 2 | 232.5 | 2.9 | 73.3 | 7.7 |
| 3 0 −5 | 1.8925 | 48.04 | 2 | 395.3 | 8.2 | 91.2 | 11.7 |
| −4 2 2 | 1.8820 | 48.32 | 2 | 442.4 | 10.1 | 109.5 | 16.7 |
| 3 −4 1 | 1.8773 | 48.45 | 2 | 247.1 | 3.1 | 67.4 | 6.3 |
| 4 −1 0 | 1.8726 | 48.58 | 2 | 199.4 | 2.0 | 73.7 | 7.5 |
| −3 3 4 | 1.8716 | 48.61 | 2 | 299.4 | 4.6 | 89.1 | 11.0 |
| 2 1 −6 | 1.8658 | 48.77 | 2 | 462.1 | 10.8 | 128.3 | 22.6 |
| 3 1 2 | 1.8528 | 49.13 | 2 | 329.7 | 5.4 | 68.4 | 6.3 |
| 1 3 3 | 1.8461 | 49.32 | 2 | 408.4 | 8.2 | 114.0 | 17.5 |
| 3 −1 4 | 1.8426 | 49.42 | 2 | 353.9 | 6.1 | 106.9 | 15.3 |
| −1 3 5 | 1.8398 | 49.50 | 2 | 409.9 | 8.2 | 100.7 | 13.6 |
| 4 −2 1 | 1.8372 | 49.58 | 2 | 315.7 | 4.9 | 66.7 | 5.9 |
| 2 3 −1 | 1.8365 | 49.60 | 2 | 299.9 | 4.4 | 76.0 | 7.7 |
| 2 −3 5 | 1.8166 | 50.18 | 2 | 506.4 | 12.2 | 134.1 | 23.5 |
| 4 −1 1 | 1.8117 | 50.33 | 2 | 354.8 | 5.9 | 104.5 | 14.2 |
| 3 −4 2 | 1.8116 | 50.33 | 2 | 210.6 | 2.1 | 72.4 | 6.8 |
| 4 −3 0 | 1.8108 | 50.35 | 2 | 327.2 | 5.0 | 80.3 | 8.4 |
| 1 3 −5 | 1.8105 | 50.36 | 2 | 270.7 | 3.4 | 83.9 | 9.2 |
| 0 1 −7 | 1.8102 | 50.37 | 2 | 227.8 | 2.4 | 68.5 | 6.1 |
| 1 1 −7 | 1.7917 | 50.93 | 2 | 230.8 | 2.4 | 78.5 | 7.9 |
| 1 1 6 | 1.7903 | 50.97 | 2 | 450.1 | 9.3 | 135.6 | 23.4 |
| −4 3 2 | 1.7876 | 51.05 | 2 | 271.4 | 3.4 | 84.2 | 9.0 |
| 4 0 −1 | 1.7853 | 51.12 | 2 | 220.4 | 2.2 | 69.6 | 6.1 |
| 3 2 −2 | 1.7721 | 51.53 | 2 | 268.0 | 3.2 | 77.6 | 7.5 |
| 4 0 0 | 1.7592 | 51.94 | 2 | 378.9 | 6.3 | 115.7 | 16.5 |
| 3 1 −5 | 1.7576 | 51.99 | 2 | 272.7 | 3.3 | 87.9 | 9.5 |
| −3 1 6 | 1.7517 | 52.17 | 2 | 230.1 | 2.3 | 75.1 | 6.9 |
| 2 3 1 | 1.7505 | 52.21 | 2 | 355.8 | 5.5 | 104.4 | 13.3 |
| 2 −1 6 | 1.7484 | 52.28 | 2 | 424.2 | 7.8 | 125.4 | 19.2 |
| 1 −3 6 | 1.7441 | 52.42 | 2 | 253.6 | 2.8 | 78.6 | 7.5 |
| 1 4 0 | 1.7426 | 52.47 | 2 | 322.2 | 4.4 | 99.6 | 12.0 |
| 3 0 −6 | 1.7248 | 53.05 | 2 | 245.4 | 2.5 | 89.3 | 9.5 |
| 0 1 7 | 1.7190 | 53.24 | 2 | 263.0 | 2.9 | 80.2 | 7.6 |
| 1 −1 7 | 1.7169 | 53.32 | 2 | 234.1 | 2.3 | 81.5 | 7.9 |
| 0 4 3 | 1.7154 | 53.37 | 2 | 223.5 | 2.1 | 72.5 | 6.2 |
| 4 −3 2 | 1.6977 | 53.97 | 2 | 285.4 | 3.3 | 74.5 | 6.4 |
| 2 2 −6 | 1.6956 | 54.04 | 2 | 200.7 | 1.6 | 73.4 | 6.2 |
| 1 −4 5 | 1.6912 | 54.19 | 2 | 283.9 | 3.2 | 94.7 | 10.3 |
| 3 −2 5 | 1.6769 | 54.69 | 2 | 244.0 | 2.3 | 71.9 | 5.9 |
| 1 −5 2 | 1.6652 | 55.11 | 2 | 229.6 | 2.0 | 87.1 | 8.5 |
| −4 4 1 | 1.6601 | 55.29 | 2 | 258.9 | 2.5 | 73.5 | 6.0 |
| −3 4 4 | 1.6525 | 55.57 | 2 | 296.1 | 3.3 | 102.5 | 11.6 |
| −1 2 7 | 1.6468 | 55.78 | 2 | 193.2 | 1.4 | 75.2 | 6.2 |
| 3 −5 0 | 1.6256 | 56.57 | 2 | 313.1 | 3.5 | 78.0 | 6.5 |
| 4 0 2 | 1.6236 | 56.65 | 2 | 236.4 | 2.0 | 80.6 | 7.0 |
| 3 −5 1 | 1.6127 | 57.06 | 2 | 306.6 | 3.3 | 111.1 | 13.1 |
| 0 5 −1 | 1.5949 | 57.76 | 2 | 257.4 | 2.3 | 96.5 | 9.7 |
| 3 1 4 | 1.5924 | 57.86 | 2 | 206.5 | 1.5 | 78.6 | 6.4 |
| −3 1 7 | 1.5857 | 58.13 | 2 | 217.1 | 1.6 | 85.7 | 7.6 |
| 4 −4 2 | 1.5812 | 58.31 | 2 | 362.6 | 4.4 | 89.1 | 8.1 |
| −1 4 5 | 1.5705 | 58.75 | 2 | 236.8 | 1.9 | 85.4 | 7.4 |
| 2 1 6 | 1.5627 | 59.07 | 2 | 288.2 | 2.7 | 91.1 | 8.3 |
| 1 4 −5 | 1.5461 | 59.77 | 2 | 399.3 | 5.1 | 114.0 | 12.8 |
| 2 3 −6 | 1.5071 | 61.48 | 2 | 243.7 | 1.8 | 97.4 | 9.0 |
| 0 5 2 | 1.4949 | 62.03 | 2 | 237.1 | 1.7 | 88.6 | 7.4 |
| −5 1 3 | 1.4774 | 62.85 | 2 | 272.9 | 2.1 | 80.6 | 6.0 |
| −2 2 8 | 1.4655 | 63.42 | 2 | 236.4 | 1.6 | 86.9 | 6.8 |
| 3 3 1 | 1.4561 | 63.88 | 2 | 299.3 | 2.5 | 97.4 | 8.5 |
| −5 2 4 | 1.4515 | 64.11 | 2 | 270.5 | 2.0 | 82.4 | 6.0 |
| −3 3 7 | 1.4469 | 64.33 | 2 | 278.3 | 2.1 | 83.0 | 6.1 |
| −3 5 4 | 1.4451 | 64.42 | 2 | 225.3 | 1.4 | 87.3 | 6.7 |
| −5 4 1 | 1.4333 | 65.02 | 2 | 325.7 | 2.8 | 109.8 | 10.5 |
| 4 2 −3 | 1.4289 | 65.24 | 2 | 236.0 | 1.5 | 84.7 | 6.2 |
| 1 5 1 | 1.4026 | 66.63 | 2 | 248.0 | 1.5 | 92.6 | 7.2 |

### Ordering F2-3

DFT's static cell, in P1, has a = 8.997, b = 13.454 and c = 13.674 Å, with α = 112.9°, β = 96.6° and γ = 96.7°. The thermal strain comes from the learned potential's phonons in twelve strained cells. To first order it is the elastic compliance times Σ E·γ/V, where E is a mode's energy with its zero-point part, γ its Grüneisen tensor and V the volume. At 300 K that gives 2.09%, −0.47% and 2.49% along a, b and c. The cell then has a = 9.184, b = 13.392 and c = 14.014 Å, with α = 113.5°, β = 96.5° and γ = 96.8°, which is 3.6% larger in volume. The fractional coordinates are left as DFT's.

#### Thermal motion

An atom of mass m has U = Σ E·e·e*/(m·ω²), averaged over the mesh's wave vectors and summed over the branches, where E is a mode's energy with its zero-point part and e the atom's part of its eigenvector. These come from the learned potential's harmonic phonons, on a mesh of 8×6×6. A finite mesh misses a little of the longest waves' motion. At 300 K the distinct sites have the following, in Å², with B = 8π²U for the mean.

| Element and Wyckoff letter | x | y | z | Least U | Middle | Greatest | Mean U | B |
| --- | --- | --- | --- | --- | --- | --- | --- | --- |
| O a | 0.9970 | 0.3799 | 0.2492 | 0.0211 | 0.0243 | 0.0320 | 0.0258 | 2.04 |
| O a | 0.5012 | 0.1172 | 0.7491 | 0.0211 | 0.0243 | 0.0309 | 0.0254 | 2.01 |
| O a | 0.4970 | 0.8800 | 0.2492 | 0.0212 | 0.0244 | 0.0323 | 0.0259 | 2.05 |
| O a | 0.0059 | 0.6181 | 0.7509 | 0.0213 | 0.0242 | 0.0339 | 0.0265 | 2.09 |
| Al a | 0.5683 | 0.9961 | 0.6785 | 0.0219 | 0.0264 | 0.0303 | 0.0262 | 2.07 |
| Al a | 0.1225 | 0.2929 | 0.2583 | 0.0207 | 0.0265 | 0.0362 | 0.0278 | 2.19 |
| Al a | 0.3768 | 0.2058 | 0.7417 | 0.0205 | 0.0266 | 0.0363 | 0.0278 | 2.20 |
| Al a | 0.6220 | 0.7930 | 0.2589 | 0.0206 | 0.0265 | 0.0370 | 0.0281 | 2.22 |
| Cr a | 0.5815 | 0.1634 | 0.9059 | 0.0209 | 0.0231 | 0.0269 | 0.0236 | 1.86 |
| Cr a | 0.9177 | 0.3366 | 0.0948 | 0.0208 | 0.0230 | 0.0272 | 0.0237 | 1.87 |
| Cr a | 0.0818 | 0.6631 | 0.9046 | 0.0209 | 0.0231 | 0.0275 | 0.0238 | 1.88 |
| Cr a | 0.4178 | 0.8360 | 0.0945 | 0.0209 | 0.0233 | 0.0272 | 0.0238 | 1.88 |
| Ga a | 0.9298 | 0.5093 | 0.3264 | 0.0218 | 0.0273 | 0.0304 | 0.0265 | 2.09 |
| Ga a | 0.0711 | 0.4885 | 0.6731 | 0.0219 | 0.0272 | 0.0301 | 0.0264 | 2.08 |
| Ga a | 0.4297 | 0.0095 | 0.3256 | 0.0220 | 0.0270 | 0.0303 | 0.0264 | 2.09 |
| Ga a | 0.8705 | 0.7070 | 0.7377 | 0.0208 | 0.0268 | 0.0375 | 0.0284 | 2.24 |
| Br a | 0.7877 | 0.5028 | 0.1613 | 0.0205 | 0.0286 | 0.0548 | 0.0347 | 2.74 |
| Br a | 0.2793 | 0.9901 | 0.4426 | 0.0296 | 0.0409 | 0.0566 | 0.0424 | 3.34 |
| Br a | 0.2202 | 0.5076 | 0.5551 | 0.0293 | 0.0408 | 0.0569 | 0.0424 | 3.34 |
| Br a | 0.3228 | 0.7743 | 0.8977 | 0.0240 | 0.0277 | 0.0438 | 0.0318 | 2.51 |
| Br a | 0.3888 | 0.8396 | 0.6170 | 0.0230 | 0.0494 | 0.0598 | 0.0441 | 3.48 |
| Br a | 0.7112 | 0.9973 | 0.8378 | 0.0205 | 0.0289 | 0.0533 | 0.0342 | 2.70 |
| Br a | 0.1770 | 0.7253 | 0.1021 | 0.0240 | 0.0274 | 0.0438 | 0.0317 | 2.50 |
| Br a | 0.5702 | 0.6983 | 0.3636 | 0.0276 | 0.0331 | 0.0520 | 0.0375 | 2.96 |
| Br a | 0.9289 | 0.8027 | 0.6333 | 0.0278 | 0.0337 | 0.0534 | 0.0383 | 3.03 |
| Br a | 0.4474 | 0.3256 | 0.9272 | 0.0211 | 0.0372 | 0.0639 | 0.0408 | 3.22 |
| Br a | 0.1441 | 0.4400 | 0.0709 | 0.0264 | 0.0389 | 0.0524 | 0.0392 | 3.10 |
| Br a | 0.1165 | 0.6632 | 0.3840 | 0.0231 | 0.0495 | 0.0605 | 0.0444 | 3.51 |
| Br a | 0.6175 | 0.6269 | 0.6963 | 0.0228 | 0.0489 | 0.0709 | 0.0475 | 3.75 |
| Br a | 0.3548 | 0.0598 | 0.9292 | 0.0260 | 0.0390 | 0.0525 | 0.0392 | 3.09 |
| Br a | 0.0514 | 0.1735 | 0.0724 | 0.0211 | 0.0372 | 0.0633 | 0.0405 | 3.20 |
| Br a | 0.8748 | 0.8681 | 0.3015 | 0.0226 | 0.0484 | 0.0728 | 0.0480 | 3.79 |
| Br a | 0.2884 | 0.0027 | 0.1601 | 0.0206 | 0.0283 | 0.0539 | 0.0343 | 2.71 |
| Br a | 0.7812 | 0.4895 | 0.4441 | 0.0294 | 0.0419 | 0.0560 | 0.0425 | 3.35 |
| Br a | 0.7158 | 0.0112 | 0.5602 | 0.0293 | 0.0416 | 0.0552 | 0.0420 | 3.32 |
| Br a | 0.8212 | 0.2752 | 0.8979 | 0.0239 | 0.0272 | 0.0436 | 0.0316 | 2.49 |
| Br a | 0.8853 | 0.3339 | 0.6155 | 0.0229 | 0.0496 | 0.0606 | 0.0444 | 3.50 |
| Br a | 0.2124 | 0.4964 | 0.8392 | 0.0207 | 0.0283 | 0.0543 | 0.0344 | 2.72 |
| Br a | 0.6771 | 0.2247 | 0.1019 | 0.0238 | 0.0278 | 0.0433 | 0.0316 | 2.50 |
| Br a | 0.0711 | 0.1974 | 0.3622 | 0.0272 | 0.0332 | 0.0518 | 0.0374 | 2.95 |
| Br a | 0.4302 | 0.3002 | 0.6371 | 0.0272 | 0.0333 | 0.0517 | 0.0374 | 2.95 |
| Br a | 0.9487 | 0.8265 | 0.9266 | 0.0213 | 0.0376 | 0.0645 | 0.0411 | 3.25 |
| Br a | 0.6453 | 0.9389 | 0.0707 | 0.0264 | 0.0395 | 0.0527 | 0.0395 | 3.12 |
| Br a | 0.6162 | 0.1635 | 0.3832 | 0.0229 | 0.0497 | 0.0599 | 0.0442 | 3.49 |
| Br a | 0.1243 | 0.1304 | 0.6998 | 0.0226 | 0.0481 | 0.0701 | 0.0469 | 3.71 |
| Br a | 0.8540 | 0.5607 | 0.9287 | 0.0268 | 0.0390 | 0.0528 | 0.0395 | 3.12 |
| Br a | 0.5510 | 0.6728 | 0.0734 | 0.0212 | 0.0378 | 0.0642 | 0.0410 | 3.24 |
| Br a | 0.3754 | 0.3680 | 0.2998 | 0.0227 | 0.0482 | 0.0689 | 0.0466 | 3.68 |
| Ag a | 0.3184 | 0.5524 | 0.2588 | 0.0321 | 0.0674 | 0.0907 | 0.0634 | 5.01 |
| Ag a | 0.1831 | 0.9451 | 0.7403 | 0.0320 | 0.0675 | 0.0938 | 0.0644 | 5.09 |
| Ag a | 0.8183 | 0.0514 | 0.2591 | 0.0321 | 0.0686 | 0.0891 | 0.0633 | 5.00 |
| Ag a | 0.6841 | 0.4447 | 0.7407 | 0.0326 | 0.0673 | 0.0938 | 0.0646 | 5.10 |

| T (K) | Mean U of O | Mean U of Al | Mean U of Cr | Mean U of Ga | Mean U of Br | Mean U of Ag |
| --- | --- | --- | --- | --- | --- | --- |
| 0 | 0.0037 | 0.0030 | 0.0022 | 0.0023 | 0.0032 | 0.0039 |
| 100 | 0.0100 | 0.0101 | 0.0085 | 0.0094 | 0.0137 | 0.0216 |
| 200 | 0.0178 | 0.0187 | 0.0160 | 0.0181 | 0.0266 | 0.0427 |
| 300 | 0.0259 | 0.0275 | 0.0237 | 0.0269 | 0.0397 | 0.0639 |
| 400 | 0.0341 | 0.0364 | 0.0315 | 0.0358 | 0.0529 | 0.0851 |
| 600 | 0.0507 | 0.0542 | 0.0471 | 0.0536 | 0.0792 | 0.1276 |
| 900 | 0.0757 | 0.0811 | 0.0705 | 0.0803 | 0.1187 | 0.1914 |

#### The strongest X-ray line, worked through

For 2 0 −3, d = 3.3845 Å, so 2θ = 26.31° and sin θ/λ = 0.1477 per Å. Each element's sum is over its atoms in the calculated cell of 52, and holds their phases and thermal factors.

| Element | f (electrons) | Sum, real part | Imaginary part |
| --- | --- | --- | --- |
| O | 6.51 | 0.128 | 0.002 |
| Al | 10.10 | −2.016 | 0.767 |
| Cr | 20.10 | −3.626 | 0.009 |
| Ga | 26.85 | 1.156 | −0.790 |
| Br | 30.20 | 22.079 | 0.101 |
| Ag | 41.29 | 2.214 | 0.042 |

Adding f times each sum gives |F| = 697.0 electrons. The line's strength is |F|² times the number of equivalent reflections, 2, times the Lorentz and polarisation factor (1 + cos²2θ)/(sin²θ·cos θ) = 35.8. Neutrons have the same form without the factor 1 + cos²2θ.

#### Lines

From 2θ = 3.1° to 70°, 406 distinct reflections reach 1% of the strongest for X-rays or for neutrons. These are the 150 strongest. Reflections that overlap are listed apart.

| h k l | d (Å) | 2θ (°) | Equivalents | X-ray F (electrons) | X-ray strength (strongest = 100) | Neutron F (fm) | Neutron strength (strongest = 100) |
| --- | --- | --- | --- | --- | --- | --- | --- |
| 0 0 1 | 12.6527 | 6.98 | 2 | 81.4 | 20.5 | 11.1 | 7.2 |
| 1 −1 0 | 7.9166 | 11.17 | 2 | 175.9 | 37.1 | 47.7 | 52.7 |
| 1 −1 1 | 7.1014 | 12.45 | 2 | 123.1 | 14.6 | 28.9 | 15.6 |
| 1 1 −1 | 7.0282 | 12.58 | 2 | 61.8 | 3.6 | 37.9 | 26.1 |
| 1 1 0 | 6.6592 | 13.28 | 2 | 81.1 | 5.6 | 45.6 | 34.0 |
| 0 2 −1 | 6.6348 | 13.33 | 2 | 52.5 | 2.3 | 33.8 | 18.6 |
| −1 1 1 | 6.3790 | 13.87 | 2 | 254.0 | 49.8 | 46.7 | 32.8 |
| 0 0 2 | 6.3264 | 13.99 | 2 | 157.8 | 18.9 | 45.1 | 30.1 |
| 0 2 0 | 6.0418 | 14.65 | 2 | 121.3 | 10.2 | 19.1 | 4.9 |
| 1 1 −2 | 5.7324 | 15.45 | 2 | 130.9 | 10.6 | 47.9 | 28.0 |
| 0 2 −2 | 5.7231 | 15.47 | 2 | 255.6 | 40.4 | 39.0 | 18.4 |
| 0 2 1 | 4.7369 | 18.72 | 2 | 157.1 | 10.3 | 9.7 | 0.8 |
| −1 1 2 | 4.6784 | 18.95 | 2 | 235.3 | 22.6 | 36.1 | 10.6 |
| 1 1 −3 | 4.3391 | 20.45 | 2 | 197.1 | 13.5 | 9.8 | 0.7 |
| 0 0 3 | 4.2176 | 21.05 | 2 | 210.7 | 14.6 | 49.4 | 16.2 |
| 1 −3 2 | 3.9987 | 22.21 | 2 | 455.1 | 60.8 | 85.4 | 43.6 |
| 1 1 2 | 3.9332 | 22.59 | 2 | 146.4 | 6.1 | 3.4 | 0.1 |
| 2 −2 1 | 3.9126 | 22.71 | 2 | 280.1 | 22.0 | 48.3 | 13.3 |
| −2 2 1 | 3.6560 | 24.33 | 2 | 373.7 | 33.9 | 76.2 | 29.2 |
| −1 1 3 | 3.5513 | 25.06 | 2 | 228.1 | 11.9 | 50.7 | 12.2 |
| 2 −2 2 | 3.5507 | 25.06 | 2 | 172.1 | 6.8 | 52.5 | 13.1 |
| 2 2 −1 | 3.5501 | 25.06 | 2 | 255.9 | 14.9 | 66.4 | 20.9 |
| 1 −3 3 | 3.5251 | 25.24 | 2 | 199.8 | 9.0 | 47.3 | 10.4 |
| −1 3 1 | 3.4566 | 25.75 | 2 | 356.7 | 27.4 | 83.4 | 31.3 |
| 1 3 0 | 3.4517 | 25.79 | 2 | 184.0 | 7.3 | 46.1 | 9.5 |
| 2 0 2 | 3.3911 | 26.26 | 2 | 49.9 | 0.5 | 41.8 | 7.6 |
| 2 0 −3 | 3.3845 | 26.31 | 2 | 697.0 | 100.0 | 152.2 | 100.0 |
| 1 1 −4 | 3.3655 | 26.46 | 2 | 159.8 | 5.2 | 56.7 | 13.7 |
| 2 2 0 | 3.3296 | 26.75 | 2 | 537.3 | 57.4 | 111.0 | 51.6 |
| 2 2 −3 | 3.2426 | 27.48 | 2 | 132.6 | 3.3 | 42.0 | 7.0 |
| −2 2 2 | 3.1895 | 27.95 | 2 | 193.9 | 6.8 | 32.0 | 3.9 |
| 0 0 4 | 3.1632 | 28.19 | 2 | 252.7 | 11.4 | 47.6 | 8.6 |
| 0 4 −3 | 3.1584 | 28.23 | 2 | 746.3 | 98.7 | 159.7 | 96.3 |
| 1 1 3 | 3.0946 | 28.83 | 2 | 344.2 | 20.1 | 59.5 | 12.9 |
| 2 −2 3 | 3.0743 | 29.02 | 2 | 396.5 | 26.3 | 112.7 | 45.5 |
| 1 −1 4 | 3.0656 | 29.11 | 2 | 634.3 | 66.8 | 129.1 | 59.4 |
| 3 −1 0 | 3.0345 | 29.41 | 2 | 294.1 | 14.1 | 70.7 | 17.5 |
| 0 4 0 | 3.0209 | 29.55 | 2 | 202.5 | 6.6 | 36.3 | 4.6 |
| 1 3 1 | 3.0198 | 29.56 | 2 | 317.9 | 16.2 | 90.0 | 28.1 |
| 2 2 1 | 2.9676 | 30.09 | 2 | 495.5 | 38.0 | 126.9 | 53.9 |
| −1 3 2 | 2.9395 | 30.38 | 2 | 146.0 | 3.2 | 51.5 | 8.7 |
| 0 2 3 | 2.9312 | 30.47 | 2 | 226.5 | 7.7 | 79.8 | 20.8 |
| 3 −1 1 | 2.9031 | 30.77 | 2 | 254.5 | 9.5 | 73.7 | 17.4 |
| 3 1 −1 | 2.8880 | 30.94 | 2 | 172.2 | 4.3 | 49.3 | 7.7 |
| 2 2 −4 | 2.8662 | 31.18 | 2 | 283.0 | 11.5 | 65.6 | 13.5 |
| 0 4 −4 | 2.8615 | 31.23 | 2 | 194.5 | 5.4 | 67.5 | 14.2 |
| 2 −4 1 | 2.8467 | 31.40 | 2 | 323.6 | 14.8 | 71.6 | 15.9 |
| 3 1 −2 | 2.8409 | 31.46 | 2 | 379.2 | 20.2 | 86.0 | 22.8 |
| −1 1 4 | 2.8240 | 31.66 | 2 | 161.5 | 3.6 | 45.0 | 6.2 |
| 2 −4 0 | 2.7439 | 32.61 | 2 | 752.0 | 73.6 | 176.4 | 89.6 |
| 3 −1 2 | 2.6613 | 33.65 | 2 | 214.5 | 5.6 | 57.1 | 8.9 |
| 1 3 −5 | 2.6471 | 33.84 | 2 | 275.9 | 9.1 | 87.7 | 20.7 |
| 1 3 2 | 2.6005 | 34.46 | 2 | 217.6 | 5.5 | 54.3 | 7.7 |
| −3 1 3 | 2.5532 | 35.12 | 2 | 261.9 | 7.6 | 50.4 | 6.4 |
| 1 −3 5 | 2.5497 | 35.17 | 2 | 201.6 | 4.5 | 54.2 | 7.4 |
| 2 4 −2 | 2.5441 | 35.25 | 2 | 158.7 | 2.8 | 60.9 | 9.2 |
| 0 0 5 | 2.5305 | 35.44 | 2 | 308.9 | 10.4 | 73.2 | 13.2 |
| 2 4 −3 | 2.5181 | 35.62 | 2 | 388.4 | 16.2 | 84.7 | 17.5 |
| 1 −1 5 | 2.4980 | 35.92 | 2 | 288.5 | 8.8 | 75.2 | 13.6 |
| 1 5 −2 | 2.4671 | 36.39 | 2 | 278.7 | 8.0 | 62.8 | 9.3 |
| 0 2 4 | 2.4180 | 37.15 | 2 | 270.1 | 7.1 | 53.3 | 6.4 |
| 3 3 −2 | 2.3794 | 37.78 | 2 | 329.5 | 10.2 | 102.5 | 23.1 |
| 3 3 −3 | 2.3427 | 38.39 | 2 | 554.4 | 28.0 | 160.2 | 54.8 |
| −2 2 4 | 2.3392 | 38.45 | 2 | 261.9 | 6.2 | 61.2 | 8.0 |
| 3 1 2 | 2.3387 | 38.46 | 2 | 298.7 | 8.1 | 80.6 | 13.8 |
| −1 1 5 | 2.3314 | 38.59 | 2 | 263.3 | 6.2 | 71.6 | 10.8 |
| 0 2 −6 | 2.3142 | 38.88 | 2 | 333.5 | 9.8 | 98.1 | 20.1 |
| 1 3 −6 | 2.2825 | 39.45 | 2 | 349.4 | 10.5 | 95.2 | 18.4 |
| 2 −2 5 | 2.2573 | 39.91 | 2 | 223.9 | 4.2 | 75.7 | 11.4 |
| 4 −2 0 | 2.2389 | 40.25 | 2 | 416.2 | 14.2 | 102.6 | 20.6 |
| 1 −5 5 | 2.2240 | 40.53 | 2 | 263.1 | 5.6 | 61.9 | 7.4 |
| 4 0 −3 | 2.1437 | 42.12 | 2 | 303.6 | 6.8 | 65.6 | 7.8 |
| 3 −5 1 | 2.1243 | 42.52 | 2 | 283.8 | 5.8 | 76.1 | 10.3 |
| 3 −1 4 | 2.1140 | 42.74 | 2 | 276.8 | 5.5 | 75.9 | 10.2 |
| 0 0 6 | 2.1088 | 42.85 | 2 | 302.4 | 6.5 | 82.1 | 11.8 |
| 1 −1 6 | 2.1008 | 43.02 | 2 | 229.1 | 3.7 | 68.5 | 8.2 |
| 2 −6 2 | 2.0924 | 43.20 | 2 | 246.0 | 4.2 | 61.5 | 6.5 |
| 3 1 3 | 2.0906 | 43.24 | 2 | 319.8 | 7.1 | 71.9 | 8.9 |
| 4 2 −2 | 2.0822 | 43.43 | 2 | 283.5 | 5.6 | 65.0 | 7.2 |
| 0 4 3 | 2.0791 | 43.49 | 2 | 288.0 | 5.7 | 72.3 | 8.9 |
| 3 −5 0 | 2.0699 | 43.70 | 2 | 402.6 | 11.1 | 116.8 | 23.1 |
| 2 −6 1 | 2.0573 | 43.98 | 2 | 158.1 | 1.7 | 65.6 | 7.2 |
| 2 0 −6 | 2.0523 | 44.09 | 2 | 349.1 | 8.1 | 69.5 | 8.1 |
| −1 5 2 | 2.0388 | 44.40 | 2 | 343.9 | 7.8 | 67.1 | 7.4 |
| 0 6 0 | 2.0139 | 44.98 | 2 | 354.8 | 8.0 | 95.8 | 14.8 |
| 3 −5 4 | 1.9568 | 46.36 | 2 | 561.1 | 18.8 | 134.7 | 27.7 |
| 1 3 4 | 1.9545 | 46.42 | 2 | 340.5 | 6.9 | 95.7 | 14.0 |
| 2 −4 6 | 1.9475 | 46.60 | 2 | 302.1 | 5.4 | 83.0 | 10.4 |
| −3 3 4 | 1.9173 | 47.38 | 2 | 252.8 | 3.6 | 79.3 | 9.3 |
| 3 3 2 | 1.8924 | 48.04 | 2 | 398.4 | 8.7 | 91.6 | 12.1 |
| 2 6 −2 | 1.8804 | 48.37 | 2 | 434.0 | 10.2 | 108.0 | 16.6 |
| 0 6 1 | 1.8713 | 48.62 | 2 | 325.8 | 5.7 | 96.4 | 13.1 |
| 3 5 −4 | 1.8701 | 48.65 | 2 | 192.8 | 2.0 | 71.8 | 7.3 |
| 3 1 4 | 1.8658 | 48.77 | 2 | 476.1 | 12.1 | 132.2 | 24.5 |
| 4 2 −5 | 1.8506 | 49.19 | 2 | 327.7 | 5.6 | 67.9 | 6.4 |
| −4 2 4 | 1.8452 | 49.35 | 2 | 425.0 | 9.4 | 118.5 | 19.3 |
| −2 4 4 | 1.8398 | 49.50 | 2 | 382.1 | 7.5 | 93.4 | 11.9 |
| 2 4 −7 | 1.8398 | 49.50 | 2 | 351.3 | 6.3 | 106.8 | 15.6 |
| −5 1 1 | 1.8358 | 49.62 | 2 | 296.5 | 4.5 | 74.5 | 7.6 |
| 2 6 −5 | 1.8345 | 49.65 | 2 | 317.4 | 5.1 | 66.7 | 6.1 |
| 1 −5 7 | 1.8147 | 50.23 | 2 | 500.7 | 12.5 | 131.8 | 23.2 |
| 4 −2 4 | 1.8102 | 50.37 | 2 | 265.6 | 3.5 | 82.5 | 9.0 |
| 1 −1 7 | 1.8095 | 50.39 | 2 | 226.1 | 2.5 | 68.1 | 6.2 |
| 3 5 −5 | 1.8090 | 50.40 | 2 | 348.9 | 6.0 | 103.4 | 14.2 |
| 1 7 −4 | 1.8086 | 50.42 | 2 | 320.6 | 5.1 | 77.4 | 7.9 |
| 2 0 6 | 1.7915 | 50.93 | 2 | 235.5 | 2.7 | 79.7 | 8.3 |
| 2 0 −7 | 1.7890 | 51.01 | 2 | 448.5 | 9.7 | 135.4 | 23.9 |
| 1 7 −2 | 1.7863 | 51.09 | 2 | 291.1 | 4.1 | 90.8 | 10.7 |
| 5 1 −1 | 1.7711 | 51.56 | 2 | 277.7 | 3.6 | 79.8 | 8.1 |
| 4 2 2 | 1.7574 | 51.99 | 2 | 277.3 | 3.5 | 89.4 | 10.1 |
| 4 4 −4 | 1.7571 | 52.00 | 2 | 383.6 | 6.8 | 117.2 | 17.3 |
| 2 4 3 | 1.7518 | 52.17 | 2 | 239.3 | 2.6 | 78.5 | 7.7 |
| −5 1 3 | 1.7495 | 52.25 | 2 | 366.0 | 6.1 | 107.7 | 14.5 |
| 1 3 −8 | 1.7464 | 52.35 | 2 | 415.0 | 7.8 | 123.1 | 18.9 |
| 2 −4 7 | 1.7429 | 52.46 | 2 | 254.5 | 2.9 | 78.6 | 7.7 |
| −5 3 1 | 1.7422 | 52.48 | 2 | 308.7 | 4.3 | 96.1 | 11.5 |
| 3 3 3 | 1.7248 | 53.05 | 2 | 235.4 | 2.4 | 86.4 | 9.1 |
| −1 1 7 | 1.7184 | 53.26 | 2 | 265.6 | 3.1 | 81.2 | 8.0 |
| 0 2 −8 | 1.7156 | 53.36 | 2 | 232.2 | 2.3 | 81.2 | 8.0 |
| −4 4 3 | 1.7150 | 53.38 | 2 | 221.6 | 2.1 | 71.5 | 6.2 |
| 4 0 4 | 1.6955 | 54.04 | 2 | 217.6 | 2.0 | 78.3 | 7.3 |
| 1 7 −6 | 1.6952 | 54.05 | 2 | 294.8 | 3.7 | 76.2 | 6.9 |
| 3 −5 6 | 1.6903 | 54.22 | 2 | 260.7 | 2.8 | 88.4 | 9.2 |
| 1 5 −8 | 1.6744 | 54.78 | 2 | 254.9 | 2.7 | 74.6 | 6.4 |
| 5 1 1 | 1.6653 | 55.11 | 2 | 236.1 | 2.2 | 74.9 | 6.4 |
| 4 −6 3 | 1.6647 | 55.13 | 2 | 226.4 | 2.1 | 87.0 | 8.7 |
| −1 7 1 | 1.6523 | 55.58 | 2 | 300.6 | 3.6 | 103.9 | 12.2 |
| −1 3 6 | 1.6466 | 55.78 | 2 | 202.3 | 1.6 | 78.1 | 6.9 |
| 2 −8 3 | 1.6247 | 56.60 | 2 | 323.0 | 4.0 | 81.1 | 7.2 |
| 4 4 −6 | 1.6213 | 56.73 | 2 | 240.2 | 2.2 | 81.7 | 7.3 |
| 2 −8 4 | 1.6116 | 57.11 | 2 | 303.7 | 3.4 | 111.2 | 13.4 |
| 5 −5 1 | 1.5946 | 57.77 | 2 | 251.5 | 2.3 | 95.1 | 9.6 |
| 4 2 −7 | 1.5904 | 57.94 | 2 | 199.1 | 1.4 | 76.5 | 6.2 |
| 2 4 4 | 1.5858 | 58.12 | 2 | 206.6 | 1.5 | 83.0 | 7.3 |
| 0 8 −6 | 1.5792 | 58.39 | 2 | 372.8 | 4.9 | 91.5 | 8.8 |
| −3 5 4 | 1.5703 | 58.75 | 2 | 234.9 | 1.9 | 84.6 | 7.4 |
| 3 1 −8 | 1.5612 | 59.13 | 2 | 279.2 | 2.7 | 88.6 | 8.1 |
| 5 −3 4 | 1.5458 | 59.78 | 2 | 386.2 | 5.0 | 110.1 | 12.3 |
| 0 8 −7 | 1.5101 | 61.34 | 2 | 287.4 | 2.6 | 81.3 | 6.4 |
| 5 −1 4 | 1.5069 | 61.48 | 2 | 250.7 | 2.0 | 99.2 | 9.5 |
| −5 5 2 | 1.4947 | 62.04 | 2 | 241.9 | 1.8 | 89.5 | 7.7 |
| 4 6 −2 | 1.4762 | 62.91 | 2 | 290.7 | 2.5 | 85.2 | 6.8 |
| 0 4 6 | 1.4656 | 63.42 | 2 | 250.5 | 1.8 | 91.5 | 7.8 |
| 6 0 −4 | 1.4550 | 63.93 | 2 | 292.8 | 2.5 | 95.1 | 8.3 |
| 0 6 4 | 1.4470 | 64.33 | 2 | 285.1 | 2.3 | 85.0 | 6.6 |
| −2 8 1 | 1.4450 | 64.43 | 2 | 226.7 | 1.5 | 87.4 | 6.9 |
| 1 9 −4 | 1.4318 | 65.09 | 2 | 316.2 | 2.8 | 107.1 | 10.2 |
| 6 2 −1 | 1.4281 | 65.28 | 2 | 242.4 | 1.6 | 86.7 | 6.7 |
| −6 4 2 | 1.4022 | 66.65 | 2 | 239.7 | 1.5 | 90.3 | 7.0 |
| 5 −7 3 | 1.3892 | 67.35 | 2 | 207.3 | 1.1 | 85.7 | 6.2 |

### Ordering F2-20

DFT's static cell, in P1, has a = 9.010, b = 13.481 and c = 13.666 Å, with α = 112.9°, β = 96.5° and γ = 96.8°. The thermal strain comes from the learned potential's phonons in twelve strained cells. To first order it is the elastic compliance times Σ E·γ/V, where E is a mode's energy with its zero-point part, γ its Grüneisen tensor and V the volume. At 300 K that gives 2.09%, −0.53% and 2.52% along a, b and c. The cell then has a = 9.199, b = 13.410 and c = 14.010 Å, with α = 113.6°, β = 96.4° and γ = 96.8°, which is 3.6% larger in volume. The fractional coordinates are left as DFT's.

#### Thermal motion

An atom of mass m has U = Σ E·e·e*/(m·ω²), averaged over the mesh's wave vectors and summed over the branches, where E is a mode's energy with its zero-point part and e the atom's part of its eigenvector. These come from the learned potential's harmonic phonons, on a mesh of 8×6×6. A finite mesh misses a little of the longest waves' motion. At 300 K the distinct sites have the following, in Å², with B = 8π²U for the mean.

| Element and Wyckoff letter | x | y | z | Least U | Middle | Greatest | Mean U | B |
| --- | --- | --- | --- | --- | --- | --- | --- | --- |
| O a | 0.9928 | 0.3813 | 0.2487 | 0.0207 | 0.0244 | 0.0337 | 0.0263 | 2.07 |
| O a | 0.5051 | 0.1166 | 0.7501 | 0.0207 | 0.0244 | 0.0318 | 0.0256 | 2.02 |
| O a | 0.4979 | 0.8826 | 0.2509 | 0.0205 | 0.0245 | 0.0307 | 0.0252 | 1.99 |
| O a | 0.0048 | 0.6168 | 0.7504 | 0.0206 | 0.0243 | 0.0316 | 0.0255 | 2.01 |
| Al a | 0.5701 | 0.9955 | 0.6783 | 0.0215 | 0.0265 | 0.0293 | 0.0258 | 2.04 |
| Al a | 0.0688 | 0.4954 | 0.6779 | 0.0213 | 0.0268 | 0.0295 | 0.0259 | 2.04 |
| Al a | 0.4317 | 0.0039 | 0.3216 | 0.0214 | 0.0267 | 0.0296 | 0.0259 | 2.04 |
| Al a | 0.6221 | 0.7941 | 0.2581 | 0.0200 | 0.0265 | 0.0364 | 0.0277 | 2.18 |
| Cr a | 0.5815 | 0.1638 | 0.9057 | 0.0204 | 0.0236 | 0.0269 | 0.0236 | 1.86 |
| Cr a | 0.9173 | 0.3368 | 0.0951 | 0.0203 | 0.0236 | 0.0273 | 0.0237 | 1.87 |
| Cr a | 0.0818 | 0.6636 | 0.9057 | 0.0203 | 0.0233 | 0.0269 | 0.0235 | 1.86 |
| Cr a | 0.4181 | 0.8366 | 0.0941 | 0.0203 | 0.0235 | 0.0266 | 0.0235 | 1.85 |
| Ga a | 0.9288 | 0.5111 | 0.3268 | 0.0214 | 0.0273 | 0.0294 | 0.0260 | 2.06 |
| Ga a | 0.1279 | 0.2924 | 0.2612 | 0.0203 | 0.0267 | 0.0378 | 0.0282 | 2.23 |
| Ga a | 0.3714 | 0.2075 | 0.7392 | 0.0201 | 0.0269 | 0.0378 | 0.0283 | 2.23 |
| Ga a | 0.8709 | 0.7078 | 0.7399 | 0.0201 | 0.0268 | 0.0369 | 0.0280 | 2.21 |
| Br a | 0.7879 | 0.5035 | 0.1608 | 0.0203 | 0.0282 | 0.0537 | 0.0340 | 2.69 |
| Br a | 0.2829 | 0.9900 | 0.4399 | 0.0288 | 0.0407 | 0.0537 | 0.0411 | 3.24 |
| Br a | 0.2163 | 0.5090 | 0.5587 | 0.0285 | 0.0410 | 0.0538 | 0.0411 | 3.25 |
| Br a | 0.3218 | 0.7755 | 0.8979 | 0.0239 | 0.0277 | 0.0428 | 0.0315 | 2.49 |
| Br a | 0.3903 | 0.8393 | 0.6160 | 0.0227 | 0.0489 | 0.0593 | 0.0437 | 3.45 |
| Br a | 0.7114 | 0.9972 | 0.8383 | 0.0202 | 0.0285 | 0.0524 | 0.0337 | 2.66 |
| Br a | 0.1786 | 0.7251 | 0.1026 | 0.0239 | 0.0273 | 0.0430 | 0.0314 | 2.48 |
| Br a | 0.5686 | 0.6987 | 0.3615 | 0.0274 | 0.0333 | 0.0499 | 0.0368 | 2.91 |
| Br a | 0.9309 | 0.8032 | 0.6358 | 0.0277 | 0.0339 | 0.0515 | 0.0377 | 2.98 |
| Br a | 0.4478 | 0.3261 | 0.9281 | 0.0205 | 0.0384 | 0.0646 | 0.0412 | 3.25 |
| Br a | 0.1444 | 0.4395 | 0.0706 | 0.0267 | 0.0397 | 0.0513 | 0.0392 | 3.10 |
| Br a | 0.1156 | 0.6649 | 0.3853 | 0.0230 | 0.0487 | 0.0600 | 0.0439 | 3.46 |
| Br a | 0.6187 | 0.6272 | 0.6990 | 0.0223 | 0.0493 | 0.0691 | 0.0469 | 3.70 |
| Br a | 0.3542 | 0.0609 | 0.9296 | 0.0262 | 0.0399 | 0.0516 | 0.0392 | 3.10 |
| Br a | 0.0507 | 0.1739 | 0.0720 | 0.0205 | 0.0383 | 0.0642 | 0.0410 | 3.24 |
| Br a | 0.8742 | 0.8694 | 0.2999 | 0.0222 | 0.0484 | 0.0709 | 0.0471 | 3.72 |
| Br a | 0.2894 | 0.0029 | 0.1624 | 0.0201 | 0.0288 | 0.0528 | 0.0339 | 2.68 |
| Br a | 0.7780 | 0.4938 | 0.4447 | 0.0288 | 0.0400 | 0.0550 | 0.0413 | 3.26 |
| Br a | 0.7194 | 0.0089 | 0.5600 | 0.0288 | 0.0399 | 0.0543 | 0.0410 | 3.24 |
| Br a | 0.8212 | 0.2751 | 0.8975 | 0.0241 | 0.0272 | 0.0433 | 0.0315 | 2.49 |
| Br a | 0.8888 | 0.3394 | 0.6155 | 0.0230 | 0.0489 | 0.0597 | 0.0438 | 3.46 |
| Br a | 0.2113 | 0.4970 | 0.8375 | 0.0201 | 0.0288 | 0.0532 | 0.0341 | 2.69 |
| Br a | 0.6768 | 0.2254 | 0.1024 | 0.0241 | 0.0279 | 0.0431 | 0.0317 | 2.50 |
| Br a | 0.0701 | 0.1959 | 0.3650 | 0.0280 | 0.0337 | 0.0516 | 0.0377 | 2.98 |
| Br a | 0.4317 | 0.3028 | 0.6349 | 0.0281 | 0.0338 | 0.0515 | 0.0378 | 2.99 |
| Br a | 0.9484 | 0.8260 | 0.9288 | 0.0204 | 0.0378 | 0.0637 | 0.0406 | 3.21 |
| Br a | 0.6442 | 0.9400 | 0.0701 | 0.0259 | 0.0397 | 0.0510 | 0.0389 | 3.07 |
| Br a | 0.6123 | 0.1594 | 0.3836 | 0.0230 | 0.0488 | 0.0589 | 0.0435 | 3.44 |
| Br a | 0.1193 | 0.1268 | 0.6968 | 0.0222 | 0.0494 | 0.0731 | 0.0482 | 3.81 |
| Br a | 0.8553 | 0.5610 | 0.9303 | 0.0261 | 0.0392 | 0.0511 | 0.0388 | 3.06 |
| Br a | 0.5521 | 0.6749 | 0.0723 | 0.0203 | 0.0379 | 0.0635 | 0.0406 | 3.20 |
| Br a | 0.3806 | 0.3727 | 0.3029 | 0.0224 | 0.0492 | 0.0717 | 0.0477 | 3.77 |
| Ag a | 0.3145 | 0.5545 | 0.2586 | 0.0324 | 0.0676 | 0.0914 | 0.0638 | 5.04 |
| Ag a | 0.1870 | 0.9441 | 0.7404 | 0.0322 | 0.0677 | 0.0957 | 0.0652 | 5.15 |
| Ag a | 0.8161 | 0.0540 | 0.2588 | 0.0318 | 0.0677 | 0.0911 | 0.0635 | 5.02 |
| Ag a | 0.6868 | 0.4433 | 0.7419 | 0.0322 | 0.0659 | 0.0994 | 0.0658 | 5.20 |

| T (K) | Mean U of O | Mean U of Al | Mean U of Cr | Mean U of Ga | Mean U of Br | Mean U of Ag |
| --- | --- | --- | --- | --- | --- | --- |
| 0 | 0.0037 | 0.0030 | 0.0022 | 0.0023 | 0.0032 | 0.0040 |
| 100 | 0.0099 | 0.0097 | 0.0084 | 0.0096 | 0.0136 | 0.0219 |
| 200 | 0.0176 | 0.0179 | 0.0159 | 0.0186 | 0.0264 | 0.0432 |
| 300 | 0.0256 | 0.0263 | 0.0236 | 0.0276 | 0.0394 | 0.0646 |
| 400 | 0.0338 | 0.0348 | 0.0313 | 0.0367 | 0.0524 | 0.0860 |
| 600 | 0.0502 | 0.0519 | 0.0468 | 0.0550 | 0.0785 | 0.1290 |
| 900 | 0.0749 | 0.0777 | 0.0700 | 0.0824 | 0.1177 | 0.1934 |

#### The strongest X-ray line, worked through

For 0 4 −3, d = 3.1621 Å, so 2θ = 28.20° and sin θ/λ = 0.1581 per Å. Each element's sum is over its atoms in the calculated cell of 52, and holds their phases and thermal factors.

| Element | f (electrons) | Sum, real part | Imaginary part |
| --- | --- | --- | --- |
| O | 6.34 | 0.738 | −0.012 |
| Al | 9.89 | 1.924 | 0.229 |
| Cr | 19.73 | 3.526 | 0.011 |
| Ga | 26.46 | −1.290 | −0.235 |
| Br | 29.70 | −24.385 | −0.081 |
| Ag | 40.68 | −3.236 | 0.084 |

Adding f times each sum gives |F| = 796.7 electrons. The line's strength is |F|² times the number of equivalent reflections, 2, times the Lorentz and polarisation factor (1 + cos²2θ)/(sin²θ·cos θ) = 30.9. Neutrons have the same form without the factor 1 + cos²2θ.

#### Lines

From 2θ = 3.1° to 70°, 389 distinct reflections reach 1% of the strongest for X-rays or for neutrons. These are the 150 strongest. Reflections that overlap are listed apart.

| h k l | d (Å) | 2θ (°) | Equivalents | X-ray F (electrons) | X-ray strength (strongest = 100) | Neutron F (fm) | Neutron strength (strongest = 100) |
| --- | --- | --- | --- | --- | --- | --- | --- |
| 0 0 1 | 12.6461 | 6.98 | 2 | 96.1 | 25.3 | 14.2 | 10.7 |
| 1 −1 0 | 7.9294 | 11.15 | 2 | 133.3 | 18.9 | 38.2 | 30.7 |
| 1 −1 1 | 7.1161 | 12.43 | 2 | 149.3 | 19.1 | 34.3 | 20.0 |
| 1 1 −1 | 7.0335 | 12.58 | 2 | 54.1 | 2.4 | 36.2 | 21.8 |
| 1 1 0 | 6.6672 | 13.27 | 2 | 80.6 | 4.9 | 45.3 | 30.7 |
| 0 2 −1 | 6.6431 | 13.32 | 2 | 55.8 | 2.3 | 34.9 | 18.0 |
| −1 1 1 | 6.3801 | 13.87 | 2 | 313.6 | 67.4 | 59.4 | 48.3 |
| 0 0 2 | 6.3230 | 13.99 | 2 | 171.7 | 19.8 | 48.2 | 31.2 |
| 1 1 −2 | 5.7318 | 15.45 | 2 | 145.5 | 11.6 | 51.2 | 29.0 |
| 0 2 −2 | 5.7284 | 15.46 | 2 | 207.6 | 23.7 | 28.8 | 9.2 |
| 0 2 1 | 4.7379 | 18.71 | 2 | 126.6 | 5.9 | 5.3 | 0.2 |
| −1 1 2 | 4.6760 | 18.96 | 2 | 246.4 | 21.9 | 38.5 | 11.0 |
| 2 0 0 | 4.4969 | 19.73 | 2 | 138.6 | 6.4 | 6.9 | 0.3 |
| 1 1 −3 | 4.3368 | 20.46 | 2 | 208.1 | 13.4 | 12.1 | 0.9 |
| 0 0 3 | 4.2154 | 21.06 | 2 | 188.5 | 10.3 | 44.5 | 12.0 |
| 1 −3 2 | 4.0058 | 22.17 | 2 | 437.6 | 50.0 | 81.3 | 36.1 |
| 2 −2 1 | 3.9208 | 22.66 | 2 | 285.5 | 20.3 | 50.3 | 13.2 |
| 1 3 −2 | 3.7839 | 23.49 | 2 | 152.6 | 5.4 | 34.7 | 5.9 |
| −2 2 1 | 3.6591 | 24.31 | 2 | 360.6 | 28.0 | 74.1 | 25.1 |
| 2 −2 2 | 3.5580 | 25.01 | 2 | 129.6 | 3.4 | 43.7 | 8.3 |
| 2 2 −1 | 3.5540 | 25.04 | 2 | 252.8 | 13.0 | 65.7 | 18.6 |
| −1 1 3 | 3.5486 | 25.07 | 2 | 289.9 | 17.0 | 64.4 | 17.9 |
| 1 −3 3 | 3.5305 | 25.20 | 2 | 148.9 | 4.4 | 36.4 | 5.6 |
| −1 3 1 | 3.4581 | 25.74 | 2 | 363.6 | 25.3 | 84.0 | 28.9 |
| 2 0 −3 | 3.3835 | 26.32 | 2 | 644.1 | 75.7 | 140.8 | 77.8 |
| 1 1 −4 | 3.3633 | 26.48 | 2 | 202.0 | 7.3 | 66.5 | 17.1 |
| 2 2 0 | 3.3336 | 26.72 | 2 | 547.1 | 52.9 | 113.0 | 48.7 |
| 2 2 −3 | 3.2435 | 27.48 | 2 | 137.2 | 3.1 | 43.1 | 6.7 |
| −2 2 2 | 3.1900 | 27.95 | 2 | 199.7 | 6.4 | 32.2 | 3.6 |
| 0 4 −3 | 3.1621 | 28.20 | 2 | 796.7 | 100.0 | 170.5 | 100.0 |
| 0 0 4 | 3.1615 | 28.20 | 2 | 208.5 | 6.8 | 37.2 | 4.8 |
| 1 1 3 | 3.0952 | 28.82 | 2 | 306.8 | 14.2 | 50.7 | 8.5 |
| 2 −2 3 | 3.0797 | 28.97 | 2 | 356.0 | 18.9 | 102.2 | 34.1 |
| 1 −1 4 | 3.0669 | 29.09 | 2 | 660.3 | 64.3 | 135.5 | 59.5 |
| 3 −1 0 | 3.0399 | 29.36 | 2 | 331.9 | 15.9 | 78.3 | 19.6 |
| 1 3 1 | 3.0217 | 29.54 | 2 | 323.5 | 14.9 | 91.7 | 26.5 |
| 2 2 1 | 2.9708 | 30.06 | 2 | 517.9 | 36.9 | 132.2 | 53.2 |
| −1 3 2 | 2.9395 | 30.38 | 2 | 142.7 | 2.7 | 50.2 | 7.5 |
| 0 2 3 | 2.9303 | 30.48 | 2 | 271.8 | 9.9 | 90.6 | 24.4 |
| 3 −1 1 | 2.9089 | 30.71 | 2 | 254.4 | 8.5 | 73.7 | 15.9 |
| 2 2 −4 | 2.8659 | 31.18 | 2 | 320.1 | 13.0 | 74.5 | 15.8 |
| 0 4 −4 | 2.8642 | 31.20 | 2 | 182.9 | 4.2 | 64.0 | 11.6 |
| 2 −4 1 | 2.8516 | 31.34 | 2 | 371.5 | 17.3 | 83.4 | 19.6 |
| 3 1 −2 | 2.8435 | 31.44 | 2 | 418.8 | 21.9 | 95.0 | 25.3 |
| −1 1 4 | 2.8218 | 31.68 | 2 | 183.6 | 4.1 | 50.5 | 7.0 |
| 2 −4 0 | 2.7474 | 32.57 | 2 | 731.7 | 61.9 | 171.7 | 77.3 |
| 2 −4 3 | 2.6587 | 33.68 | 2 | 190.8 | 3.9 | 49.8 | 6.1 |
| 1 3 −5 | 2.6470 | 33.84 | 2 | 252.8 | 6.8 | 82.0 | 16.4 |
| 2 −2 4 | 2.6317 | 34.04 | 2 | 228.5 | 5.5 | 37.3 | 3.4 |
| 1 3 2 | 2.6015 | 34.45 | 2 | 272.4 | 7.6 | 67.1 | 10.6 |
| −3 1 3 | 2.5537 | 35.11 | 2 | 271.8 | 7.3 | 53.2 | 6.5 |
| 2 4 −2 | 2.5465 | 35.21 | 2 | 203.9 | 4.1 | 72.3 | 11.8 |
| 0 0 5 | 2.5292 | 35.46 | 2 | 285.5 | 7.8 | 68.1 | 10.4 |
| 2 4 −3 | 2.5201 | 35.60 | 2 | 322.5 | 9.9 | 68.9 | 10.6 |
| 1 −1 5 | 2.4986 | 35.91 | 2 | 282.5 | 7.5 | 73.4 | 11.8 |
| 1 5 −2 | 2.4697 | 36.35 | 2 | 264.7 | 6.4 | 60.1 | 7.7 |
| 0 2 4 | 2.4170 | 37.17 | 2 | 266.1 | 6.1 | 53.2 | 5.8 |
| 3 −1 3 | 2.3861 | 37.67 | 2 | 274.8 | 6.4 | 56.5 | 6.4 |
| 3 3 −2 | 2.3818 | 37.74 | 2 | 307.9 | 7.9 | 97.3 | 18.9 |
| 3 3 −3 | 2.3445 | 38.36 | 2 | 574.2 | 26.6 | 164.9 | 52.8 |
| 3 1 2 | 2.3420 | 38.41 | 2 | 272.1 | 6.0 | 73.4 | 10.4 |
| −2 2 4 | 2.3380 | 38.47 | 2 | 249.8 | 5.0 | 57.3 | 6.3 |
| −1 1 5 | 2.3295 | 38.62 | 2 | 296.3 | 7.0 | 79.1 | 12.0 |
| 0 2 −6 | 2.3138 | 38.89 | 2 | 333.0 | 8.7 | 97.5 | 18.0 |
| 1 3 −6 | 2.2821 | 39.46 | 2 | 350.1 | 9.3 | 95.1 | 16.7 |
| 2 −2 5 | 2.2597 | 39.86 | 2 | 183.5 | 2.5 | 64.7 | 7.6 |
| 2 2 3 | 2.2503 | 40.03 | 2 | 215.7 | 3.4 | 60.8 | 6.6 |
| 4 −2 0 | 2.2429 | 40.17 | 2 | 464.8 | 15.8 | 115.1 | 23.7 |
| 1 −5 5 | 2.2269 | 40.48 | 2 | 258.6 | 4.8 | 62.3 | 6.8 |
| 4 0 −3 | 2.1451 | 42.09 | 2 | 289.0 | 5.5 | 60.7 | 6.0 |
| −1 3 4 | 2.1443 | 42.11 | 2 | 300.1 | 5.9 | 53.3 | 4.7 |
| 3 −5 1 | 2.1279 | 42.45 | 2 | 239.8 | 3.7 | 64.4 | 6.7 |
| 3 −1 4 | 2.1170 | 42.67 | 2 | 230.9 | 3.4 | 65.1 | 6.8 |
| 0 0 6 | 2.1077 | 42.87 | 2 | 354.2 | 7.9 | 95.4 | 14.5 |
| 1 −1 6 | 2.1009 | 43.02 | 2 | 237.4 | 3.5 | 70.4 | 7.8 |
| 2 −6 2 | 2.0959 | 43.13 | 2 | 295.8 | 5.4 | 76.2 | 9.1 |
| 3 1 3 | 2.0931 | 43.19 | 2 | 331.3 | 6.8 | 75.1 | 8.9 |
| 0 4 3 | 2.0791 | 43.49 | 2 | 276.4 | 4.7 | 68.7 | 7.3 |
| 3 −5 0 | 2.0727 | 43.63 | 2 | 438.7 | 11.7 | 125.6 | 24.4 |
| 2 −6 1 | 2.0602 | 43.91 | 2 | 138.8 | 1.2 | 60.5 | 5.6 |
| 2 0 −6 | 2.0506 | 44.13 | 2 | 326.0 | 6.3 | 63.6 | 6.1 |
| 0 2 5 | 2.0481 | 44.19 | 2 | 150.6 | 1.3 | 62.4 | 5.9 |
| −1 5 2 | 2.0394 | 44.38 | 2 | 362.9 | 7.7 | 71.7 | 7.7 |
| 0 6 0 | 2.0155 | 44.94 | 2 | 321.8 | 5.9 | 86.9 | 11.1 |
| 3 −5 4 | 1.9607 | 46.27 | 2 | 507.7 | 13.7 | 120.8 | 20.4 |
| 1 3 4 | 1.9546 | 46.42 | 2 | 362.0 | 6.9 | 100.6 | 14.0 |
| 2 −4 6 | 1.9499 | 46.54 | 2 | 284.6 | 4.2 | 78.7 | 8.5 |
| −3 3 4 | 1.9171 | 47.38 | 2 | 210.5 | 2.2 | 66.7 | 6.0 |
| 3 3 2 | 1.8943 | 47.99 | 2 | 389.3 | 7.4 | 89.1 | 10.4 |
| 2 6 −2 | 1.8822 | 48.31 | 2 | 456.7 | 10.0 | 113.1 | 16.6 |
| 1 −7 4 | 1.8784 | 48.42 | 2 | 262.6 | 3.3 | 71.9 | 6.7 |
| 0 6 1 | 1.8724 | 48.59 | 2 | 277.5 | 3.7 | 83.2 | 8.9 |
| 3 5 −4 | 1.8715 | 48.61 | 2 | 190.9 | 1.7 | 71.5 | 6.6 |
| 3 1 4 | 1.8677 | 48.72 | 2 | 459.0 | 10.0 | 127.1 | 20.6 |
| −4 2 4 | 1.8455 | 49.34 | 2 | 385.2 | 6.8 | 107.5 | 14.4 |
| 2 4 −7 | 1.8395 | 49.51 | 2 | 353.0 | 5.7 | 106.9 | 14.2 |
| −2 4 4 | 1.8393 | 49.52 | 2 | 434.8 | 8.6 | 107.4 | 14.3 |
| −5 1 1 | 1.8386 | 49.54 | 2 | 291.7 | 3.9 | 74.8 | 6.9 |
| 1 −5 7 | 1.8163 | 50.19 | 2 | 510.8 | 11.5 | 135.9 | 22.4 |
| 4 −2 4 | 1.8135 | 50.27 | 2 | 282.5 | 3.5 | 87.1 | 9.2 |
| 1 −7 5 | 1.8123 | 50.30 | 2 | 236.4 | 2.5 | 79.3 | 7.6 |
| −5 1 2 | 1.8115 | 50.33 | 2 | 190.3 | 1.6 | 70.0 | 5.9 |
| 1 7 −4 | 1.8105 | 50.36 | 2 | 338.3 | 5.0 | 83.8 | 8.5 |
| 3 5 −5 | 1.8100 | 50.37 | 2 | 366.2 | 5.9 | 108.0 | 14.1 |
| 1 −1 7 | 1.8094 | 50.39 | 2 | 230.2 | 2.3 | 69.0 | 5.8 |
| 2 0 6 | 1.7923 | 50.91 | 2 | 226.7 | 2.2 | 77.8 | 7.2 |
| 1 7 −2 | 1.7881 | 51.04 | 2 | 248.9 | 2.6 | 77.6 | 7.1 |
| 2 0 −7 | 1.7875 | 51.05 | 2 | 447.0 | 8.5 | 134.2 | 21.3 |
| 4 4 −3 | 1.7851 | 51.13 | 2 | 223.7 | 2.1 | 70.3 | 5.8 |
| 5 1 −1 | 1.7737 | 51.48 | 2 | 252.1 | 2.6 | 74.0 | 6.4 |
| 4 2 2 | 1.7597 | 51.92 | 2 | 275.0 | 3.1 | 87.7 | 8.8 |
| 4 4 −4 | 1.7584 | 51.96 | 2 | 378.9 | 5.9 | 115.9 | 15.4 |
| 2 4 3 | 1.7526 | 52.14 | 2 | 223.2 | 2.0 | 73.3 | 6.1 |
| −5 1 3 | 1.7510 | 52.20 | 2 | 341.4 | 4.7 | 99.2 | 11.2 |
| 5 −3 1 | 1.7506 | 52.21 | 2 | 221.1 | 2.0 | 72.7 | 6.0 |
| 1 3 −8 | 1.7457 | 52.37 | 2 | 428.0 | 7.3 | 126.6 | 18.2 |
| −5 3 1 | 1.7447 | 52.40 | 2 | 343.9 | 4.7 | 105.3 | 12.6 |
| 2 −4 7 | 1.7446 | 52.40 | 2 | 256.3 | 2.6 | 79.2 | 7.1 |
| 1 7 −1 | 1.7268 | 52.99 | 2 | 330.3 | 4.3 | 75.0 | 6.2 |
| 3 3 3 | 1.7263 | 53.00 | 2 | 259.1 | 2.6 | 93.0 | 9.6 |
| −1 1 7 | 1.7171 | 53.31 | 2 | 259.0 | 2.6 | 78.6 | 6.8 |
| −4 4 3 | 1.7158 | 53.35 | 2 | 227.1 | 2.0 | 74.5 | 6.1 |
| 0 2 −8 | 1.7150 | 53.38 | 2 | 235.7 | 2.1 | 82.0 | 7.4 |
| 1 7 −6 | 1.6967 | 54.00 | 2 | 275.7 | 2.8 | 72.2 | 5.6 |
| 3 −5 6 | 1.6931 | 54.12 | 2 | 309.9 | 3.6 | 101.8 | 11.1 |
| 4 −6 3 | 1.6681 | 55.00 | 2 | 235.6 | 2.0 | 87.8 | 8.1 |
| 0 8 −3 | 1.6608 | 55.27 | 2 | 273.4 | 2.7 | 78.1 | 6.3 |
| −1 7 1 | 1.6533 | 55.54 | 2 | 289.1 | 2.9 | 100.5 | 10.4 |
| −1 3 6 | 1.6457 | 55.82 | 2 | 186.7 | 1.2 | 73.4 | 5.5 |
| 2 −8 3 | 1.6273 | 56.51 | 2 | 309.1 | 3.2 | 76.7 | 5.9 |
| 4 4 −6 | 1.6218 | 56.72 | 2 | 228.6 | 1.7 | 78.5 | 6.1 |
| 2 −8 4 | 1.6142 | 57.00 | 2 | 315.4 | 3.3 | 113.0 | 12.6 |
| 5 −5 1 | 1.5976 | 57.65 | 2 | 255.9 | 2.1 | 95.8 | 8.9 |
| 4 2 −7 | 1.5900 | 57.95 | 2 | 217.6 | 1.5 | 81.9 | 6.5 |
| 2 4 4 | 1.5864 | 58.10 | 2 | 228.2 | 1.6 | 88.7 | 7.6 |
| 0 8 −6 | 1.5810 | 58.32 | 2 | 356.8 | 4.0 | 86.8 | 7.2 |
| −3 5 4 | 1.5704 | 58.75 | 2 | 242.2 | 1.8 | 87.1 | 7.2 |
| 3 1 −8 | 1.5600 | 59.18 | 2 | 293.5 | 2.6 | 92.2 | 7.9 |
| 5 −3 4 | 1.5489 | 59.64 | 2 | 413.1 | 5.1 | 117.7 | 12.8 |
| 5 −1 4 | 1.5096 | 61.37 | 2 | 240.7 | 1.6 | 97.2 | 8.3 |
| −5 5 2 | 1.4962 | 61.97 | 2 | 229.3 | 1.4 | 87.3 | 6.6 |
| 0 4 6 | 1.4651 | 63.44 | 2 | 227.4 | 1.3 | 84.2 | 6.0 |
| 6 0 −4 | 1.4562 | 63.87 | 2 | 294.6 | 2.2 | 96.2 | 7.7 |
| 3 7 −1 | 1.4520 | 64.08 | 2 | 277.7 | 2.0 | 84.4 | 5.9 |
| 0 6 4 | 1.4471 | 64.32 | 2 | 270.1 | 1.8 | 80.5 | 5.3 |
| −2 8 1 | 1.4460 | 64.38 | 2 | 221.5 | 1.2 | 86.8 | 6.2 |
| 1 9 −4 | 1.4334 | 65.01 | 2 | 333.8 | 2.8 | 112.0 | 10.2 |
| 3 −5 8 | 1.4321 | 65.08 | 2 | 210.0 | 1.1 | 82.2 | 5.5 |
| 6 2 −1 | 1.4302 | 65.18 | 2 | 231.2 | 1.3 | 82.5 | 5.5 |
| −6 4 2 | 1.4039 | 66.55 | 2 | 252.9 | 1.5 | 93.4 | 6.9 |

### Limits

As a test, six supercells were drawn from the harmonic phonons' own distribution of displacements, with zero-point motion. This is the rms force that the harmonic constants miss in them, as a share of the whole, at the first of 100, 300 and 600 K where it passes 40%. The test's supercell is smaller than the phonons', and has harmonic constants of its own. A large share need not shift an element's mean frequency much.

| T (K) | All atoms of ordering F2-15 | O | Al | Cr | Ga | Br | Ag |
| --- | --- | --- | --- | --- | --- | --- | --- |
| 300 | 29% | 26% | 27% | 24% | 28% | 32% | 55% |

| T (K) | All atoms of ordering F2-3 | O | Al | Cr | Ga | Br | Ag |
| --- | --- | --- | --- | --- | --- | --- | --- |
| 300 | 29% | 24% | 28% | 24% | 27% | 33% | 54% |
| 600 | 42% | 31% | 34% | 34% | 37% | 46% | 71% |

| T (K) | All atoms of ordering F2-20 | O | Al | Cr | Ga | Br | Ag |
| --- | --- | --- | --- | --- | --- | --- | --- |
| 300 | 30% | 23% | 27% | 24% | 28% | 33% | 59% |
| 600 | 41% | 29% | 35% | 30% | 36% | 47% | 70% |

Texture, absorption, anomalous scattering and diffuse scattering are left out. Each ordering is periodic, so lines that come only from its order would be weaker, broader or absent in a disordered sample. The neutron pattern is the nuclei's alone, with no magnetic lines. With the force constants interpolated between the supercell's own wave vectors, ordering F2-3 has imaginary modes down to 0.13i THz, which are left out of any sum that meets them. At q = (1/8, 1/8, 0) in the conventional cell's reciprocal axes, interpolation gives 0.13i THz, and a supercell that holds that wave vector gives 0.13 THz. So that mode is an artefact of the interpolation. With the force constants interpolated between the supercell's own wave vectors, ordering F2-20 has imaginary modes down to 0.13i THz, which are left out of any sum that meets them. At q = (1/8, 1/8, 0) in the conventional cell's reciprocal axes, interpolation gives 0.13i THz, and a supercell that holds that wave vector gives 0.13 THz. So that mode is an artefact of the interpolation. For Ag in ordering F2-15 55% of the rms force isn't harmonic at 300 K, so that element's motion is rough from there. In ordering F2-3 42% of the rms force at 600 K isn't harmonic, so its values at that temperature and above are rough. For Ag in ordering F2-3 54% of the rms force isn't harmonic at 300 K, so that element's motion is rough from there. In ordering F2-20 41% of the rms force at 600 K isn't harmonic, so its values at that temperature and above are rough. For Ag in ordering F2-20 59% of the rms force isn't harmonic at 300 K, so that element's motion is rough from there. No separate long-range electric term is added to the phonons, so the splitting of longitudinal from transverse optical modes is missing at Γ and rough near it.



Further known sources of error: the form of the fit or interpolation.

## Local structure and the atoms' vibrations of polymorph F2

The phonons here are calculated in the learned interatomic potential that was used for the structure search.

Total scattering and X-ray absorption fine structure see distances between atoms, blurred by vibration. Neighbours tend to move together, so the blur is less than their separate motions would give. For two atoms joined by the unit vector d, the mean square relative displacement is σ² = d·U₁·d + d·U₂·d − 2⟨(d·u₁)(d·u₂)⟩, where U is an atom's own mean square displacement and the last term is summed over all the phonons with their phases.

Polymorph F2 is an ensemble of orderings. This covers ordering F2-15 (P1, 52 atoms), ordering F2-3 (P1, 52 atoms) and ordering F2-20 (P1, 52 atoms), which stand for 48%, 35% and 14% of its weight at 300 K, each for itself and for any uncalculated orderings that are assigned to it.

### Ordering F2-15

The phonons are the learned potential's, from a supercell of 1508 atoms and a mesh of 10×10×6 wave vectors. Distances are those of its static structure, with no thermal expansion.

#### Near contacts

Each row is a set of contacts that symmetry makes equal, in the first shell of its two elements. Two elements are listed if their shortest distance is within 1.25 times the larger of their nearest-neighbour distances. A shell ends at the widest gap in their distances that begins within 1.35 times the shortest. σ² is in Å². The last column is the share of the two atoms' separate motion at 300 K that their moving together removes.

| Pair | Length (Å) | In the primitive cell | σ² at 20 K | σ² at 100 K | σ² at 200 K | σ² at 300 K | σ² at 450 K | σ² at 600 K | Correlation |
| --- | --- | --- | --- | --- | --- | --- | --- | --- | --- |
| Al–O | 1.741 | 1 | 0.0022 | 0.0022 | 0.0023 | 0.0024 | 0.0028 | 0.0033 | 94% |
| Al–O | 1.750 | 1 | 0.0022 | 0.0023 | 0.0023 | 0.0025 | 0.0029 | 0.0034 | 95% |
| Cr–O | 1.977 | 1 | 0.0028 | 0.0028 | 0.0031 | 0.0036 | 0.0046 | 0.0057 | 93% |
| Cr–O | 1.977 | 1 | 0.0028 | 0.0028 | 0.0031 | 0.0036 | 0.0046 | 0.0057 | 93% |
| Ga–O | 1.843 | 1 | 0.0021 | 0.0021 | 0.0023 | 0.0026 | 0.0032 | 0.0039 | 94% |
| Ga–O | 1.856 | 1 | 0.0021 | 0.0022 | 0.0024 | 0.0027 | 0.0034 | 0.0041 | 94% |
| Al–Br | 2.251 | 1 | 0.0019 | 0.0020 | 0.0023 | 0.0027 | 0.0036 | 0.0045 | 95% |
| Al–Br | 2.279 | 1 | 0.0021 | 0.0021 | 0.0025 | 0.0030 | 0.0040 | 0.0051 | 94% |
| Al–Br | 2.288 | 1 | 0.0021 | 0.0022 | 0.0025 | 0.0031 | 0.0041 | 0.0052 | 94% |
| Al–Br | 2.294 | 1 | 0.0021 | 0.0022 | 0.0025 | 0.0031 | 0.0041 | 0.0053 | 95% |
| Al–Br | 2.371 | 1 | 0.0025 | 0.0027 | 0.0033 | 0.0042 | 0.0057 | 0.0074 | 94% |
| Al–Br | 2.387 | 1 | 0.0026 | 0.0027 | 0.0034 | 0.0044 | 0.0060 | 0.0078 | 92% |
| Cr–Br | 2.451 | 1 | 0.0021 | 0.0023 | 0.0030 | 0.0041 | 0.0057 | 0.0075 | 93% |
| Cr–Br | 2.452 | 1 | 0.0021 | 0.0023 | 0.0030 | 0.0041 | 0.0058 | 0.0075 | 93% |
| Cr–Br | 2.485 | 1 | 0.0021 | 0.0024 | 0.0033 | 0.0045 | 0.0064 | 0.0083 | 91% |
| Cr–Br | 2.488 | 1 | 0.0021 | 0.0024 | 0.0033 | 0.0045 | 0.0065 | 0.0085 | 91% |
| Cr–Br | 2.514 | 1 | 0.0023 | 0.0026 | 0.0036 | 0.0049 | 0.0070 | 0.0092 | 91% |
| Cr–Br | 2.514 | 1 | 0.0023 | 0.0026 | 0.0036 | 0.0049 | 0.0070 | 0.0092 | 91% |
| Cr–Br | 2.532 | 1 | 0.0024 | 0.0028 | 0.0041 | 0.0056 | 0.0081 | 0.0106 | 87% |
| Cr–Br | 2.536 | 1 | 0.0025 | 0.0029 | 0.0041 | 0.0057 | 0.0082 | 0.0108 | 87% |
| Cr–Br | 2.543 | 1 | 0.0025 | 0.0029 | 0.0042 | 0.0058 | 0.0083 | 0.0109 | 87% |
| Cr–Br | 2.543 | 1 | 0.0025 | 0.0029 | 0.0042 | 0.0058 | 0.0083 | 0.0109 | 87% |
| Ga–Br | 2.269 | 1 | 0.0015 | 0.0015 | 0.0019 | 0.0024 | 0.0033 | 0.0043 | 96% |
| Ga–Br | 2.293 | 1 | 0.0016 | 0.0016 | 0.0021 | 0.0027 | 0.0038 | 0.0049 | 95% |
| Ga–Br | 2.302 | 1 | 0.0016 | 0.0017 | 0.0021 | 0.0028 | 0.0039 | 0.0050 | 95% |
| Ga–Br | 2.312 | 1 | 0.0016 | 0.0017 | 0.0021 | 0.0028 | 0.0039 | 0.0051 | 95% |
| Ga–Br | 2.400 | 1 | 0.0020 | 0.0022 | 0.0030 | 0.0041 | 0.0059 | 0.0077 | 94% |
| Ga–Br | 2.418 | 1 | 0.0020 | 0.0023 | 0.0032 | 0.0044 | 0.0063 | 0.0082 | 92% |
| Ag–Br | 2.608 | 1 | 0.0025 | 0.0035 | 0.0059 | 0.0085 | 0.0124 | 0.0165 | 91% |
| Ag–Br | 2.613 | 1 | 0.0025 | 0.0036 | 0.0060 | 0.0087 | 0.0128 | 0.0169 | 91% |
| Ag–Br | 2.656 | 1 | 0.0028 | 0.0040 | 0.0068 | 0.0098 | 0.0145 | 0.0192 | 85% |
| Ag–Br | 2.660 | 1 | 0.0028 | 0.0041 | 0.0070 | 0.0101 | 0.0149 | 0.0197 | 85% |
| Ag–Br | 2.757 | 1 | 0.0037 | 0.0068 | 0.0123 | 0.0182 | 0.0270 | 0.0359 | 86% |
| Ag–Br | 2.783 | 1 | 0.0040 | 0.0077 | 0.0141 | 0.0208 | 0.0310 | 0.0413 | 84% |
| Ag–Br | 2.822 | 1 | 0.0046 | 0.0098 | 0.0183 | 0.0271 | 0.0404 | 0.0537 | 79% |
| Ag–Br | 2.868 | 1 | 0.0054 | 0.0128 | 0.0242 | 0.0360 | 0.0537 | 0.0716 | 75% |

Where a shell is narrow, a measurement sees its thermal σ² and the static variance of its lengths added together. By kind, and split at any gap of over 0.2 Å, these are:

| Pair | Contacts in the primitive cell | Mean length (Å) | Static variance (Å²) | Thermal σ² at 20 K (Å²) | At 300 K | Range of lengths (Å) | Range of σ² at 300 K |
| --- | --- | --- | --- | --- | --- | --- | --- |
| Al–O | 2 | 1.746 | 0.0000 | 0.0022 | 0.0025 | 1.741 to 1.750 | 0.0024 to 0.0025 |
| Cr–O | 2 | 1.977 | 0.0000 | 0.0028 | 0.0036 | 1.977 to 1.977 | 0.0036 to 0.0036 |
| Ga–O | 2 | 1.849 | 0.0000 | 0.0021 | 0.0026 | 1.843 to 1.856 | 0.0026 to 0.0027 |
| Al–Br | 6 | 2.312 | 0.0025 | 0.0022 | 0.0034 | 2.251 to 2.387 | 0.0027 to 0.0044 |
| Cr–Br | 10 | 2.506 | 0.0011 | 0.0023 | 0.0050 | 2.451 to 2.543 | 0.0041 to 0.0058 |
| Ga–Br | 6 | 2.332 | 0.0031 | 0.0017 | 0.0032 | 2.269 to 2.418 | 0.0024 to 0.0044 |
| Ag–Br | 8 | 2.721 | 0.0087 | 0.0035 | 0.0174 | 2.608 to 2.868 | 0.0085 to 0.0360 |

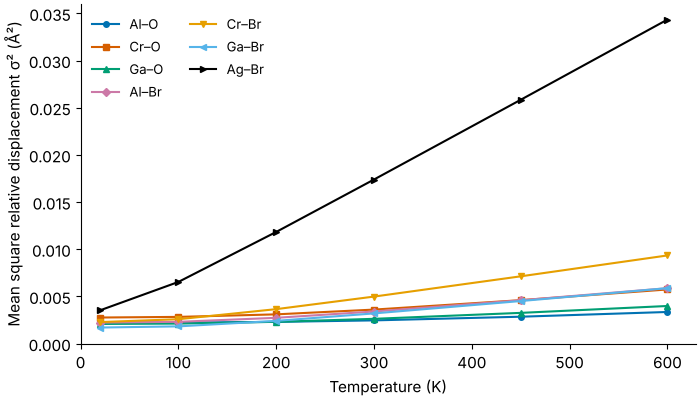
The mean σ² of each kind of near contact in ordering F2-15. A stiff bond has a small value that rises slowly.

#### Pair distribution

Every pair within 13.5 Å adds a Gaussian of variance σ² at its distance. With ρᵢⱼ(r) the pairs of two elements per Å and per atom, each counted from both of its atoms, ρ the atoms per Å³ and w an element's weight, G(r) = Σ wᵢ·wⱼ·ρᵢⱼ(r)/(⟨w⟩²·r) − 4πr·ρ. Here ρ = 1/28.631. For X-rays w is taken as the atomic number, and for neutrons it is the natural element's scattering length in pymatgen's table. At 300 K, in 1/Å²:

| r (Å) | X-rays | neutrons |
| --- | --- | --- |
| 1.20 | −0.53 | −0.53 |
| 1.30 | −0.57 | −0.57 |
| 1.40 | −0.61 | −0.61 |
| 1.50 | −0.66 | −0.66 |
| 1.60 | −0.70 | −0.70 |
| 1.70 | −0.69 | −0.49 |
| 1.80 | −0.64 | −0.13 |
| 1.90 | −0.69 | −0.27 |
| 2.00 | −0.78 | −0.61 |
| 2.10 | −0.90 | −0.88 |
| 2.20 | −0.51 | −0.42 |
| 2.30 | 0.75 | 1.06 |
| 2.40 | 0.43 | 0.39 |
| 2.50 | 0.89 | 0.40 |
| 2.60 | 0.49 | −0.06 |
| 2.70 | −0.09 | −0.51 |
| 2.80 | −0.57 | −0.82 |
| 2.90 | −0.82 | −0.87 |
| 3.00 | −0.76 | −0.48 |
| 3.10 | −0.84 | −0.48 |
| 3.20 | −1.05 | −0.71 |
| 3.30 | −0.76 | −0.31 |
| 3.40 | −0.03 | 0.52 |
| 3.50 | 0.55 | 0.91 |
| 3.60 | 0.96 | 0.98 |
| 3.70 | 1.33 | 1.19 |
| 3.80 | 1.51 | 1.35 |
| 3.90 | 1.31 | 1.17 |
| 4.00 | 0.84 | 0.73 |
| 4.10 | 0.40 | 0.29 |
| 4.20 | 0.05 | −0.07 |
| 4.30 | −0.15 | −0.27 |
| 4.40 | −0.11 | −0.20 |
| 4.50 | 0.08 | −0.04 |
| 4.60 | 0.14 | −0.08 |
| 4.70 | 0.07 | −0.16 |
| 4.80 | −0.05 | −0.25 |
| 4.90 | −0.26 | −0.45 |
| 5.00 | −0.46 | −0.60 |
| 5.10 | −0.71 | −0.76 |
| 5.20 | −0.82 | −0.78 |
| 5.30 | −0.75 | −0.68 |
| 5.40 | −0.67 | −0.63 |
| 5.50 | −0.58 | −0.58 |
| 5.60 | −0.46 | −0.47 |
| 5.70 | −0.32 | −0.30 |
| 5.80 | −0.11 | −0.07 |
| 5.90 | 0.16 | 0.20 |
| 6.00 | 0.42 | 0.41 |
| 6.10 | 0.55 | 0.47 |
| 6.20 | 0.46 | 0.33 |
| 6.30 | 0.21 | 0.06 |
| 6.40 | −0.05 | −0.18 |
| 6.50 | −0.20 | −0.30 |
| 6.60 | −0.25 | −0.29 |
| 6.70 | −0.24 | −0.22 |
| 6.80 | −0.16 | −0.11 |
| 6.90 | −0.03 | 0.07 |
| 7.00 | 0.14 | 0.27 |
| 7.10 | 0.30 | 0.46 |
| 7.20 | 0.45 | 0.61 |
| 7.30 | 0.57 | 0.73 |
| 7.40 | 0.65 | 0.77 |
| 7.50 | 0.67 | 0.75 |
| 7.60 | 0.63 | 0.66 |
| 7.70 | 0.50 | 0.48 |
| 7.80 | 0.26 | 0.19 |
| 7.90 | −0.08 | −0.18 |
| 8.00 | −0.40 | −0.50 |

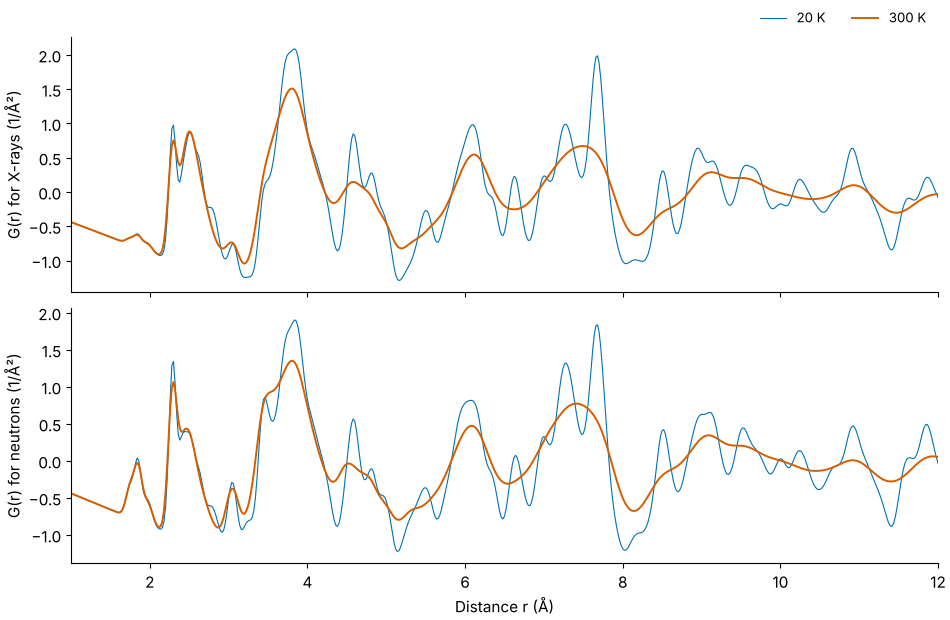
The reduced pair distribution function of ordering F2-15 at 20 and 300 K, weighted for X-rays and for neutrons. The peaks' widths come from harmonic vibration alone, with no instrument's blur.

#### Kinetic energies and isotopes

An atom's kinetic energy K is half of its share of every mode's energy, and its mean force constant is its mass times its mean square angular frequency. K exceeds the classical 3kT/2 by an amount that, when hot, goes as the force constant over the mass, so among one element's sites the stiffest draws the heavy isotopes most. Modes too soft to count elsewhere are given their classical energy here. For a nominal isotope one unit heavier than the element's mean mass m, whether or not it has one, ln β = (K/kT − 3/2)/(m + 1), to first order in the mass. For the first site below at 300 K that is (57.794/25.852 − 1.5)/(16.00 + 1) = 43.27×10⁻³. Between two phases at equilibrium the difference of their 1000 ln β is the vibrational part of the fractionation, per thousand. In the heaviest elements the nucleus's size matters more.

| Element | Atoms | Nearest neighbour (Å) | K at 20 K (meV) | K at 300 K | K at 600 K | Force constant (N/m) | 1000 ln β at 300 K | At 600 K |
| --- | --- | --- | --- | --- | --- | --- | --- | --- |
| O | 1 | 1.750 | 45.710 | 57.794 | 88.214 | 283 | 43.27 | 12.13 |
| O | 1 | 1.741 | 45.622 | 57.737 | 88.186 | 282 | 43.14 | 12.09 |
| Al | 1 | 1.750 | 35.185 | 50.399 | 83.783 | 274 | 16.06 | 4.30 |
| Al | 1 | 1.741 | 35.090 | 50.360 | 83.772 | 273 | 16.01 | 4.30 |
| Cr | 1 | 1.977 | 23.679 | 44.148 | 80.325 | 231 | 3.92 | 1.01 |
| Cr | 1 | 1.977 | 23.667 | 44.144 | 80.323 | 231 | 3.92 | 1.01 |
| Ga | 1 | 1.856 | 19.424 | 42.978 | 79.731 | 244 | 2.30 | 0.59 |
| Ga | 1 | 1.843 | 19.421 | 42.976 | 79.733 | 244 | 2.30 | 0.60 |
| Br | 1 | 2.387 | 11.289 | 40.225 | 78.291 | 94 | 0.69 | 0.18 |
| Br | 1 | 2.251 | 9.206 | 40.050 | 78.212 | 84 | 0.61 | 0.16 |
| Br | 1 | 2.269 | 9.563 | 40.078 | 78.219 | 85 | 0.62 | 0.16 |
| Br | 1 | 2.485 | 11.756 | 40.213 | 78.281 | 92 | 0.69 | 0.17 |
| Br | 1 | 2.302 | 10.361 | 40.128 | 78.242 | 87 | 0.65 | 0.16 |
| Br | 1 | 2.418 | 11.457 | 40.212 | 78.282 | 92 | 0.69 | 0.17 |
| Br | 1 | 2.488 | 11.750 | 40.209 | 78.279 | 92 | 0.68 | 0.17 |
| Br | 1 | 2.312 | 10.484 | 40.135 | 78.245 | 88 | 0.65 | 0.16 |
| Br | 1 | 2.294 | 10.230 | 40.126 | 78.246 | 88 | 0.64 | 0.16 |
| Br | 1 | 2.371 | 11.248 | 40.243 | 78.300 | 95 | 0.70 | 0.18 |
| Br | 1 | 2.452 | 10.952 | 40.069 | 78.208 | 83 | 0.62 | 0.16 |
| Br | 1 | 2.288 | 10.133 | 40.119 | 78.243 | 88 | 0.64 | 0.16 |
| Br | 1 | 2.279 | 9.741 | 40.072 | 78.220 | 85 | 0.62 | 0.16 |
| Br | 1 | 2.451 | 10.935 | 40.064 | 78.206 | 83 | 0.61 | 0.16 |
| Br | 1 | 2.400 | 11.416 | 40.224 | 78.288 | 93 | 0.69 | 0.18 |
| Br | 1 | 2.293 | 9.989 | 40.083 | 78.220 | 85 | 0.62 | 0.16 |
| Ag | 1 | 2.608 | 6.579 | 39.285 | 77.811 | 44 | 0.18 | 0.05 |
| Ag | 1 | 2.613 | 6.592 | 39.284 | 77.811 | 44 | 0.18 | 0.05 |

### Ordering F2-3

The phonons are the learned potential's, from a supercell of 1560 atoms and a mesh of 8×6×6 wave vectors. Distances are those of its static structure, with no thermal expansion.

#### Near contacts

Each row is a set of contacts that symmetry makes equal, in the first shell of its two elements. Two elements are listed if their shortest distance is within 1.25 times the larger of their nearest-neighbour distances. A shell ends at the widest gap in their distances that begins within 1.35 times the shortest. σ² is in Å². The last column is the share of the two atoms' separate motion at 300 K that their moving together removes.

| Pair | Length (Å) | In the primitive cell | σ² at 20 K | σ² at 100 K | σ² at 200 K | σ² at 300 K | σ² at 450 K | σ² at 600 K | Correlation |
| --- | --- | --- | --- | --- | --- | --- | --- | --- | --- |
| Al–O | 1.741 | 1 | 0.0022 | 0.0022 | 0.0023 | 0.0024 | 0.0028 | 0.0033 | 94% |
| Al–O | 1.741 | 1 | 0.0022 | 0.0022 | 0.0023 | 0.0024 | 0.0028 | 0.0033 | 94% |
| Al–O | 1.745 | 1 | 0.0022 | 0.0022 | 0.0023 | 0.0024 | 0.0028 | 0.0033 | 94% |
| Al–O | 1.755 | 1 | 0.0023 | 0.0023 | 0.0023 | 0.0025 | 0.0029 | 0.0035 | 94% |
| Cr–O | 1.957 | 1 | 0.0026 | 0.0027 | 0.0029 | 0.0034 | 0.0043 | 0.0053 | 93% |
| Cr–O | 1.976 | 1 | 0.0028 | 0.0028 | 0.0031 | 0.0036 | 0.0046 | 0.0057 | 93% |
| Cr–O | 1.978 | 1 | 0.0028 | 0.0028 | 0.0031 | 0.0036 | 0.0046 | 0.0058 | 93% |
| Cr–O | 2.001 | 1 | 0.0029 | 0.0030 | 0.0033 | 0.0039 | 0.0050 | 0.0063 | 92% |
| Ga–O | 1.838 | 1 | 0.0020 | 0.0021 | 0.0022 | 0.0025 | 0.0031 | 0.0038 | 94% |
| Ga–O | 1.851 | 1 | 0.0021 | 0.0021 | 0.0023 | 0.0027 | 0.0033 | 0.0040 | 94% |
| Ga–O | 1.856 | 1 | 0.0021 | 0.0021 | 0.0023 | 0.0027 | 0.0033 | 0.0041 | 94% |
| Ga–O | 1.857 | 1 | 0.0021 | 0.0022 | 0.0024 | 0.0027 | 0.0034 | 0.0041 | 94% |
| Al–Br | 2.249 | 1 | 0.0019 | 0.0020 | 0.0022 | 0.0027 | 0.0035 | 0.0045 | 95% |
| Al–Br | 2.277 | 1 | 0.0021 | 0.0021 | 0.0024 | 0.0030 | 0.0040 | 0.0051 | 94% |
| Al–Br | 2.279 | 1 | 0.0021 | 0.0021 | 0.0025 | 0.0030 | 0.0040 | 0.0051 | 94% |
| Al–Br | 2.279 | 1 | 0.0021 | 0.0021 | 0.0025 | 0.0030 | 0.0040 | 0.0051 | 94% |
| Al–Br | 2.286 | 1 | 0.0021 | 0.0022 | 0.0025 | 0.0031 | 0.0041 | 0.0052 | 94% |
| Al–Br | 2.294 | 1 | 0.0021 | 0.0022 | 0.0025 | 0.0031 | 0.0041 | 0.0053 | 95% |
| Al–Br | 2.294 | 1 | 0.0021 | 0.0022 | 0.0025 | 0.0031 | 0.0041 | 0.0053 | 95% |
| Al–Br | 2.295 | 1 | 0.0021 | 0.0022 | 0.0025 | 0.0031 | 0.0041 | 0.0053 | 95% |
| Al–Br | 2.368 | 1 | 0.0025 | 0.0026 | 0.0032 | 0.0041 | 0.0056 | 0.0073 | 94% |
| Al–Br | 2.371 | 1 | 0.0025 | 0.0027 | 0.0033 | 0.0042 | 0.0057 | 0.0074 | 94% |
| Al–Br | 2.371 | 1 | 0.0025 | 0.0026 | 0.0032 | 0.0041 | 0.0057 | 0.0073 | 94% |
| Al–Br | 2.384 | 1 | 0.0026 | 0.0027 | 0.0034 | 0.0043 | 0.0059 | 0.0077 | 92% |
| Cr–Br | 2.449 | 1 | 0.0021 | 0.0022 | 0.0030 | 0.0040 | 0.0057 | 0.0075 | 92% |
| Cr–Br | 2.450 | 1 | 0.0021 | 0.0022 | 0.0030 | 0.0040 | 0.0057 | 0.0075 | 93% |
| Cr–Br | 2.453 | 1 | 0.0021 | 0.0023 | 0.0031 | 0.0041 | 0.0058 | 0.0076 | 93% |
| Cr–Br | 2.453 | 1 | 0.0021 | 0.0023 | 0.0030 | 0.0041 | 0.0058 | 0.0075 | 92% |
| Cr–Br | 2.478 | 1 | 0.0021 | 0.0024 | 0.0032 | 0.0044 | 0.0062 | 0.0081 | 91% |
| Cr–Br | 2.485 | 1 | 0.0021 | 0.0024 | 0.0033 | 0.0045 | 0.0064 | 0.0084 | 91% |
| Cr–Br | 2.489 | 1 | 0.0022 | 0.0024 | 0.0034 | 0.0045 | 0.0065 | 0.0085 | 90% |
| Cr–Br | 2.493 | 1 | 0.0022 | 0.0024 | 0.0034 | 0.0046 | 0.0066 | 0.0086 | 90% |
| Cr–Br | 2.512 | 1 | 0.0022 | 0.0025 | 0.0036 | 0.0049 | 0.0070 | 0.0091 | 91% |
| Cr–Br | 2.513 | 1 | 0.0023 | 0.0025 | 0.0036 | 0.0049 | 0.0070 | 0.0091 | 91% |
| Cr–Br | 2.514 | 1 | 0.0023 | 0.0026 | 0.0036 | 0.0049 | 0.0070 | 0.0092 | 91% |
| Cr–Br | 2.516 | 1 | 0.0023 | 0.0026 | 0.0036 | 0.0049 | 0.0071 | 0.0093 | 91% |
| Cr–Br | 2.531 | 1 | 0.0024 | 0.0028 | 0.0040 | 0.0055 | 0.0080 | 0.0105 | 87% |
| Cr–Br | 2.532 | 1 | 0.0024 | 0.0028 | 0.0041 | 0.0056 | 0.0081 | 0.0106 | 87% |
| Cr–Br | 2.533 | 1 | 0.0024 | 0.0028 | 0.0041 | 0.0056 | 0.0081 | 0.0107 | 87% |
| Cr–Br | 2.538 | 1 | 0.0024 | 0.0028 | 0.0041 | 0.0056 | 0.0081 | 0.0106 | 87% |
| Cr–Br | 2.538 | 1 | 0.0025 | 0.0029 | 0.0042 | 0.0058 | 0.0084 | 0.0110 | 87% |
| Cr–Br | 2.543 | 1 | 0.0025 | 0.0029 | 0.0042 | 0.0058 | 0.0083 | 0.0109 | 87% |
| Cr–Br | 2.544 | 1 | 0.0025 | 0.0029 | 0.0042 | 0.0058 | 0.0083 | 0.0109 | 87% |
| Cr–Br | 2.548 | 1 | 0.0025 | 0.0029 | 0.0043 | 0.0060 | 0.0086 | 0.0113 | 87% |
| Ga–Br | 2.268 | 1 | 0.0015 | 0.0015 | 0.0019 | 0.0024 | 0.0033 | 0.0043 | 96% |
| Ga–Br | 2.269 | 1 | 0.0015 | 0.0015 | 0.0019 | 0.0024 | 0.0033 | 0.0043 | 96% |
| Ga–Br | 2.270 | 1 | 0.0015 | 0.0015 | 0.0019 | 0.0024 | 0.0034 | 0.0043 | 96% |
| Ga–Br | 2.296 | 1 | 0.0016 | 0.0016 | 0.0021 | 0.0027 | 0.0038 | 0.0049 | 94% |
| Ga–Br | 2.302 | 1 | 0.0016 | 0.0017 | 0.0021 | 0.0028 | 0.0039 | 0.0050 | 95% |
| Ga–Br | 2.303 | 1 | 0.0016 | 0.0017 | 0.0021 | 0.0028 | 0.0039 | 0.0050 | 95% |
| Ga–Br | 2.305 | 1 | 0.0016 | 0.0017 | 0.0021 | 0.0028 | 0.0039 | 0.0051 | 95% |
| Ga–Br | 2.314 | 1 | 0.0016 | 0.0017 | 0.0022 | 0.0028 | 0.0040 | 0.0051 | 95% |
| Ga–Br | 2.403 | 1 | 0.0020 | 0.0022 | 0.0031 | 0.0042 | 0.0060 | 0.0078 | 94% |
| Ga–Br | 2.417 | 1 | 0.0020 | 0.0023 | 0.0032 | 0.0044 | 0.0063 | 0.0082 | 92% |
| Ga–Br | 2.417 | 1 | 0.0020 | 0.0023 | 0.0032 | 0.0044 | 0.0063 | 0.0082 | 92% |
| Ga–Br | 2.419 | 1 | 0.0021 | 0.0023 | 0.0032 | 0.0044 | 0.0063 | 0.0083 | 91% |
| Ag–Br | 2.605 | 1 | 0.0024 | 0.0035 | 0.0058 | 0.0083 | 0.0122 | 0.0161 | 91% |
| Ag–Br | 2.611 | 1 | 0.0025 | 0.0036 | 0.0060 | 0.0086 | 0.0127 | 0.0168 | 90% |
| Ag–Br | 2.612 | 1 | 0.0025 | 0.0036 | 0.0060 | 0.0086 | 0.0127 | 0.0168 | 90% |
| Ag–Br | 2.615 | 1 | 0.0025 | 0.0036 | 0.0061 | 0.0088 | 0.0130 | 0.0172 | 90% |
| Ag–Br | 2.655 | 1 | 0.0027 | 0.0040 | 0.0068 | 0.0098 | 0.0144 | 0.0191 | 85% |
| Ag–Br | 2.657 | 1 | 0.0028 | 0.0040 | 0.0068 | 0.0099 | 0.0145 | 0.0193 | 85% |
| Ag–Br | 2.658 | 1 | 0.0028 | 0.0040 | 0.0068 | 0.0099 | 0.0146 | 0.0194 | 84% |
| Ag–Br | 2.660 | 1 | 0.0028 | 0.0041 | 0.0070 | 0.0101 | 0.0149 | 0.0198 | 84% |
| Ag–Br | 2.768 | 1 | 0.0038 | 0.0071 | 0.0130 | 0.0191 | 0.0285 | 0.0378 | 86% |
| Ag–Br | 2.771 | 1 | 0.0039 | 0.0074 | 0.0135 | 0.0198 | 0.0295 | 0.0392 | 85% |
| Ag–Br | 2.783 | 1 | 0.0040 | 0.0077 | 0.0141 | 0.0208 | 0.0309 | 0.0411 | 84% |
| Ag–Br | 2.784 | 1 | 0.0040 | 0.0078 | 0.0143 | 0.0210 | 0.0313 | 0.0416 | 84% |
| Ag–Br | 2.821 | 1 | 0.0046 | 0.0097 | 0.0180 | 0.0267 | 0.0398 | 0.0529 | 79% |
| Ag–Br | 2.829 | 1 | 0.0047 | 0.0102 | 0.0191 | 0.0283 | 0.0422 | 0.0561 | 78% |
| Ag–Br | 2.843 | 1 | 0.0049 | 0.0109 | 0.0206 | 0.0305 | 0.0455 | 0.0606 | 77% |
| Ag–Br | 2.849 | 1 | 0.0050 | 0.0115 | 0.0216 | 0.0321 | 0.0479 | 0.0637 | 76% |

Where a shell is narrow, a measurement sees its thermal σ² and the static variance of its lengths added together. By kind, and split at any gap of over 0.2 Å, these are:

| Pair | Contacts in the primitive cell | Mean length (Å) | Static variance (Å²) | Thermal σ² at 20 K (Å²) | At 300 K | Range of lengths (Å) | Range of σ² at 300 K |
| --- | --- | --- | --- | --- | --- | --- | --- |
| Al–O | 4 | 1.746 | 0.0000 | 0.0022 | 0.0024 | 1.741 to 1.755 | 0.0024 to 0.0025 |
| Cr–O | 4 | 1.978 | 0.0002 | 0.0028 | 0.0036 | 1.957 to 2.001 | 0.0034 to 0.0039 |
| Ga–O | 4 | 1.851 | 0.0001 | 0.0021 | 0.0026 | 1.838 to 1.857 | 0.0025 to 0.0027 |
| Al–Br | 12 | 2.312 | 0.0020 | 0.0022 | 0.0034 | 2.249 to 2.384 | 0.0027 to 0.0043 |
| Cr–Br | 20 | 2.506 | 0.0011 | 0.0023 | 0.0050 | 2.449 to 2.548 | 0.0040 to 0.0060 |
| Ga–Br | 12 | 2.332 | 0.0036 | 0.0017 | 0.0032 | 2.268 to 2.419 | 0.0024 to 0.0044 |
| Ag–Br | 16 | 2.720 | 0.0081 | 0.0035 | 0.0170 | 2.605 to 2.849 | 0.0083 to 0.0321 |

#### Pair distribution

Every pair within 13.5 Å adds a Gaussian of variance σ² at its distance. With ρᵢⱼ(r) the pairs of two elements per Å and per atom, each counted from both of its atoms, ρ the atoms per Å³ and w an element's weight, G(r) = Σ wᵢ·wⱼ·ρᵢⱼ(r)/(⟨w⟩²·r) − 4πr·ρ. Here ρ = 1/28.646. For X-rays w is taken as the atomic number, and for neutrons it is the natural element's scattering length in pymatgen's table. At 300 K, in 1/Å²:

| r (Å) | X-rays | neutrons |
| --- | --- | --- |
| 1.20 | −0.53 | −0.53 |
| 1.30 | −0.57 | −0.57 |
| 1.40 | −0.61 | −0.61 |
| 1.50 | −0.66 | −0.66 |
| 1.60 | −0.70 | −0.70 |
| 1.70 | −0.69 | −0.48 |
| 1.80 | −0.64 | −0.13 |
| 1.90 | −0.68 | −0.27 |
| 2.00 | −0.78 | −0.61 |
| 2.10 | −0.90 | −0.88 |
| 2.20 | −0.50 | −0.41 |
| 2.30 | 0.75 | 1.06 |
| 2.40 | 0.41 | 0.37 |
| 2.50 | 0.90 | 0.41 |
| 2.60 | 0.49 | −0.06 |
| 2.70 | −0.10 | −0.51 |
| 2.80 | −0.56 | −0.81 |
| 2.90 | −0.80 | −0.87 |
| 3.00 | −0.76 | −0.48 |
| 3.10 | −0.84 | −0.48 |
| 3.20 | −1.04 | −0.71 |
| 3.30 | −0.76 | −0.31 |
| 3.40 | −0.05 | 0.50 |
| 3.50 | 0.58 | 0.95 |
| 3.60 | 0.97 | 1.00 |
| 3.70 | 1.32 | 1.18 |
| 3.80 | 1.47 | 1.31 |
| 3.90 | 1.27 | 1.14 |
| 4.00 | 0.84 | 0.73 |
| 4.10 | 0.41 | 0.31 |
| 4.20 | 0.06 | −0.05 |
| 4.30 | −0.14 | −0.27 |
| 4.40 | −0.10 | −0.19 |
| 4.50 | 0.08 | −0.04 |
| 4.60 | 0.14 | −0.08 |
| 4.70 | 0.07 | −0.16 |
| 4.80 | −0.03 | −0.23 |
| 4.90 | −0.22 | −0.40 |
| 5.00 | −0.43 | −0.57 |
| 5.10 | −0.71 | −0.75 |
| 5.20 | −0.83 | −0.78 |
| 5.30 | −0.76 | −0.68 |
| 5.40 | −0.66 | −0.62 |
| 5.50 | −0.57 | −0.57 |
| 5.60 | −0.46 | −0.46 |
| 5.70 | −0.32 | −0.30 |
| 5.80 | −0.10 | −0.06 |
| 5.90 | 0.18 | 0.20 |
| 6.00 | 0.42 | 0.41 |
| 6.10 | 0.53 | 0.46 |
| 6.20 | 0.45 | 0.32 |
| 6.30 | 0.21 | 0.06 |
| 6.40 | −0.05 | −0.19 |
| 6.50 | −0.22 | −0.32 |
| 6.60 | −0.28 | −0.33 |
| 6.70 | −0.27 | −0.26 |
| 6.80 | −0.20 | −0.14 |
| 6.90 | −0.07 | 0.03 |
| 7.00 | 0.10 | 0.24 |
| 7.10 | 0.28 | 0.43 |
| 7.20 | 0.44 | 0.61 |
| 7.30 | 0.58 | 0.73 |
| 7.40 | 0.67 | 0.79 |
| 7.50 | 0.70 | 0.77 |
| 7.60 | 0.66 | 0.68 |
| 7.70 | 0.54 | 0.51 |
| 7.80 | 0.29 | 0.21 |
| 7.90 | −0.05 | −0.16 |
| 8.00 | −0.37 | −0.48 |

#### Kinetic energies and isotopes

An atom's kinetic energy K is half of its share of every mode's energy, and its mean force constant is its mass times its mean square angular frequency. K exceeds the classical 3kT/2 by an amount that, when hot, goes as the force constant over the mass, so among one element's sites the stiffest draws the heavy isotopes most. Modes too soft to count elsewhere are given their classical energy here. For a nominal isotope one unit heavier than the element's mean mass m, whether or not it has one, ln β = (K/kT − 3/2)/(m + 1), to first order in the mass. For the first site below at 300 K that is (57.743/25.852 − 1.5)/(16.00 + 1) = 43.16×10⁻³. Between two phases at equilibrium the difference of their 1000 ln β is the vibrational part of the fractionation, per thousand. In the heaviest elements the nucleus's size matters more.

| Element | Atoms | Nearest neighbour (Å) | K at 20 K (meV) | K at 300 K | K at 600 K | Force constant (N/m) | 1000 ln β at 300 K | At 600 K |
| --- | --- | --- | --- | --- | --- | --- | --- | --- |
| O | 1 | 1.741 | 45.632 | 57.743 | 88.189 | 283 | 43.16 | 12.10 |
| O | 1 | 1.745 | 46.313 | 58.424 | 88.682 | 297 | 44.71 | 12.66 |
| O | 1 | 1.741 | 45.625 | 57.745 | 88.193 | 283 | 43.16 | 12.10 |
| O | 1 | 1.838 | 45.004 | 57.142 | 87.739 | 269 | 41.79 | 11.59 |
| Al | 1 | 1.755 | 35.163 | 50.426 | 83.794 | 274 | 16.10 | 4.31 |
| Al | 1 | 1.741 | 35.073 | 50.349 | 83.765 | 273 | 16.00 | 4.29 |
| Al | 1 | 1.745 | 35.075 | 50.385 | 83.781 | 274 | 16.05 | 4.30 |
| Al | 1 | 1.741 | 35.111 | 50.372 | 83.779 | 274 | 16.03 | 4.30 |
| Cr | 1 | 2.001 | 23.622 | 44.107 | 80.302 | 229 | 3.89 | 1.00 |
| Cr | 1 | 1.976 | 23.671 | 44.146 | 80.325 | 231 | 3.92 | 1.01 |
| Cr | 1 | 1.957 | 23.698 | 44.171 | 80.340 | 232 | 3.94 | 1.02 |
| Cr | 1 | 1.978 | 23.680 | 44.147 | 80.325 | 231 | 3.92 | 1.01 |
| Ga | 1 | 1.857 | 19.428 | 42.978 | 79.731 | 244 | 2.30 | 0.59 |
| Ga | 1 | 1.851 | 19.480 | 42.972 | 79.729 | 243 | 2.29 | 0.59 |
| Ga | 1 | 1.856 | 19.439 | 42.984 | 79.735 | 244 | 2.30 | 0.60 |
| Ga | 1 | 1.838 | 19.456 | 42.965 | 79.728 | 244 | 2.29 | 0.59 |
| Br | 1 | 2.417 | 11.455 | 40.214 | 78.282 | 92 | 0.69 | 0.17 |
| Br | 1 | 2.268 | 9.561 | 40.080 | 78.221 | 85 | 0.62 | 0.16 |
| Br | 1 | 2.270 | 9.543 | 40.071 | 78.215 | 84 | 0.62 | 0.16 |
| Br | 1 | 2.485 | 11.753 | 40.212 | 78.281 | 92 | 0.69 | 0.17 |
| Br | 1 | 2.286 | 10.105 | 40.117 | 78.242 | 88 | 0.64 | 0.16 |
| Br | 1 | 2.384 | 11.343 | 40.244 | 78.300 | 95 | 0.70 | 0.18 |
| Br | 1 | 2.493 | 11.725 | 40.202 | 78.276 | 92 | 0.68 | 0.17 |
| Br | 1 | 2.295 | 10.213 | 40.122 | 78.244 | 88 | 0.64 | 0.16 |
| Br | 1 | 2.314 | 10.469 | 40.129 | 78.242 | 87 | 0.65 | 0.16 |
| Br | 1 | 2.368 | 11.308 | 40.263 | 78.311 | 96 | 0.71 | 0.18 |
| Br | 1 | 2.450 | 10.950 | 40.069 | 78.208 | 83 | 0.62 | 0.16 |
| Br | 1 | 2.302 | 10.360 | 40.128 | 78.242 | 87 | 0.65 | 0.16 |
| Br | 1 | 2.296 | 9.997 | 40.078 | 78.217 | 84 | 0.62 | 0.16 |
| Br | 1 | 2.449 | 10.953 | 40.067 | 78.207 | 83 | 0.62 | 0.16 |
| Br | 1 | 2.371 | 11.246 | 40.242 | 78.300 | 95 | 0.70 | 0.18 |
| Br | 1 | 2.279 | 9.738 | 40.073 | 78.221 | 85 | 0.62 | 0.16 |
| Br | 1 | 2.417 | 11.462 | 40.213 | 78.282 | 92 | 0.69 | 0.17 |
| Br | 1 | 2.269 | 9.528 | 40.073 | 78.217 | 84 | 0.62 | 0.16 |
| Br | 1 | 2.249 | 9.187 | 40.054 | 78.215 | 84 | 0.61 | 0.16 |
| Br | 1 | 2.489 | 11.751 | 40.209 | 78.279 | 92 | 0.68 | 0.17 |
| Br | 1 | 2.305 | 10.380 | 40.126 | 78.241 | 87 | 0.64 | 0.16 |
| Br | 1 | 2.419 | 11.394 | 40.194 | 78.273 | 91 | 0.68 | 0.17 |
| Br | 1 | 2.478 | 11.779 | 40.221 | 78.286 | 93 | 0.69 | 0.17 |
| Br | 1 | 2.294 | 10.222 | 40.125 | 78.245 | 88 | 0.64 | 0.16 |
| Br | 1 | 2.294 | 10.209 | 40.124 | 78.245 | 88 | 0.64 | 0.16 |
| Br | 1 | 2.403 | 11.339 | 40.201 | 78.277 | 92 | 0.68 | 0.17 |
| Br | 1 | 2.453 | 10.925 | 40.061 | 78.204 | 82 | 0.61 | 0.15 |
| Br | 1 | 2.303 | 10.360 | 40.126 | 78.241 | 87 | 0.64 | 0.16 |
| Br | 1 | 2.277 | 9.720 | 40.072 | 78.220 | 85 | 0.62 | 0.16 |
| Br | 1 | 2.453 | 10.931 | 40.066 | 78.207 | 83 | 0.62 | 0.16 |
| Br | 1 | 2.371 | 11.248 | 40.243 | 78.300 | 95 | 0.70 | 0.18 |
| Br | 1 | 2.279 | 9.736 | 40.068 | 78.218 | 85 | 0.62 | 0.16 |
| Ag | 1 | 2.611 | 6.588 | 39.285 | 77.811 | 44 | 0.18 | 0.05 |
| Ag | 1 | 2.615 | 6.586 | 39.283 | 77.810 | 44 | 0.18 | 0.05 |
| Ag | 1 | 2.612 | 6.593 | 39.284 | 77.810 | 44 | 0.18 | 0.05 |
| Ag | 1 | 2.605 | 6.575 | 39.285 | 77.811 | 44 | 0.18 | 0.05 |

### Ordering F2-20

The phonons are the learned potential's, from a supercell of 1560 atoms and a mesh of 8×6×6 wave vectors. Distances are those of its static structure, with no thermal expansion.

#### Near contacts

Each row is a set of contacts that symmetry makes equal, in the first shell of its two elements. Two elements are listed if their shortest distance is within 1.25 times the larger of their nearest-neighbour distances. A shell ends at the widest gap in their distances that begins within 1.35 times the shortest. σ² is in Å². The last column is the share of the two atoms' separate motion at 300 K that their moving together removes.

| Pair | Length (Å) | In the primitive cell | σ² at 20 K | σ² at 100 K | σ² at 200 K | σ² at 300 K | σ² at 450 K | σ² at 600 K | Correlation |
| --- | --- | --- | --- | --- | --- | --- | --- | --- | --- |
| Al–O | 1.746 | 1 | 0.0022 | 0.0022 | 0.0023 | 0.0024 | 0.0028 | 0.0033 | 94% |
| Al–O | 1.750 | 1 | 0.0022 | 0.0023 | 0.0023 | 0.0025 | 0.0029 | 0.0034 | 95% |
| Al–O | 1.751 | 1 | 0.0022 | 0.0023 | 0.0023 | 0.0025 | 0.0029 | 0.0034 | 94% |
| Al–O | 1.755 | 1 | 0.0023 | 0.0023 | 0.0023 | 0.0025 | 0.0029 | 0.0035 | 94% |
| Cr–O | 1.957 | 1 | 0.0026 | 0.0027 | 0.0029 | 0.0034 | 0.0043 | 0.0053 | 93% |
| Cr–O | 1.976 | 1 | 0.0028 | 0.0028 | 0.0031 | 0.0036 | 0.0046 | 0.0057 | 93% |
| Cr–O | 1.978 | 1 | 0.0028 | 0.0028 | 0.0031 | 0.0036 | 0.0046 | 0.0058 | 93% |
| Cr–O | 2.000 | 1 | 0.0029 | 0.0030 | 0.0033 | 0.0039 | 0.0050 | 0.0063 | 92% |
| Ga–O | 1.838 | 1 | 0.0020 | 0.0021 | 0.0022 | 0.0025 | 0.0031 | 0.0038 | 94% |
| Ga–O | 1.843 | 1 | 0.0020 | 0.0021 | 0.0023 | 0.0026 | 0.0032 | 0.0039 | 94% |
| Ga–O | 1.844 | 1 | 0.0021 | 0.0021 | 0.0023 | 0.0026 | 0.0032 | 0.0039 | 94% |
| Ga–O | 1.851 | 1 | 0.0021 | 0.0021 | 0.0023 | 0.0027 | 0.0033 | 0.0040 | 94% |
| Al–Br | 2.250 | 1 | 0.0019 | 0.0020 | 0.0022 | 0.0027 | 0.0036 | 0.0045 | 95% |
| Al–Br | 2.251 | 1 | 0.0019 | 0.0020 | 0.0023 | 0.0027 | 0.0036 | 0.0045 | 95% |
| Al–Br | 2.252 | 1 | 0.0019 | 0.0020 | 0.0023 | 0.0027 | 0.0036 | 0.0045 | 95% |
| Al–Br | 2.276 | 1 | 0.0021 | 0.0021 | 0.0024 | 0.0030 | 0.0040 | 0.0050 | 94% |
| Al–Br | 2.286 | 1 | 0.0021 | 0.0021 | 0.0025 | 0.0030 | 0.0041 | 0.0052 | 94% |
| Al–Br | 2.287 | 1 | 0.0021 | 0.0022 | 0.0025 | 0.0031 | 0.0041 | 0.0052 | 94% |
| Al–Br | 2.288 | 1 | 0.0021 | 0.0022 | 0.0025 | 0.0031 | 0.0041 | 0.0052 | 94% |
| Al–Br | 2.293 | 1 | 0.0021 | 0.0022 | 0.0025 | 0.0031 | 0.0041 | 0.0052 | 95% |
| Al–Br | 2.369 | 1 | 0.0025 | 0.0026 | 0.0032 | 0.0041 | 0.0057 | 0.0073 | 94% |
| Al–Br | 2.386 | 1 | 0.0026 | 0.0027 | 0.0034 | 0.0043 | 0.0060 | 0.0077 | 92% |
| Al–Br | 2.387 | 1 | 0.0026 | 0.0028 | 0.0034 | 0.0044 | 0.0061 | 0.0078 | 92% |
| Al–Br | 2.387 | 1 | 0.0026 | 0.0028 | 0.0034 | 0.0044 | 0.0061 | 0.0078 | 92% |
| Cr–Br | 2.449 | 1 | 0.0021 | 0.0022 | 0.0030 | 0.0040 | 0.0057 | 0.0074 | 92% |
| Cr–Br | 2.450 | 1 | 0.0021 | 0.0023 | 0.0030 | 0.0040 | 0.0057 | 0.0075 | 93% |
| Cr–Br | 2.453 | 1 | 0.0021 | 0.0023 | 0.0031 | 0.0041 | 0.0058 | 0.0076 | 92% |
| Cr–Br | 2.453 | 1 | 0.0021 | 0.0023 | 0.0031 | 0.0041 | 0.0058 | 0.0076 | 93% |
| Cr–Br | 2.480 | 1 | 0.0021 | 0.0024 | 0.0033 | 0.0044 | 0.0063 | 0.0082 | 91% |
| Cr–Br | 2.484 | 1 | 0.0021 | 0.0024 | 0.0033 | 0.0045 | 0.0064 | 0.0083 | 91% |
| Cr–Br | 2.488 | 1 | 0.0021 | 0.0024 | 0.0033 | 0.0045 | 0.0064 | 0.0084 | 91% |
| Cr–Br | 2.495 | 1 | 0.0022 | 0.0024 | 0.0034 | 0.0046 | 0.0066 | 0.0087 | 90% |
| Cr–Br | 2.512 | 1 | 0.0023 | 0.0025 | 0.0036 | 0.0049 | 0.0070 | 0.0091 | 91% |
| Cr–Br | 2.514 | 1 | 0.0023 | 0.0026 | 0.0036 | 0.0049 | 0.0071 | 0.0092 | 91% |
| Cr–Br | 2.514 | 1 | 0.0023 | 0.0025 | 0.0036 | 0.0049 | 0.0070 | 0.0091 | 91% |
| Cr–Br | 2.516 | 1 | 0.0023 | 0.0026 | 0.0036 | 0.0049 | 0.0071 | 0.0093 | 91% |
| Cr–Br | 2.530 | 1 | 0.0024 | 0.0028 | 0.0040 | 0.0055 | 0.0079 | 0.0104 | 88% |
| Cr–Br | 2.535 | 1 | 0.0025 | 0.0028 | 0.0041 | 0.0057 | 0.0082 | 0.0107 | 87% |
| Cr–Br | 2.536 | 1 | 0.0025 | 0.0028 | 0.0041 | 0.0057 | 0.0082 | 0.0108 | 87% |
| Cr–Br | 2.536 | 1 | 0.0025 | 0.0029 | 0.0042 | 0.0058 | 0.0083 | 0.0109 | 87% |
| Cr–Br | 2.537 | 1 | 0.0024 | 0.0028 | 0.0040 | 0.0056 | 0.0080 | 0.0105 | 87% |
| Cr–Br | 2.542 | 1 | 0.0025 | 0.0029 | 0.0042 | 0.0058 | 0.0083 | 0.0109 | 87% |
| Cr–Br | 2.542 | 1 | 0.0025 | 0.0029 | 0.0042 | 0.0058 | 0.0083 | 0.0109 | 87% |
| Cr–Br | 2.547 | 1 | 0.0025 | 0.0029 | 0.0043 | 0.0059 | 0.0086 | 0.0112 | 87% |
| Ga–Br | 2.271 | 1 | 0.0015 | 0.0015 | 0.0019 | 0.0024 | 0.0034 | 0.0044 | 96% |
| Ga–Br | 2.293 | 1 | 0.0015 | 0.0016 | 0.0021 | 0.0027 | 0.0038 | 0.0049 | 94% |
| Ga–Br | 2.293 | 1 | 0.0016 | 0.0016 | 0.0021 | 0.0027 | 0.0038 | 0.0049 | 94% |
| Ga–Br | 2.296 | 1 | 0.0016 | 0.0016 | 0.0021 | 0.0027 | 0.0038 | 0.0049 | 94% |
| Ga–Br | 2.304 | 1 | 0.0016 | 0.0017 | 0.0021 | 0.0028 | 0.0039 | 0.0050 | 95% |
| Ga–Br | 2.311 | 1 | 0.0016 | 0.0017 | 0.0021 | 0.0028 | 0.0039 | 0.0051 | 95% |
| Ga–Br | 2.312 | 1 | 0.0016 | 0.0017 | 0.0021 | 0.0028 | 0.0039 | 0.0051 | 95% |
| Ga–Br | 2.313 | 1 | 0.0016 | 0.0017 | 0.0022 | 0.0028 | 0.0039 | 0.0051 | 95% |
| Ga–Br | 2.400 | 1 | 0.0020 | 0.0022 | 0.0030 | 0.0041 | 0.0059 | 0.0077 | 94% |
| Ga–Br | 2.401 | 1 | 0.0020 | 0.0022 | 0.0030 | 0.0041 | 0.0059 | 0.0077 | 94% |
| Ga–Br | 2.404 | 1 | 0.0020 | 0.0022 | 0.0031 | 0.0042 | 0.0060 | 0.0079 | 94% |
| Ga–Br | 2.421 | 1 | 0.0021 | 0.0023 | 0.0033 | 0.0045 | 0.0064 | 0.0084 | 91% |
| Ag–Br | 2.606 | 1 | 0.0025 | 0.0035 | 0.0058 | 0.0084 | 0.0123 | 0.0163 | 91% |
| Ag–Br | 2.608 | 1 | 0.0025 | 0.0035 | 0.0059 | 0.0085 | 0.0125 | 0.0165 | 91% |
| Ag–Br | 2.609 | 1 | 0.0025 | 0.0036 | 0.0059 | 0.0085 | 0.0125 | 0.0166 | 91% |
| Ag–Br | 2.617 | 1 | 0.0025 | 0.0037 | 0.0062 | 0.0089 | 0.0131 | 0.0174 | 90% |
| Ag–Br | 2.657 | 1 | 0.0028 | 0.0040 | 0.0068 | 0.0098 | 0.0145 | 0.0192 | 85% |
| Ag–Br | 2.659 | 1 | 0.0028 | 0.0041 | 0.0069 | 0.0100 | 0.0147 | 0.0196 | 85% |
| Ag–Br | 2.660 | 1 | 0.0028 | 0.0041 | 0.0070 | 0.0101 | 0.0149 | 0.0197 | 84% |
| Ag–Br | 2.661 | 1 | 0.0028 | 0.0041 | 0.0070 | 0.0101 | 0.0149 | 0.0198 | 85% |
| Ag–Br | 2.756 | 1 | 0.0037 | 0.0067 | 0.0122 | 0.0180 | 0.0267 | 0.0355 | 86% |
| Ag–Br | 2.757 | 1 | 0.0037 | 0.0068 | 0.0124 | 0.0182 | 0.0271 | 0.0360 | 86% |
| Ag–Br | 2.768 | 1 | 0.0038 | 0.0071 | 0.0129 | 0.0190 | 0.0283 | 0.0376 | 85% |
| Ag–Br | 2.771 | 1 | 0.0039 | 0.0073 | 0.0134 | 0.0198 | 0.0294 | 0.0391 | 85% |
| Ag–Br | 2.838 | 1 | 0.0048 | 0.0106 | 0.0200 | 0.0296 | 0.0442 | 0.0588 | 78% |
| Ag–Br | 2.843 | 1 | 0.0049 | 0.0111 | 0.0209 | 0.0311 | 0.0463 | 0.0617 | 77% |
| Ag–Br | 2.860 | 1 | 0.0052 | 0.0121 | 0.0229 | 0.0340 | 0.0508 | 0.0676 | 76% |
| Ag–Br | 2.870 | 1 | 0.0054 | 0.0130 | 0.0248 | 0.0368 | 0.0550 | 0.0732 | 74% |

Where a shell is narrow, a measurement sees its thermal σ² and the static variance of its lengths added together. By kind, and split at any gap of over 0.2 Å, these are:

| Pair | Contacts in the primitive cell | Mean length (Å) | Static variance (Å²) | Thermal σ² at 20 K (Å²) | At 300 K | Range of lengths (Å) | Range of σ² at 300 K |
| --- | --- | --- | --- | --- | --- | --- | --- |
| Al–O | 4 | 1.750 | 0.0000 | 0.0022 | 0.0025 | 1.746 to 1.755 | 0.0024 to 0.0025 |
| Cr–O | 4 | 1.978 | 0.0002 | 0.0028 | 0.0036 | 1.957 to 2.000 | 0.0034 to 0.0039 |
| Ga–O | 4 | 1.844 | 0.0000 | 0.0021 | 0.0026 | 1.838 to 1.851 | 0.0025 to 0.0027 |
| Al–Br | 12 | 2.309 | 0.0029 | 0.0022 | 0.0034 | 2.250 to 2.387 | 0.0027 to 0.0044 |
| Cr–Br | 20 | 2.506 | 0.0011 | 0.0023 | 0.0050 | 2.449 to 2.547 | 0.0040 to 0.0059 |
| Ga–Br | 12 | 2.335 | 0.0027 | 0.0017 | 0.0032 | 2.271 to 2.421 | 0.0024 to 0.0045 |
| Ag–Br | 16 | 2.721 | 0.0089 | 0.0035 | 0.0176 | 2.606 to 2.870 | 0.0084 to 0.0368 |

#### Pair distribution

Every pair within 13.5 Å adds a Gaussian of variance σ² at its distance. With ρᵢⱼ(r) the pairs of two elements per Å and per atom, each counted from both of its atoms, ρ the atoms per Å³ and w an element's weight, G(r) = Σ wᵢ·wⱼ·ρᵢⱼ(r)/(⟨w⟩²·r) − 4πr·ρ. Here ρ = 1/28.620. For X-rays w is taken as the atomic number, and for neutrons it is the natural element's scattering length in pymatgen's table. At 300 K, in 1/Å²:

| r (Å) | X-rays | neutrons |
| --- | --- | --- |
| 1.20 | −0.53 | −0.53 |
| 1.30 | −0.57 | −0.57 |
| 1.40 | −0.61 | −0.61 |
| 1.50 | −0.66 | −0.66 |
| 1.60 | −0.70 | −0.70 |
| 1.70 | −0.70 | −0.51 |
| 1.80 | −0.62 | −0.06 |
| 1.90 | −0.70 | −0.32 |
| 2.00 | −0.78 | −0.62 |
| 2.10 | −0.90 | −0.88 |
| 2.20 | −0.53 | −0.44 |
| 2.30 | 0.75 | 1.06 |
| 2.40 | 0.45 | 0.42 |
| 2.50 | 0.88 | 0.39 |
| 2.60 | 0.49 | −0.06 |
| 2.70 | −0.09 | −0.51 |
| 2.80 | −0.57 | −0.82 |
| 2.90 | −0.82 | −0.88 |
| 3.00 | −0.75 | −0.47 |
| 3.10 | −0.83 | −0.47 |
| 3.20 | −1.04 | −0.71 |
| 3.30 | −0.76 | −0.31 |
| 3.40 | −0.05 | 0.48 |
| 3.50 | 0.59 | 0.94 |
| 3.60 | 0.98 | 1.02 |
| 3.70 | 1.35 | 1.22 |
| 3.80 | 1.55 | 1.39 |
| 3.90 | 1.34 | 1.20 |
| 4.00 | 0.84 | 0.72 |
| 4.10 | 0.38 | 0.27 |
| 4.20 | 0.05 | −0.07 |
| 4.30 | −0.15 | −0.28 |
| 4.40 | −0.12 | −0.21 |
| 4.50 | 0.06 | −0.07 |
| 4.60 | 0.13 | −0.10 |
| 4.70 | 0.06 | −0.18 |
| 4.80 | −0.06 | −0.27 |
| 4.90 | −0.26 | −0.45 |
| 5.00 | −0.45 | −0.60 |
| 5.10 | −0.71 | −0.76 |
| 5.20 | −0.82 | −0.78 |
| 5.30 | −0.75 | −0.68 |
| 5.40 | −0.69 | −0.65 |
| 5.50 | −0.59 | −0.60 |
| 5.60 | −0.48 | −0.48 |
| 5.70 | −0.34 | −0.32 |
| 5.80 | −0.13 | −0.08 |
| 5.90 | 0.14 | 0.19 |
| 6.00 | 0.41 | 0.41 |
| 6.10 | 0.55 | 0.48 |
| 6.20 | 0.46 | 0.34 |
| 6.30 | 0.21 | 0.07 |
| 6.40 | −0.04 | −0.17 |
| 6.50 | −0.18 | −0.27 |
| 6.60 | −0.22 | −0.26 |
| 6.70 | −0.20 | −0.18 |
| 6.80 | −0.13 | −0.07 |
| 6.90 | 0.01 | 0.10 |
| 7.00 | 0.18 | 0.31 |
| 7.10 | 0.34 | 0.49 |
| 7.20 | 0.48 | 0.64 |
| 7.30 | 0.59 | 0.74 |
| 7.40 | 0.65 | 0.77 |
| 7.50 | 0.66 | 0.74 |
| 7.60 | 0.61 | 0.64 |
| 7.70 | 0.47 | 0.46 |
| 7.80 | 0.22 | 0.16 |
| 7.90 | −0.12 | −0.21 |
| 8.00 | −0.43 | −0.53 |

#### Kinetic energies and isotopes

An atom's kinetic energy K is half of its share of every mode's energy, and its mean force constant is its mass times its mean square angular frequency. K exceeds the classical 3kT/2 by an amount that, when hot, goes as the force constant over the mass, so among one element's sites the stiffest draws the heavy isotopes most. Modes too soft to count elsewhere are given their classical energy here. For a nominal isotope one unit heavier than the element's mean mass m, whether or not it has one, ln β = (K/kT − 3/2)/(m + 1), to first order in the mass. For the first site below at 300 K that is (57.123/25.852 − 1.5)/(16.00 + 1) = 41.75×10⁻³. Between two phases at equilibrium the difference of their 1000 ln β is the vibrational part of the fractionation, per thousand. In the heaviest elements the nucleus's size matters more.

| Element | Atoms | Nearest neighbour (Å) | K at 20 K (meV) | K at 300 K | K at 600 K | Force constant (N/m) | 1000 ln β at 300 K | At 600 K |
| --- | --- | --- | --- | --- | --- | --- | --- | --- |
| O | 1 | 1.838 | 44.986 | 57.123 | 87.727 | 269 | 41.75 | 11.57 |
| O | 1 | 1.750 | 45.694 | 57.782 | 88.208 | 283 | 43.25 | 12.12 |
| O | 1 | 1.746 | 46.294 | 58.404 | 88.668 | 297 | 44.66 | 12.64 |
| O | 1 | 1.751 | 45.702 | 57.781 | 88.204 | 283 | 43.24 | 12.11 |
| Al | 1 | 1.750 | 35.175 | 50.396 | 83.782 | 274 | 16.06 | 4.30 |
| Al | 1 | 1.751 | 35.157 | 50.383 | 83.774 | 273 | 16.04 | 4.30 |
| Al | 1 | 1.755 | 35.129 | 50.410 | 83.785 | 274 | 16.08 | 4.31 |
| Al | 1 | 1.746 | 35.068 | 50.382 | 83.779 | 274 | 16.04 | 4.30 |
| Cr | 1 | 1.978 | 23.675 | 44.145 | 80.324 | 231 | 3.92 | 1.01 |
| Cr | 1 | 1.957 | 23.704 | 44.173 | 80.341 | 232 | 3.94 | 1.02 |
| Cr | 1 | 1.976 | 23.666 | 44.144 | 80.324 | 231 | 3.92 | 1.01 |
| Cr | 1 | 2.000 | 23.630 | 44.110 | 80.304 | 229 | 3.89 | 1.00 |
| Ga | 1 | 1.851 | 19.459 | 42.965 | 79.725 | 243 | 2.29 | 0.59 |
| Ga | 1 | 1.838 | 19.451 | 42.964 | 79.728 | 243 | 2.29 | 0.59 |
| Ga | 1 | 1.843 | 19.428 | 42.980 | 79.735 | 244 | 2.30 | 0.60 |
| Ga | 1 | 1.844 | 19.408 | 42.971 | 79.730 | 244 | 2.29 | 0.59 |
| Br | 1 | 2.421 | 11.391 | 40.192 | 78.271 | 91 | 0.68 | 0.17 |
| Br | 1 | 2.250 | 9.220 | 40.055 | 78.215 | 84 | 0.61 | 0.16 |
| Br | 1 | 2.252 | 9.205 | 40.047 | 78.211 | 84 | 0.61 | 0.16 |
| Br | 1 | 2.480 | 11.779 | 40.220 | 78.285 | 93 | 0.69 | 0.17 |
| Br | 1 | 2.288 | 10.131 | 40.119 | 78.243 | 88 | 0.64 | 0.16 |
| Br | 1 | 2.387 | 11.293 | 40.224 | 78.290 | 93 | 0.69 | 0.18 |
| Br | 1 | 2.488 | 11.756 | 40.211 | 78.280 | 92 | 0.69 | 0.17 |
| Br | 1 | 2.293 | 10.237 | 40.130 | 78.248 | 88 | 0.65 | 0.17 |
| Br | 1 | 2.311 | 10.506 | 40.140 | 78.248 | 88 | 0.65 | 0.17 |
| Br | 1 | 2.400 | 11.417 | 40.224 | 78.288 | 93 | 0.69 | 0.18 |
| Br | 1 | 2.453 | 10.925 | 40.064 | 78.206 | 83 | 0.61 | 0.16 |
| Br | 1 | 2.304 | 10.379 | 40.129 | 78.242 | 87 | 0.65 | 0.16 |
| Br | 1 | 2.293 | 9.991 | 40.082 | 78.220 | 85 | 0.62 | 0.16 |
| Br | 1 | 2.453 | 10.938 | 40.064 | 78.206 | 83 | 0.61 | 0.16 |
| Br | 1 | 2.404 | 11.338 | 40.201 | 78.276 | 92 | 0.68 | 0.17 |
| Br | 1 | 2.276 | 9.729 | 40.075 | 78.222 | 85 | 0.62 | 0.16 |
| Br | 1 | 2.386 | 11.344 | 40.242 | 78.299 | 95 | 0.70 | 0.18 |
| Br | 1 | 2.271 | 9.581 | 40.073 | 78.216 | 84 | 0.62 | 0.16 |
| Br | 1 | 2.251 | 9.239 | 40.053 | 78.214 | 84 | 0.61 | 0.16 |
| Br | 1 | 2.495 | 11.722 | 40.200 | 78.274 | 91 | 0.68 | 0.17 |
| Br | 1 | 2.287 | 10.133 | 40.122 | 78.244 | 88 | 0.64 | 0.16 |
| Br | 1 | 2.387 | 11.284 | 40.224 | 78.290 | 94 | 0.69 | 0.18 |
| Br | 1 | 2.484 | 11.757 | 40.214 | 78.282 | 92 | 0.69 | 0.17 |
| Br | 1 | 2.313 | 10.500 | 40.136 | 78.245 | 88 | 0.65 | 0.16 |
| Br | 1 | 2.312 | 10.496 | 40.137 | 78.246 | 88 | 0.65 | 0.16 |
| Br | 1 | 2.401 | 11.414 | 40.223 | 78.288 | 93 | 0.69 | 0.17 |
| Br | 1 | 2.449 | 10.948 | 40.065 | 78.207 | 83 | 0.62 | 0.16 |
| Br | 1 | 2.286 | 10.104 | 40.119 | 78.243 | 88 | 0.64 | 0.16 |
| Br | 1 | 2.293 | 9.998 | 40.088 | 78.222 | 85 | 0.63 | 0.16 |
| Br | 1 | 2.450 | 10.963 | 40.072 | 78.210 | 83 | 0.62 | 0.16 |
| Br | 1 | 2.369 | 11.309 | 40.263 | 78.311 | 96 | 0.71 | 0.18 |
| Br | 1 | 2.296 | 10.009 | 40.082 | 78.219 | 85 | 0.62 | 0.16 |
| Ag | 1 | 2.606 | 6.582 | 39.285 | 77.811 | 44 | 0.18 | 0.05 |
| Ag | 1 | 2.609 | 6.589 | 39.285 | 77.811 | 44 | 0.18 | 0.05 |
| Ag | 1 | 2.617 | 6.594 | 39.283 | 77.810 | 44 | 0.18 | 0.05 |
| Ag | 1 | 2.608 | 6.582 | 39.287 | 77.812 | 44 | 0.18 | 0.05 |

### Limits

As a test, six supercells were drawn from the harmonic phonons' own distribution of displacements, with zero-point motion. This is the rms force that the harmonic constants miss in them, as a share of the whole, at the first of 100, 300 and 600 K where it passes 40%. The test's supercell is smaller than the phonons', and has harmonic constants of its own. A large share need not shift an element's mean frequency much.

| T (K) | All atoms of ordering F2-15 | O | Al | Cr | Ga | Br | Ag |
| --- | --- | --- | --- | --- | --- | --- | --- |
| 300 | 29% | 26% | 27% | 24% | 28% | 32% | 55% |

| T (K) | All atoms of ordering F2-3 | O | Al | Cr | Ga | Br | Ag |
| --- | --- | --- | --- | --- | --- | --- | --- |
| 300 | 29% | 24% | 28% | 24% | 27% | 33% | 54% |
| 600 | 42% | 31% | 34% | 34% | 37% | 46% | 71% |

| T (K) | All atoms of ordering F2-20 | O | Al | Cr | Ga | Br | Ag |
| --- | --- | --- | --- | --- | --- | --- | --- |
| 300 | 30% | 23% | 27% | 24% | 28% | 33% | 59% |
| 600 | 41% | 29% | 35% | 30% | 36% | 47% | 70% |

The motion is harmonic, so the peaks are symmetric. These values have no error bar of their own. The potential has no spins, so magnetic order, its heat capacity and its coupling to the lattice are left out. With the force constants interpolated between the supercell's own wave vectors, ordering F2-3 has imaginary modes down to 0.13i THz, which are left out of any sum that meets them. At q = (1/8, 1/8, 0) in the conventional cell's reciprocal axes, interpolation gives 0.13i THz, and a supercell that holds that wave vector gives 0.13 THz. So that mode is an artefact of the interpolation. With the force constants interpolated between the supercell's own wave vectors, ordering F2-20 has imaginary modes down to 0.13i THz, which are left out of any sum that meets them. At q = (1/8, 1/8, 0) in the conventional cell's reciprocal axes, interpolation gives 0.13i THz, and a supercell that holds that wave vector gives 0.13 THz. So that mode is an artefact of the interpolation. For Ag in ordering F2-15 55% of the rms force isn't harmonic at 300 K, so that element's motion is rough from there. In ordering F2-3 42% of the rms force at 600 K isn't harmonic, so its values at that temperature and above are rough. For Ag in ordering F2-3 54% of the rms force isn't harmonic at 300 K, so that element's motion is rough from there. In ordering F2-20 41% of the rms force at 600 K isn't harmonic, so its values at that temperature and above are rough. For Ag in ordering F2-20 59% of the rms force isn't harmonic at 300 K, so that element's motion is rough from there. No separate long-range electric term is added to the phonons, so the splitting of longitudinal from transverse optical modes is missing at Γ and rough near it.

## Optical properties of AlCrGaAgBr8O in polymorph F2

Values are weighted means over 3 orderings of this polymorph, ordering F2-15 (P1) (48%), ordering F2-3 (P1) (35%) and ordering F2-20 (P1) (14%), which together stand for 97% of its weight at 300 K. Each one's share includes the orderings that it stands for, which have no DFT of their own.

### Ordering F2-15 (P1)

#### Set-up

The cell has 52 atoms, and these vectors in Å, which fix the axes x, y and z and all fractional coordinates: a₁ = (8.9984, -0.0234, 0.0305); a₂ = (-1.5306, 13.3832, -0.0028); a₃ = (-1.6326, -5.5437, 12.4024). The ground state is that of r²SCAN+rVV10 in VASP, at 600 eV on a 2×2×2 mesh, with 444 valence electrons. A Hubbard U − J of 2.3 eV on the d shell of Cr is added, as calculated in VASP for this composition, chosen within the range tried to match HSE06's moment, and the structure is kept as it was relaxed, without a U and with the relaxation's own spins. The spins are parallel, as in the relaxation, which need not be the lowest order.

```
       N       E                     dE             d eps       ncg     rms          rms(c)
DAV:   1     0.641236359743E+04    0.64124E+04   -0.20729E+05 10185   0.168E+03
DAV:   2     0.469099994140E+03   -0.59433E+04   -0.56282E+04 13425   0.706E+02
DAV:   3    -0.685356149098E+03   -0.11545E+04   -0.10991E+04 17505   0.369E+02
DAV:   4    -0.838379256816E+03   -0.15302E+03   -0.14717E+03 18105   0.156E+02
DAV:   5    -0.855097009143E+03   -0.16718E+02   -0.16037E+02 18240   0.594E+01
DAV:   6    -0.857953591357E+03   -0.28566E+01   -0.27564E+01 18195   0.194E+01    0.505E+01
DAV:   7    -0.704432491407E+03    0.15352E+03   -0.14581E+02 16050   0.777E+01    0.230E+01
DAV:   8    -0.706794727126E+03   -0.23622E+01   -0.27266E+01 17640   0.245E+01    0.181E+01
DAV:   9    -0.707483647355E+03   -0.68892E+00   -0.60202E+00 17880   0.135E+01    0.116E+01
DAV:  10    -0.707750785199E+03   -0.26714E+00   -0.31506E+00 17475   0.102E+01    0.517E+00
DAV:  11    -0.708028824445E+03   -0.27804E+00   -0.11999E+00 17445   0.512E+00    0.231E+00
DAV:  12    -0.708043604603E+03   -0.14780E-01   -0.18484E-01 17295   0.229E+00    0.230E+00
DAV:  13    -0.708043919650E+03   -0.31505E-03   -0.26805E-02 18240   0.843E-01    0.292E+00
DAV:  14    -0.708040672690E+03    0.32470E-02   -0.90990E-02 16815   0.276E+00    0.136E+00
DAV:  15    -0.708046077674E+03   -0.54050E-02   -0.59687E-02 18045   0.808E-01    0.137E+00
DAV:  16    -0.708045652047E+03    0.42563E-03   -0.73899E-03 18045   0.349E-01    0.168E+00
DAV:  17    -0.708045468167E+03    0.18388E-03   -0.23978E-03 17220   0.169E-01    0.182E+00
DAV:  18    -0.708045578271E+03   -0.11010E-03   -0.10074E-03 16785   0.111E-01    0.200E+00
DAV:  19    -0.708043806421E+03    0.17719E-02   -0.62415E-03 15855   0.832E-01    0.154E+00
DAV:  20    -0.708044398747E+03   -0.59233E-03   -0.82765E-03 17580   0.340E-01    0.127E+00
DAV:  21    -0.708043611673E+03    0.78707E-03   -0.11904E-03 17400   0.249E-01    0.113E+00
DAV:  22    -0.708043260670E+03    0.35100E-03   -0.11276E-03 17280   0.139E-01    0.973E-01
DAV:  23    -0.708042977450E+03    0.28322E-03   -0.24993E-04 11160   0.746E-02    0.781E-01
DAV:  24    -0.708042678949E+03    0.29850E-03   -0.19890E-04 11595   0.644E-02    0.534E-01
DAV:  25    -0.708042459586E+03    0.21936E-03   -0.18402E-04 13110   0.484E-02    0.400E-01
DAV:  26    -0.708042162139E+03    0.29745E-03   -0.92002E-05 10800   0.568E-02    0.212E-01
DAV:  27    -0.708042036060E+03    0.12608E-03   -0.68061E-05 10185   0.380E-02    0.139E-01
DAV:  28    -0.708041908927E+03    0.12713E-03   -0.48358E-05  9720   0.445E-02    0.556E-02
DAV:  29    -0.708041826906E+03    0.82021E-04   -0.97363E-05 11670   0.425E-02    0.331E-02
DAV:  30    -0.708041760258E+03    0.66648E-04   -0.27762E-05  8505   0.343E-02    0.745E-02
DAV:  31    -0.708041755686E+03    0.45715E-05   -0.10055E-05  7800   0.294E-02
   1 F= -.70804176E+03 E0= -.70804176E+03  d E =-.181664E-33  mag=    12.0001
```

Its density was then held while many empty bands were found on other meshes. ε₂ is the sum of the squared dipoles of all the vertical transitions at each energy, broadened by Gaussians of 0.1 eV, since tetrahedra need too much memory in so large a cell. This treats electrons and holes as independent, so it has no excitons, no local fields and no transitions that need a phonon. These are the optical run's main settings.

```
ENCUT = 600
NBANDS = 636
ISMEAR = 0
SIGMA = 0.1
ISPIN = 2
LDAU = True
LDAUL = -1 -1 2 -1 -1 -1
LDAUU = 0.0 0.0 2.3 0.0 0.0 0.0
METAGGA = R2SCAN
LUSE_VDW = True
BPARAM = 11.95
CPARAM = 0.0093
ICHARG = 11
LOPTICS = True
OMEGAMAX = 120
NEDOS = 12001
CSHIFT = 1e-06
```

#### Convergence

On the 1×1×1 mesh VASP's real part begins with the static tensor:

```
  frequency dependent      REAL DIELECTRIC FUNCTION (independent particle, no local field effects) density-density
     E(ev)        X           Y           Z
    0.000000    3.970711    3.807954    3.737695
```

On the 2×2×2 mesh VASP's real part begins with the static tensor:

```
  frequency dependent      REAL DIELECTRIC FUNCTION (independent particle, no local field effects) density-density
     E(ev)        X           Y           Z
    0.000000    3.869214    3.758117    3.697886
```

| Mesh | Distinct points | Bands | Complete to (eV) | Least direct gap (eV) | ε₁(0) along x | Along y | Along z | Mean |
| --- | --- | --- | --- | --- | --- | --- | --- | --- |
| 1×1×1 | 1 | 660 | 24.94 | 1.863 | 3.970 | 3.808 | 3.737 | 3.838 |
| 2×2×2 | 8 | 660 | 24.71 | 1.851 | 3.869 | 3.758 | 3.698 | 3.775 |

A run is complete up to its top band's lowest level, measured from the valence top. VASP rounds the number of bands up to suit its processors, so two meshes can have unlike numbers. The finer mesh is the one used from here on. As a check, the static limit was also summed directly from the dipoles at the mesh's points, as ε = 1 + (8π e²/V) Σ w r²/ΔE, where r² is the squared dipole as a mean over x, y and z, with e² = 14.400 eV Å, V = 1493.93 Å³ and w each point's weight with its spins. That gives 3.775, against 3.775 from VASP. Up to 22 eV, where both runs are complete, this sum is 3.797 on the coarser mesh and 3.732 on the finer. The table shows how this sum and the oscillator strengths build up with the transitions' energy.

| Up to (eV) | ε₁(0) so far | Electrons' worth of strength |
| --- | --- | --- |
| 2 | 1.001 | 0.00 |
| 3 | 1.078 | 0.58 |
| 4 | 1.215 | 2.45 |
| 5 | 1.484 | 8.41 |
| 6 | 1.731 | 16.58 |
| 7 | 1.993 | 28.63 |
| 8 | 2.305 | 47.77 |
| 9 | 2.595 | 70.39 |
| 10 | 2.862 | 96.48 |
| 12 | 3.262 | 148.26 |
| 14 | 3.493 | 189.96 |
| 16 | 3.603 | 216.37 |
| 18 | 3.667 | 236.07 |
| 20 | 3.706 | 251.32 |
| 22 | 3.732 | 263.89 |
| 24 | 3.750 | 274.16 |
| 26 | 3.762 | 281.78 |
| 28 | 3.767 | 285.60 |
| 30 | 3.768 | 286.82 |
| all | 3.775 | 302.78 |

A complete set of bands would give about the cell's 444 electrons, so 141 are missing, all in transitions above 24.71 eV. One electron's strength at the energy ΔE adds (4π e² ħ²/mV)/ΔE² = 0.92 eV²/ΔE² to the static permittivity. So the permittivity here is too low, by at most 141 × 0.92/24.71² = 0.21, and by less as far as those transitions lie higher.

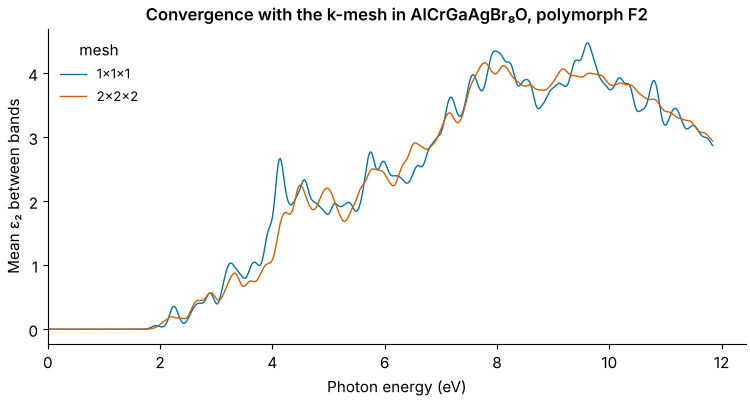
Ordering F2-15 (P1). The mean ε₂ of transitions between bands on each k-mesh, as calculated, with no shift and no further smoothing.

#### The gap

The band edges were sought on the finer mesh and in a further run at the held density, at Γ and at the points where the band edges lay without a U. These are VASP's levels in eV round the gap, where the edges and the least direct gap lie.

```
 spin component 1
 k-point     1 :       0.5000    0.5000    0.0000
  band No.  band energies     occupation
    227       0.2584      1.00000
    228       0.3050      1.00000
    229       2.1560      0.00000
    230       2.2246      0.00000
 spin component 1
 k-point     3 :       0.0000    0.0000    0.0000
  band No.  band energies     occupation
    227       0.2276      1.00000
    228       0.2893      1.00000
    229       2.1523      0.00000
    230       2.2306      0.00000
```

So r²SCAN+rVV10+U has the valence top at (0.5, 0.5, 0), spin 1 and the conduction bottom at Γ, spin 1, and its gap is 2.1523 − 0.3050 = 1.847 eV. The least direct gap is 1.851 eV, at (0.5, 0.5, 0), spin 1.

A semilocal functional tends to make gaps too narrow, so the levels were calculated again in the hybrid HSE06, with no U. A gap needs fewer k-points than a spectrum does. It was run at 500 eV on a 2×1×1 mesh, with the points where the band edges lay without a U added at no weight where the mesh lacks them. r²SCAN+U was run first with the same settings and no rVV10, to give the starting orbitals and a gap to compare with.

```
 spin component 1
 k-point     1 :       0.0000    0.0000    0.0000
  band No.  band energies     occupation
    227       0.2361      1.00000
    228       0.2977      1.00000
    229       2.1608      0.00000
    230       2.2392      0.00000
 k-point     2 :       0.5000    0.0000    0.0000
  band No.  band energies     occupation
    227       0.2515      1.00000
    228       0.2528      1.00000
    229       2.2649      0.00000
    230       2.2660      0.00000
 k-point     3 :       0.3333    0.5000    0.5000
  band No.  band energies     occupation
    227       0.2596      1.00000
    228       0.3041      1.00000
    229       2.1740      0.00000
    230       2.2574      0.00000
 spin component 2
 k-point     1 :       0.0000    0.0000    0.0000
  band No.  band energies     occupation
    215       0.1737      1.00000
    216       0.2525      1.00000
    217       3.5255      0.00000
    218       3.7046      0.00000
 k-point     2 :       0.5000    0.0000    0.0000
  band No.  band energies     occupation
    215       0.2066      1.00000
    216       0.2077      1.00000
    217       3.6821      0.00000
    218       3.6827      0.00000
 k-point     3 :       0.3333    0.5000    0.5000
  band No.  band energies     occupation
    215       0.2104      1.00000
    216       0.2466      1.00000
    217       3.6566      0.00000
    218       3.7002      0.00000
```

Its gap is 2.1608 − 0.3041 = 1.857 eV, and its least direct gap among these few points 1.863 eV. The hybrid then took these settings and cycles.

```
ENCUT = 500
NBANDS = 250
ISPIN = 2
GGA = PE
LHFCALC = True
HFSCREEN = 0.20787
PRECFOCK = Fast
```

```
       N       E                     dE             d eps       ncg     rms          rms(c)
DAV:   1    -0.243575585029E+03   -0.24358E+03   -0.50706E+00  5420   0.261E+01    0.900E+00
DAV:   2    -0.243808539378E+03   -0.23295E+00   -0.21518E+00  5560   0.604E+00    0.966E+00
DAV:   3    -0.243814129161E+03   -0.55898E-02   -0.15917E-01  5760   0.250E+00    0.910E+00
DAV:   4    -0.243806033751E+03    0.80954E-02   -0.35510E-02  5540   0.138E+00    0.732E+00
DAV:   5    -0.243804804773E+03    0.12290E-02   -0.18766E-02  4350   0.766E-01    0.568E+00
DAV:   6    -0.243805294306E+03   -0.48953E-03   -0.72024E-03  3220   0.502E-01    0.428E+00
DAV:   7    -0.243805714160E+03   -0.41985E-03   -0.26623E-03  2380   0.364E-01
   1 F= -.24380571E+03 E0= -.24380571E+03  d E =-.453335E-18  mag=    12.0000
```

These are its levels at every point that was run.

```
 spin component 1
 k-point     1 :       0.0000    0.0000    0.0000
  band No.  band energies     occupation
    227      -0.3646      1.00000
    228      -0.2929      1.00000
    229       2.3952      0.00000
    230       2.4846      0.00000
 k-point     2 :       0.5000    0.0000    0.0000
  band No.  band energies     occupation
    227      -0.3340      1.00000
    228      -0.3327      1.00000
    229       2.5087      0.00000
    230       2.5098      0.00000
 k-point     3 :       0.3333    0.5000    0.5000
  band No.  band energies     occupation
    227      -0.3304      1.00000
    228      -0.2857      1.00000
    229       2.4050      0.00000
    230       2.5046      0.00000
 spin component 2
 k-point     1 :       0.0000    0.0000    0.0000
  band No.  band energies     occupation
    215      -0.4420      1.00000
    216      -0.3456      1.00000
    217       3.7782      0.00000
    218       3.9345      0.00000
 k-point     2 :       0.5000    0.0000    0.0000
  band No.  band energies     occupation
    215      -0.3895      1.00000
    216      -0.3884      1.00000
    217       3.9053      0.00000
    218       3.9058      0.00000
 k-point     3 :       0.3333    0.5000    0.5000
  band No.  band energies     occupation
    215      -0.3882      1.00000
    216      -0.3568      1.00000
    217       3.8988      0.00000
    218       3.9256      0.00000
```

The valence top lies at (0.333, 0.5, 0.5) in spin 1 and the conduction bottom at Γ in spin 1, so the gap is 2.3952 − (-0.2857) = 2.681 eV. Among these points the least direct gap is 2.688 eV, at Γ. At the same settings the hybrid thus changes the gap by +0.824 eV. Those settings, with no rVV10, a lower cutoff and fewer points, take the gap from r²SCAN+rVV10+U's 1.847 to 1.857 eV, which no error bar here covers. Against the gap of the spectrum's own bands, HSE06's lies 2.6809 − 1.8473 = 0.8336 eV higher. Moving all their empty levels up by that puts their least direct gap at 1.851 + 0.834 = 2.68 eV.

These are the gaps within each spin, from the levels of those two runs.

| Spin | r²SCAN+U (eV) | HSE06 (eV) | Change |
| --- | --- | --- | --- |
| 1 | 1.857 | 2.681 | +0.824 |
| 2 | 3.273 | 4.124 | +0.851 |

For an error bar both were run again on a 1×1×1 mesh. First r²SCAN+U, then HSE06:

```
 spin component 1
 k-point     2 :       0.3333    0.5000    0.5000
  band No.  band energies     occupation
    227       0.2608      1.00000
    228       0.3047      1.00000
    229       2.1821      0.00000
    230       2.2653      0.00000
 spin component 1
 k-point     1 :       0.0000    0.0000    0.0000
  band No.  band energies     occupation
    227       0.2372      1.00000
    228       0.2984      1.00000
    229       2.1694      0.00000
    230       2.2466      0.00000
```

```
 spin component 1
 k-point     2 :       0.3333    0.5000    0.5000
  band No.  band energies     occupation
    227      -0.3265      1.00000
    228      -0.2817      1.00000
    229       2.4108      0.00000
    230       2.5118      0.00000
 spin component 1
 k-point     1 :       0.0000    0.0000    0.0000
  band No.  band energies     occupation
    227      -0.3691      1.00000
    228      -0.2976      1.00000
    229       2.4092      0.00000
    230       2.4946      0.00000
```

Here the gaps are 2.1694 − 0.3047 = 1.865 eV and 2.4092 − (-0.2817) = 2.691 eV, so the hybrid's change is +0.826 eV. HSE06's gaps on the two meshes differ by |2.6809 − 2.6909| = 0.0100 eV.

Heavy atoms' orbitals make up part of the band edges, so r²SCAN+U was also run with spinors and spin–orbit coupling, self-consistently on a 2×1×1 mesh with the points where the band edges lay without a U added, and with the spins along z. Without the coupling it gave edges that are already printed above. These are the edges with it, where each level holds one electron.

```
 k-point     3 :       0.3333    0.5000    0.5000
  band No.  band energies     occupation
    441       0.2369      1.00000
    442       0.2590      1.00000
    443       0.2753      1.00000
    444       0.3280      1.00000
    445       2.1799      0.00000
    446       2.2632      0.00000
    447       2.3388      0.00000
    448       2.4375      0.00000
 k-point     1 :       0.0000    0.0000    0.0000
  band No.  band energies     occupation
    441       0.2048      1.00000
    442       0.2555      1.00000
    443       0.2770      1.00000
    444       0.3194      1.00000
    445       2.1670      0.00000
    446       2.2449      0.00000
    447       2.3177      0.00000
    448       2.5032      0.00000
```

The gap goes from 2.1608 − 0.3041 = 1.857 eV to 2.1670 − 0.3280 = 1.839 eV, a change of -0.018 eV. Added to HSE06's gap, that gives 2.66 eV. The spectrum below leaves the coupling out.

#### Which transitions are allowed

A transition's oscillator strength along an axis is f = ΔE |r|² / (ħ²/2m), with r the dipole between its two states, read from VASP's file WAVEDER. It is added up over degenerate levels, for one spin. ħ²/2m is 3.810 eV Å². Here and below, physical constants are CODATA's. V1 is the highest filled band and C1 the lowest empty one. Here a transition counts as allowed if f reaches 0.05 along some axis, as forbidden if it stays under 0.001, and as weak in between. These are the lowest at the points of the further run, among those from at most the 11 highest filled bands to at most the 7 lowest empty ones, with r²SCAN+rVV10+U's own energies.

At (0.5, 0.5, 0):

| ΔE (eV) | Spin | From | To | r² along x, y, z (Å²) | f along x | f along y | f along z | Kind |
| --- | --- | --- | --- | --- | --- | --- | --- | --- |
| 1.851 | 1 | V1 (Br p 51% and Ag d 44%) | C1 (Cr d 75% and Br p 20%) | 0.0000, 0.0000, 0.0000 | 0.0000 | 0.0000 | 0.0000 | forbidden |
| 1.898 | 1 | V2 (Br p 51% and Ag d 44%) | C1 (Cr d 75% and Br p 20%) | 0.0000, 0.0000, 0.0000 | 0.0000 | 0.0000 | 0.0000 | forbidden |
| 1.920 | 1 | V1 (Br p 51% and Ag d 44%) | C2 (Cr d 74% and Br p 22%) | 0.0000, 0.0000, 0.0000 | 0.0000 | 0.0000 | 0.0000 | forbidden |
| 1.966 | 1 | V2 (Br p 51% and Ag d 44%) | C2 (Cr d 74% and Br p 22%) | 0.0000, 0.0000, 0.0000 | 0.0000 | 0.0000 | 0.0000 | forbidden |
| 1.990 | 1 | V3 (Br p 54% and Ag d 42%) | C1 (Cr d 75% and Br p 20%) | 0.0006, 0.0018, 0.0010 | 0.0003 | 0.0009 | 0.0005 | forbidden |
| 2.021 | 1 | V4 (Br p 58% and Ag d 36%) | C1 (Cr d 75% and Br p 20%) | 0.0059, 0.0605, 0.0406 | 0.0032 | 0.0321 | 0.0215 | weak |
| 2.034 | 1 | V1 (Br p 51% and Ag d 44%) | C3 (Cr d 71% and Br p 25%) | 0.0134, 0.0059, 0.0392 | 0.0072 | 0.0031 | 0.0209 | weak |
| 2.058 | 1 | V3 (Br p 54% and Ag d 42%) | C2 (Cr d 74% and Br p 22%) | 0.0058, 0.0157, 0.0233 | 0.0031 | 0.0085 | 0.0126 | weak |
| 2.081 | 1 | V2 (Br p 51% and Ag d 44%) | C3 (Cr d 71% and Br p 25%) | 0.0024, 0.0002, 0.0055 | 0.0013 | 0.0001 | 0.0030 | weak |
| 2.090 | 1 | V4 (Br p 58% and Ag d 36%) | C2 (Cr d 74% and Br p 22%) | 0.0003, 0.0018, 0.0019 | 0.0002 | 0.0010 | 0.0011 | weak |
| 2.108 | 1 | V5 (Br p 75% and Ag d 15%) | C1 (Cr d 75% and Br p 20%) | 0.0081, 0.0030, 0.0003 | 0.0045 | 0.0017 | 0.0001 | weak |
| 2.125 | 1 | V1 (Br p 51% and Ag d 44%) | C4 (Cr d 70% and Br p 27%) | 0.0000, 0.0085, 0.0014 | 0.0000 | 0.0047 | 0.0008 | weak |

At (0.333, 0.5, 0.5):

| ΔE (eV) | Spin | From | To | r² along x, y, z (Å²) | f along x | f along y | f along z | Kind |
| --- | --- | --- | --- | --- | --- | --- | --- | --- |
| 1.868 | 1 | V1 (Br p 51% and Ag d 44%) | C1 (Cr d 75% and Br p 21%) | 0.0000, 0.0000, 0.0000 | 0.0000 | 0.0000 | 0.0000 | forbidden |
| 1.913 | 1 | V2 (Br p 51% and Ag d 44%) | C1 (Cr d 75% and Br p 21%) | 0.0000, 0.0000, 0.0000 | 0.0000 | 0.0000 | 0.0000 | forbidden |
| 1.953 | 1 | V1 (Br p 51% and Ag d 44%) | C2 (Cr d 73% and Br p 22%) | 0.0000, 0.0000, 0.0000 | 0.0000 | 0.0000 | 0.0000 | forbidden |
| 1.993 | 1 | V3 (Br p 53% and Ag d 41%) | C1 (Cr d 75% and Br p 21%) | 0.0430, 0.0009, 0.0008 | 0.0225 | 0.0005 | 0.0004 | weak |
| 1.997 | 1 | V2 (Br p 51% and Ag d 44%) | C2 (Cr d 73% and Br p 22%) | 0.0000, 0.0000, 0.0000 | 0.0000 | 0.0000 | 0.0000 | forbidden |
| 2.030 | 1 | V1 (Br p 51% and Ag d 44%) | C3 (Cr d 71% and Br p 25%) | 0.0234, 0.0102, 0.0033 | 0.0125 | 0.0055 | 0.0018 | weak |
| 2.048 | 1 | V4 (Br p 54% and Ag d 40%) | C1 (Cr d 75% and Br p 21%) | 0.0052, 0.0253, 0.0044 | 0.0028 | 0.0136 | 0.0023 | weak |
| 2.075 | 1 | V2 (Br p 51% and Ag d 44%) | C3 (Cr d 71% and Br p 25%) | 0.0213, 0.0027, 0.0081 | 0.0116 | 0.0015 | 0.0044 | weak |
| 2.078 | 1 | V3 (Br p 53% and Ag d 41%) | C2 (Cr d 73% and Br p 22%) | 0.0026, 0.0000, 0.0003 | 0.0014 | 0.0000 | 0.0002 | weak |
| 2.120 | 1 | V5 (Br p 77% and Ag d 15%) | C1 (Cr d 75% and Br p 21%) | 0.0146, 0.0174, 0.0005 | 0.0081 | 0.0097 | 0.0003 | weak |
| 2.129 | 1 | V1 (Br p 51% and Ag d 44%) | C4 (Cr d 70% and Br p 26%) | 0.0071, 0.0111, 0.0040 | 0.0040 | 0.0062 | 0.0022 | weak |
| 2.132 | 1 | V4 (Br p 54% and Ag d 40%) | C2 (Cr d 73% and Br p 22%) | 0.0164, 0.0072, 0.0008 | 0.0092 | 0.0040 | 0.0005 | weak |

At Γ:

| ΔE (eV) | Spin | From | To | r² along x, y, z (Å²) | f along x | f along y | f along z | Kind |
| --- | --- | --- | --- | --- | --- | --- | --- | --- |
| 1.863 | 1 | V1 (Br p 52% and Ag d 43%) | C1 (Cr d 76% and Br p 21%) | 0.0088, 0.0001, 0.0000 | 0.0043 | 0.0000 | 0.0000 | weak |
| 1.925 | 1 | V2 (Br p 49% and Ag d 45%) | C1 (Cr d 76% and Br p 21%) | 0.0423, 0.0000, 0.0011 | 0.0214 | 0.0000 | 0.0005 | weak |
| 1.941 | 1 | V1 (Br p 52% and Ag d 43%) | C2 (Cr d 74% and Br p 21%) | 0.0230, 0.0009, 0.0024 | 0.0117 | 0.0005 | 0.0012 | weak |
| 1.985 | 1 | V3 (Br p 54% and Ag d 41%) | C1 (Cr d 76% and Br p 21%) | 0.0000, 0.0000, 0.0000 | 0.0000 | 0.0000 | 0.0000 | forbidden |
| 2.003 | 1 | V2 (Br p 49% and Ag d 45%) | C2 (Cr d 74% and Br p 21%) | 0.0083, 0.0001, 0.0000 | 0.0044 | 0.0001 | 0.0000 | weak |
| 2.004 | 1 | V4 (Br p 50% and Ag d 43%) | C1 (Cr d 76% and Br p 21%) | 0.0000, 0.0000, 0.0000 | 0.0000 | 0.0000 | 0.0000 | forbidden |
| 2.015 | 1 | V1 (Br p 52% and Ag d 43%) | C3 (Cr d 72% and Br p 25%) | 0.0000, 0.0000, 0.0000 | 0.0000 | 0.0000 | 0.0000 | forbidden |
| 2.064 | 1 | V3 (Br p 54% and Ag d 41%) | C2 (Cr d 74% and Br p 21%) | 0.0000, 0.0000, 0.0000 | 0.0000 | 0.0000 | 0.0000 | forbidden |
| 2.076 | 1 | V2 (Br p 49% and Ag d 45%) | C3 (Cr d 72% and Br p 25%) | 0.0000, 0.0000, 0.0000 | 0.0000 | 0.0000 | 0.0000 | forbidden |
| 2.082 | 1 | V4 (Br p 50% and Ag d 43%) | C2 (Cr d 74% and Br p 21%) | 0.0000, 0.0000, 0.0000 | 0.0000 | 0.0000 | 0.0000 | forbidden |
| 2.117 | 1 | V5 (Br p 81% and Ag d 13%) | C1 (Cr d 76% and Br p 21%) | 0.0000, 0.0000, 0.0000 | 0.0000 | 0.0000 | 0.0000 | forbidden |
| 2.137 | 1 | V3 (Br p 54% and Ag d 41%) | C3 (Cr d 72% and Br p 25%) | 0.0313, 0.0023, 0.0011 | 0.0175 | 0.0013 | 0.0006 | weak |

The lowest transition, at (0.5, 0.5, 0), goes from Br p 51% and Ag d 44% to Cr d 75% and Br p 20%. It is forbidden. The lowest allowed one at the points listed lies 0.325 eV higher, at (0.5, 0.5, 0).

#### The spectrum

These are rows of VASP's imaginary part, every 0.1 eV and then every 0.5, on the 2×2×2 mesh, from just under the gap, before any shift.

```
  frequency dependent IMAGINARY DIELECTRIC FUNCTION (independent particle, no local field effects) density-density
     E(ev)      X         Y         Z
    1.600000    0.000006    0.000000    0.000004
    1.700000    0.000523    0.000015    0.000272
    1.800000    0.007923    0.000654    0.003242
    1.900000    0.034841    0.013810    0.017093
    2.000000    0.089829    0.075441    0.067817
    2.100000    0.178050    0.164808    0.085306
    2.200000    0.292525    0.224915    0.051950
    2.300000    0.330354    0.178260    0.029635
    2.400000    0.308614    0.177959    0.030226
    2.500000    0.343684    0.190274    0.087581
    2.600000    0.687007    0.281398    0.203052
    2.700000    0.775339    0.401429    0.192136
    2.800000    0.538549    0.792884    0.126859
    2.900000    0.473937    1.089772    0.131802
    3.000000    0.492947    0.819638    0.118467
    3.100000    0.665046    0.721976    0.123070
    3.200000    1.019014    0.882158    0.210823
    3.300000    1.317813    0.938956    0.311737
    3.400000    1.267909    0.776167    0.328998
    3.500000    1.009774    0.575208    0.412830
    3.600000    1.056130    0.684220    0.520181
    3.700000    1.024114    0.769247    0.464735
    3.800000    1.278307    0.858208    0.506842
    3.900000    1.494446    0.988018    0.579289
    4.000000    1.388266    1.137525    0.731290
    4.100000    1.769769    1.607531    1.069620
    4.200000    2.080531    2.052845    1.327068
    4.300000    2.003652    1.884719    1.501737
    4.400000    2.032760    2.147690    1.821315
    4.500000    2.161782    2.303203    2.262739
    4.600000    2.197677    2.000145    2.021912
    4.700000    2.126128    1.821653    1.705016
    4.800000    2.151755    1.892938    1.758865
    4.900000    2.350799    2.207978    1.859983
    5.000000    2.304849    2.140347    2.173110
    5.100000    1.973308    1.829920    2.253996
    5.200000    1.835253    1.561967    1.961752
    5.300000    1.806960    1.577851    1.677059
    5.400000    1.998685    1.831057    1.729518
    5.500000    2.168769    1.957144    1.988362
    5.600000    2.285709    2.002713    2.441290
    5.700000    2.442214    2.058486    2.707520
    5.800000    2.541528    2.199191    2.776904
    5.900000    2.414355    2.300134    2.742620
    6.000000    2.466030    2.252858    2.573186
    6.100000    2.406972    2.167248    2.261757
    6.200000    2.340749    2.370970    2.127285
    6.300000    2.471823    2.803583    2.313614
    6.400000    2.484158    2.948533    2.579807
    6.500000    2.513567    3.018450    3.093132
    6.600000    2.628019    2.868742    3.173788
    6.700000    2.877255    2.804427    2.810310
    6.800000    3.094049    2.899072    2.570010
    6.900000    3.105543    2.825279    2.900102
    7.000000    3.199554    2.895808    3.265971
    7.100000    3.271962    3.001756    3.710502
    7.200000    3.193248    3.048204    3.754662
    7.300000    3.154450    3.050731    3.498993
    7.400000    3.385256    3.196881    3.602603
    7.500000    3.844151    3.530629    3.800024
    7.600000    4.192982    3.806904    3.790086
    7.700000    4.299354    3.881468    4.124404
    7.800000    4.136210    3.725647    4.598821
    7.900000    3.898318    3.516261    4.708733
    8.000000    3.882245    3.441775    4.716468
    8.100000    4.068817    3.604224    4.671801
    8.200000    4.026253    3.650588    4.464424
    8.300000    3.803023    3.539885    4.413118
    8.400000    3.736569    3.524270    4.283537
    8.500000    3.681923    3.448254    4.285019
    8.600000    3.641231    3.320402    4.464093
    8.700000    3.477367    3.297008    4.486667
    8.800000    3.357760    3.340521    4.524827
    8.900000    3.286871    3.426069    4.538732
    9.000000    3.468603    3.763706    4.366976
    9.100000    3.726053    4.123171    4.195352
    9.200000    3.894924    4.165933    4.150281
    9.300000    3.787668    3.935759    4.211913
    9.400000    3.767753    3.696789    4.388236
    9.500000    3.627337    3.599933    4.602862
    9.600000    3.521972    3.814601    4.630455
    9.700000    3.552766    3.873143    4.561625
    9.800000    3.559485    3.957135    4.453043
    9.900000    3.597671    3.991323    4.204647
   10.000000    3.597859    3.904952    3.973767
   10.100000    3.700795    3.839565    3.908857
   10.200000    3.822678    3.816705    3.908503
   10.300000    3.812263    3.842609    3.818605
   10.400000    3.826663    3.790869    3.806678
   10.500000    3.756434    3.591202    3.800287
   10.600000    3.563278    3.538168    3.817851
   10.700000    3.421321    3.681240    3.671519
   10.800000    3.528451    3.642735    3.645317
   10.900000    3.582961    3.475976    3.445427
   11.000000    3.451953    3.470933    3.308647
   11.100000    3.483722    3.391012    3.260419
   11.200000    3.426804    3.396060    3.114530
   11.300000    3.368779    3.457908    3.018567
   11.400000    3.347926    3.482435    2.966016
   11.500000    3.251379    3.453937    2.921100
   11.600000    3.203547    3.248041    2.810918
   11.700000    3.182652    3.195170    2.797517
   11.800000    3.028919    3.247202    2.682423
   12.000000    2.908063    3.105972    2.488628
   12.500000    2.765357    2.715484    2.353496
   13.000000    2.495950    2.520331    2.305802
   13.500000    2.146741    2.076376    1.947135
   14.000000    1.826135    1.803475    1.671236
   14.500000    1.373990    1.576171    1.344488
   15.000000    1.282504    1.244589    1.232067
   15.500000    1.109865    1.178481    1.060156
   16.000000    0.961453    0.937934    0.991627
   16.500000    0.938003    0.884519    0.957362
   17.000000    0.877162    0.878659    0.851204
   17.500000    0.749921    0.749638    0.777389
   18.000000    0.683906    0.702565    0.727042
   18.500000    0.590116    0.631090    0.658754
   19.000000    0.542320    0.623025    0.593420
   19.500000    0.490483    0.512835    0.542037
   20.000000    0.503399    0.485037    0.510265
   20.500000    0.484005    0.490649    0.470446
   21.000000    0.407331    0.459689    0.416171
   21.500000    0.407885    0.385498    0.398510
   22.000000    0.373128    0.371268    0.360702
   22.500000    0.347508    0.358562    0.337817
   23.000000    0.343524    0.318693    0.321986
   23.500000    0.305213    0.290698    0.290435
   24.000000    0.274311    0.282097    0.259191
```

Every transition under 30 eV was moved up by the 0.834 eV that brings the gap to HSE06's, with its dipole kept, and ε₁ was found again. That takes the mean static permittivity from 3.77 to 3.49, with principal values from 3.29 to 3.76.

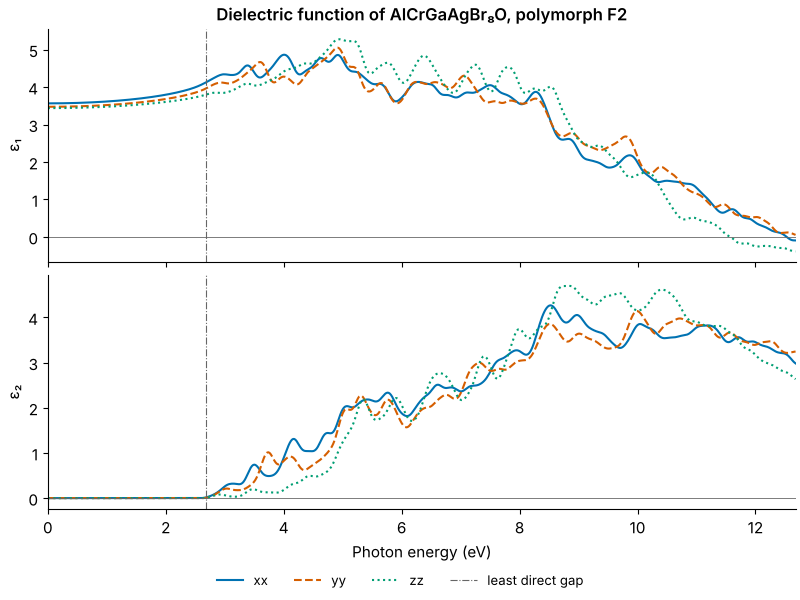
Ordering F2-15 (P1). The real (top) and imaginary (bottom) diagonal parts of the dielectric tensor from independent transitions in r²SCAN+rVV10+U, moved up by 0.83 eV to HSE06's gap, smoothed by 0.05 eV.

The table gives the tensor that results, in the axes above, each value as a mean over 0.02 eV. The complex index is n + ik = √ε, the absorption coefficient is α = 4πk/λ, and the reflectance face on is |(√ε − 1)/(√ε + 1)|². In the table n, k and α are those of the mean of the tensor's diagonal, and R is the mean over its three principal polarisations.

| Energy (eV) | ε₁ xx | ε₁ yy | ε₁ zz | ε₁ xy | ε₁ xz | ε₁ yz | ε₂ xx | ε₂ yy | ε₂ zz | ε₂ xy | ε₂ xz | ε₂ yz | n | k | α (1/µm) | R (%) |
| --- | --- | --- | --- | --- | --- | --- | --- | --- | --- | --- | --- | --- | --- | --- | --- | --- |
| 0.0 | 3.56 | 3.47 | 3.44 | 0.22 | 0.07 | 0.01 | 0.00 | 0.00 | 0.00 | 0.00 | 0.00 | 0.00 | 1.869 | 0.000 | 0.00 | 9.2 |
| 0.5 | 3.58 | 3.48 | 3.45 | 0.22 | 0.07 | 0.01 | 0.00 | 0.00 | 0.00 | 0.00 | 0.00 | 0.00 | 1.871 | 0.000 | 0.00 | 9.2 |
| 1.0 | 3.61 | 3.52 | 3.47 | 0.23 | 0.07 | 0.01 | 0.00 | 0.00 | 0.00 | 0.00 | 0.00 | 0.00 | 1.880 | 0.000 | 0.00 | 9.3 |
| 1.5 | 3.68 | 3.58 | 3.52 | 0.24 | 0.08 | 0.02 | 0.00 | 0.00 | 0.00 | 0.00 | 0.00 | 0.00 | 1.896 | 0.000 | 0.00 | 9.6 |
| 1.7 | 3.72 | 3.61 | 3.55 | 0.25 | 0.08 | 0.02 | 0.00 | 0.00 | 0.00 | 0.00 | 0.00 | 0.00 | 1.905 | 0.000 | 0.00 | 9.7 |
| 1.8 | 3.74 | 3.63 | 3.57 | 0.25 | 0.08 | 0.02 | 0.00 | 0.00 | 0.00 | 0.00 | 0.00 | 0.00 | 1.910 | 0.000 | 0.00 | 9.8 |
| 1.9 | 3.77 | 3.66 | 3.58 | 0.26 | 0.08 | 0.02 | 0.00 | 0.00 | 0.00 | 0.00 | 0.00 | 0.00 | 1.916 | 0.000 | 0.00 | 9.8 |
| 2.0 | 3.79 | 3.68 | 3.60 | 0.26 | 0.08 | 0.03 | 0.00 | 0.00 | 0.00 | 0.00 | 0.00 | 0.00 | 1.922 | 0.000 | 0.00 | 9.9 |
| 2.1 | 3.82 | 3.71 | 3.62 | 0.27 | 0.08 | 0.03 | 0.00 | 0.00 | 0.00 | 0.00 | 0.00 | 0.00 | 1.928 | 0.000 | 0.00 | 10.0 |
| 2.2 | 3.86 | 3.74 | 3.64 | 0.27 | 0.08 | 0.03 | 0.00 | 0.00 | 0.00 | 0.00 | 0.00 | 0.00 | 1.935 | 0.000 | 0.00 | 10.1 |
| 2.3 | 3.90 | 3.77 | 3.67 | 0.28 | 0.09 | 0.03 | 0.00 | 0.00 | 0.00 | 0.00 | 0.00 | 0.00 | 1.944 | 0.000 | 0.00 | 10.3 |
| 2.4 | 3.94 | 3.81 | 3.69 | 0.29 | 0.09 | 0.04 | 0.00 | 0.00 | 0.00 | 0.00 | 0.00 | 0.00 | 1.953 | 0.000 | 0.00 | 10.4 |
| 2.5 | 3.99 | 3.85 | 3.72 | 0.29 | 0.09 | 0.05 | 0.00 | 0.00 | 0.00 | 0.00 | 0.00 | 0.00 | 1.963 | 0.000 | 0.00 | 10.6 |
| 2.6 | 4.06 | 3.90 | 3.76 | 0.30 | 0.10 | 0.06 | 0.00 | 0.00 | 0.00 | 0.00 | 0.00 | 0.00 | 1.977 | 0.000 | 0.00 | 10.7 |
| 2.7 | 4.14 | 3.97 | 3.81 | 0.32 | 0.10 | 0.08 | 0.02 | 0.01 | 0.01 | 0.00 | 0.01 | 0.01 | 1.993 | 0.003 | 0.09 | 11.0 |
| 2.8 | 4.23 | 4.06 | 3.85 | 0.33 | 0.11 | 0.10 | 0.07 | 0.05 | 0.05 | 0.02 | 0.02 | 0.04 | 2.012 | 0.014 | 0.39 | 11.3 |
| 2.9 | 4.31 | 4.12 | 3.84 | 0.30 | 0.08 | 0.07 | 0.14 | 0.13 | 0.09 | 0.03 | 0.05 | 0.09 | 2.023 | 0.030 | 0.88 | 11.4 |
| 3.0 | 4.35 | 4.11 | 3.84 | 0.30 | 0.04 | 0.03 | 0.27 | 0.22 | 0.06 | -0.07 | 0.01 | 0.09 | 2.026 | 0.046 | 1.39 | 11.5 |
| 3.1 | 4.31 | 4.09 | 3.89 | 0.44 | 0.08 | 0.01 | 0.32 | 0.19 | 0.03 | -0.10 | -0.04 | 0.06 | 2.024 | 0.045 | 1.43 | 11.5 |
| 3.2 | 4.33 | 4.17 | 3.96 | 0.53 | 0.14 | 0.03 | 0.32 | 0.18 | 0.03 | -0.01 | -0.05 | 0.04 | 2.038 | 0.043 | 1.39 | 11.7 |
| 3.3 | 4.47 | 4.27 | 4.06 | 0.57 | 0.20 | 0.06 | 0.29 | 0.17 | 0.06 | 0.08 | 0.02 | 0.04 | 2.066 | 0.042 | 1.41 | 12.1 |
| 3.4 | 4.63 | 4.40 | 4.10 | 0.57 | 0.14 | 0.07 | 0.58 | 0.25 | 0.17 | 0.22 | 0.13 | 0.08 | 2.094 | 0.079 | 2.73 | 12.5 |
| 3.5 | 4.38 | 4.54 | 4.04 | 0.44 | 0.03 | 0.05 | 0.80 | 0.34 | 0.21 | 0.30 | 0.10 | 0.10 | 2.081 | 0.108 | 3.83 | 12.4 |
| 3.6 | 4.21 | 4.72 | 4.05 | 0.34 | 0.02 | 0.05 | 0.61 | 0.63 | 0.14 | 0.25 | 0.04 | 0.14 | 2.083 | 0.110 | 4.01 | 12.5 |
| 3.7 | 4.36 | 4.50 | 4.13 | 0.34 | 0.01 | -0.01 | 0.48 | 1.05 | 0.13 | 0.14 | -0.02 | 0.19 | 2.085 | 0.133 | 4.98 | 12.6 |
| 3.8 | 4.52 | 4.08 | 4.19 | 0.47 | 0.07 | -0.12 | 0.49 | 0.95 | 0.13 | 0.09 | -0.05 | 0.15 | 2.068 | 0.126 | 4.86 | 12.3 |
| 3.9 | 4.74 | 4.18 | 4.29 | 0.65 | 0.09 | -0.12 | 0.58 | 0.70 | 0.12 | 0.20 | -0.03 | 0.05 | 2.102 | 0.110 | 4.35 | 12.7 |
| 4.0 | 4.90 | 4.30 | 4.42 | 0.65 | 0.07 | -0.10 | 0.89 | 0.83 | 0.17 | 0.49 | -0.05 | 0.01 | 2.136 | 0.147 | 5.96 | 13.3 |
| 4.1 | 4.78 | 4.21 | 4.49 | 0.46 | 0.13 | -0.06 | 1.24 | 0.94 | 0.29 | 0.66 | -0.10 | -0.05 | 2.129 | 0.193 | 8.03 | 13.5 |
| 4.2 | 4.39 | 4.04 | 4.51 | 0.14 | 0.21 | 0.02 | 1.35 | 0.87 | 0.33 | 0.70 | -0.07 | -0.05 | 2.087 | 0.203 | 8.65 | 13.0 |
| 4.3 | 4.32 | 4.14 | 4.61 | 0.01 | 0.22 | 0.07 | 1.05 | 0.61 | 0.37 | 0.42 | -0.01 | 0.00 | 2.093 | 0.162 | 7.06 | 12.8 |
| 4.4 | 4.47 | 4.40 | 4.63 | 0.09 | 0.22 | 0.06 | 1.05 | 0.64 | 0.51 | 0.33 | 0.00 | 0.05 | 2.128 | 0.172 | 7.66 | 13.3 |
| 4.5 | 4.55 | 4.51 | 4.63 | 0.11 | 0.23 | 0.04 | 1.02 | 0.74 | 0.48 | 0.33 | 0.02 | 0.06 | 2.143 | 0.174 | 7.92 | 13.5 |
| 4.6 | 4.80 | 4.63 | 4.78 | 0.09 | 0.25 | 0.06 | 1.16 | 0.83 | 0.49 | 0.33 | 0.02 | 0.04 | 2.184 | 0.189 | 8.81 | 14.2 |
| 4.7 | 4.72 | 4.75 | 4.91 | 0.05 | 0.27 | 0.12 | 1.47 | 0.94 | 0.55 | 0.28 | 0.10 | 0.08 | 2.201 | 0.225 | 10.70 | 14.6 |
| 4.8 | 4.65 | 4.88 | 5.11 | 0.02 | 0.24 | 0.13 | 1.40 | 1.08 | 0.65 | 0.22 | 0.11 | 0.18 | 2.222 | 0.235 | 11.44 | 14.9 |
| 4.9 | 4.92 | 5.10 | 5.29 | 0.07 | 0.27 | 0.05 | 1.59 | 1.40 | 0.96 | 0.10 | 0.14 | 0.27 | 2.278 | 0.289 | 14.36 | 15.9 |
| 5.0 | 4.74 | 4.92 | 5.26 | 0.16 | 0.25 | -0.03 | 2.02 | 1.95 | 1.25 | 0.12 | 0.22 | 0.24 | 2.262 | 0.384 | 19.48 | 16.2 |
| 5.1 | 4.44 | 4.50 | 5.21 | 0.16 | 0.18 | -0.02 | 2.04 | 1.96 | 1.44 | 0.10 | 0.24 | 0.24 | 2.210 | 0.411 | 21.24 | 15.7 |
| 5.2 | 4.42 | 4.59 | 5.26 | 0.23 | 0.19 | -0.04 | 1.99 | 1.99 | 1.68 | 0.08 | 0.25 | 0.32 | 2.222 | 0.425 | 22.38 | 15.9 |
| 5.3 | 4.35 | 4.24 | 5.03 | 0.27 | 0.16 | -0.20 | 2.15 | 2.36 | 2.18 | 0.08 | 0.39 | 0.42 | 2.191 | 0.509 | 27.32 | 16.1 |
| 5.4 | 4.20 | 3.86 | 4.41 | 0.36 | -0.10 | -0.41 | 2.19 | 2.10 | 2.16 | 0.04 | 0.43 | 0.33 | 2.103 | 0.511 | 27.98 | 15.1 |
| 5.5 | 4.07 | 3.89 | 4.34 | 0.51 | -0.27 | -0.52 | 2.17 | 1.85 | 1.75 | 0.14 | 0.23 | 0.12 | 2.077 | 0.463 | 25.79 | 14.3 |
| 5.6 | 4.09 | 4.09 | 4.54 | 0.51 | -0.28 | -0.47 | 2.12 | 1.82 | 1.73 | 0.31 | 0.01 | -0.09 | 2.107 | 0.448 | 25.45 | 14.4 |
| 5.7 | 4.06 | 4.11 | 4.62 | 0.47 | -0.17 | -0.37 | 2.30 | 2.13 | 1.81 | 0.42 | -0.20 | -0.18 | 2.122 | 0.490 | 28.31 | 14.9 |
| 5.8 | 3.76 | 3.74 | 4.68 | 0.34 | 0.04 | -0.32 | 2.36 | 2.20 | 2.05 | 0.54 | -0.28 | -0.27 | 2.083 | 0.529 | 31.10 | 14.8 |
| 5.9 | 3.57 | 3.54 | 4.38 | 0.15 | 0.25 | -0.15 | 2.07 | 1.94 | 2.27 | 0.47 | -0.25 | -0.40 | 2.025 | 0.517 | 30.93 | 14.0 |
| 6.0 | 3.71 | 3.62 | 4.09 | 0.15 | 0.39 | 0.10 | 1.87 | 1.64 | 2.08 | 0.32 | -0.11 | -0.34 | 2.005 | 0.464 | 28.23 | 13.3 |
| 6.1 | 3.90 | 3.93 | 4.15 | 0.25 | 0.42 | 0.20 | 1.79 | 1.53 | 1.75 | 0.23 | 0.03 | -0.19 | 2.041 | 0.414 | 25.59 | 13.3 |
| 6.2 | 4.12 | 4.15 | 4.48 | 0.39 | 0.42 | 0.26 | 1.93 | 1.74 | 1.69 | 0.31 | 0.13 | -0.05 | 2.105 | 0.425 | 26.68 | 14.2 |
| 6.3 | 4.14 | 4.14 | 4.77 | 0.31 | 0.41 | 0.26 | 2.12 | 1.92 | 1.87 | 0.45 | 0.22 | 0.12 | 2.136 | 0.461 | 29.45 | 14.9 |
| 6.4 | 4.09 | 4.07 | 4.87 | 0.24 | 0.39 | 0.17 | 2.26 | 2.02 | 2.30 | 0.37 | 0.29 | 0.27 | 2.146 | 0.511 | 33.16 | 15.4 |
| 6.5 | 4.10 | 4.11 | 4.66 | 0.35 | 0.44 | 0.07 | 2.35 | 2.01 | 2.64 | 0.33 | 0.42 | 0.35 | 2.141 | 0.545 | 35.88 | 15.6 |
| 6.6 | 3.92 | 4.13 | 4.36 | 0.44 | 0.30 | -0.10 | 2.56 | 2.17 | 2.77 | 0.44 | 0.66 | 0.46 | 2.118 | 0.590 | 39.45 | 15.8 |
| 6.7 | 3.77 | 4.08 | 4.11 | 0.41 | 0.01 | -0.34 | 2.44 | 2.27 | 2.77 | 0.60 | 0.71 | 0.42 | 2.084 | 0.597 | 40.57 | 15.6 |
| 6.8 | 3.80 | 3.95 | 3.89 | 0.25 | -0.20 | -0.48 | 2.45 | 2.30 | 2.64 | 0.69 | 0.59 | 0.26 | 2.059 | 0.598 | 41.20 | 15.4 |
| 6.9 | 3.71 | 4.02 | 3.81 | 0.10 | -0.29 | -0.56 | 2.44 | 2.16 | 2.37 | 0.56 | 0.39 | 0.09 | 2.042 | 0.569 | 39.80 | 14.9 |
| 7.0 | 3.76 | 4.27 | 4.06 | 0.23 | -0.21 | -0.54 | 2.33 | 2.28 | 2.13 | 0.40 | 0.25 | -0.13 | 2.079 | 0.541 | 38.37 | 14.9 |
| 7.1 | 3.88 | 4.33 | 4.38 | 0.42 | -0.17 | -0.39 | 2.43 | 2.68 | 2.25 | 0.53 | 0.29 | -0.25 | 2.127 | 0.577 | 41.49 | 15.8 |
| 7.2 | 3.83 | 4.07 | 4.56 | 0.40 | -0.25 | -0.26 | 2.50 | 2.91 | 2.46 | 0.77 | 0.26 | -0.25 | 2.129 | 0.616 | 44.93 | 16.2 |
| 7.3 | 3.89 | 3.86 | 4.61 | 0.20 | -0.26 | -0.18 | 2.50 | 3.02 | 2.94 | 0.90 | 0.16 | -0.23 | 2.135 | 0.660 | 48.85 | 16.8 |
| 7.4 | 3.99 | 3.59 | 4.17 | 0.04 | -0.22 | -0.13 | 2.58 | 2.94 | 3.20 | 0.83 | 0.09 | -0.18 | 2.096 | 0.693 | 52.00 | 16.8 |
| 7.5 | 4.08 | 3.59 | 3.82 | 0.01 | -0.16 | -0.10 | 2.78 | 2.80 | 2.97 | 0.83 | 0.09 | -0.14 | 2.074 | 0.687 | 52.25 | 16.5 |
| 7.6 | 3.97 | 3.64 | 4.02 | -0.14 | -0.23 | -0.13 | 3.03 | 2.85 | 2.58 | 0.80 | 0.09 | -0.05 | 2.082 | 0.677 | 52.17 | 16.5 |
| 7.7 | 3.82 | 3.54 | 4.46 | -0.14 | -0.22 | -0.22 | 3.08 | 2.86 | 2.76 | 0.62 | -0.03 | -0.04 | 2.101 | 0.689 | 53.80 | 16.9 |
| 7.8 | 3.79 | 3.64 | 4.55 | 0.01 | -0.14 | -0.29 | 3.17 | 2.84 | 3.15 | 0.66 | -0.08 | -0.08 | 2.123 | 0.719 | 56.83 | 17.3 |
| 7.9 | 3.68 | 3.63 | 4.47 | -0.06 | -0.05 | -0.35 | 3.27 | 2.98 | 3.57 | 0.81 | -0.14 | -0.18 | 2.126 | 0.770 | 61.64 | 18.0 |
| 8.0 | 3.53 | 3.56 | 4.01 | -0.22 | 0.09 | -0.29 | 3.27 | 3.05 | 3.81 | 0.79 | -0.09 | -0.32 | 2.087 | 0.809 | 65.61 | 18.1 |
| 8.1 | 3.56 | 3.55 | 3.79 | -0.28 | 0.13 | -0.17 | 3.15 | 3.04 | 3.56 | 0.68 | 0.02 | -0.34 | 2.062 | 0.788 | 64.67 | 17.6 |
| 8.2 | 3.81 | 3.66 | 3.95 | -0.27 | 0.12 | -0.11 | 3.25 | 3.13 | 3.53 | 0.59 | 0.12 | -0.29 | 2.104 | 0.785 | 65.21 | 18.0 |
| 8.3 | 3.91 | 3.71 | 3.96 | -0.19 | 0.01 | -0.15 | 3.68 | 3.40 | 3.75 | 0.54 | 0.21 | -0.24 | 2.138 | 0.844 | 71.01 | 19.1 |
| 8.4 | 3.64 | 3.53 | 3.86 | -0.09 | -0.16 | -0.21 | 4.10 | 3.73 | 3.80 | 0.56 | 0.09 | -0.31 | 2.123 | 0.912 | 77.68 | 19.8 |
| 8.5 | 3.21 | 3.17 | 4.03 | -0.03 | -0.07 | -0.15 | 4.29 | 3.89 | 3.95 | 0.76 | -0.12 | -0.40 | 2.097 | 0.964 | 83.07 | 20.3 |
| 8.6 | 2.76 | 2.82 | 3.94 | -0.26 | 0.15 | -0.06 | 4.22 | 3.79 | 4.48 | 0.86 | -0.14 | -0.41 | 2.051 | 1.015 | 88.47 | 20.7 |
| 8.7 | 2.57 | 2.67 | 3.45 | -0.32 | 0.27 | -0.04 | 3.96 | 3.59 | 4.71 | 0.75 | 0.03 | -0.38 | 1.988 | 1.028 | 90.62 | 20.4 |
| 8.8 | 2.62 | 2.72 | 3.14 | -0.32 | 0.26 | -0.04 | 3.86 | 3.43 | 4.69 | 0.75 | 0.16 | -0.45 | 1.964 | 1.016 | 90.66 | 20.0 |
| 8.9 | 2.60 | 2.80 | 2.84 | -0.33 | 0.17 | 0.08 | 4.00 | 3.54 | 4.71 | 0.82 | 0.29 | -0.50 | 1.958 | 1.043 | 94.07 | 20.4 |
| 9.0 | 2.29 | 2.63 | 2.56 | -0.45 | 0.06 | 0.18 | 4.08 | 3.67 | 4.53 | 0.87 | 0.21 | -0.45 | 1.909 | 1.073 | 97.84 | 20.7 |
| 9.1 | 2.07 | 2.45 | 2.51 | -0.54 | 0.17 | 0.26 | 3.88 | 3.58 | 4.42 | 0.88 | 0.22 | -0.42 | 1.863 | 1.063 | 98.01 | 20.3 |
| 9.2 | 2.05 | 2.42 | 2.38 | -0.68 | 0.11 | 0.35 | 3.75 | 3.52 | 4.35 | 0.88 | 0.36 | -0.31 | 1.841 | 1.052 | 98.06 | 20.2 |
| 9.3 | 2.00 | 2.33 | 2.44 | -0.83 | -0.01 | 0.30 | 3.69 | 3.47 | 4.25 | 0.82 | 0.37 | -0.17 | 1.827 | 1.041 | 98.12 | 20.0 |
| 9.4 | 1.94 | 2.31 | 2.43 | -0.94 | -0.08 | 0.24 | 3.67 | 3.36 | 4.42 | 0.75 | 0.30 | -0.19 | 1.823 | 1.046 | 99.69 | 20.3 |
| 9.5 | 1.83 | 2.39 | 2.23 | -1.12 | -0.05 | 0.27 | 3.53 | 3.30 | 4.49 | 0.59 | 0.23 | -0.18 | 1.802 | 1.047 | 100.80 | 20.5 |
| 9.6 | 1.87 | 2.47 | 2.11 | -1.13 | 0.02 | 0.33 | 3.41 | 3.33 | 4.50 | 0.34 | 0.28 | -0.10 | 1.798 | 1.042 | 101.35 | 20.3 |
| 9.7 | 1.98 | 2.59 | 1.91 | -1.06 | -0.03 | 0.26 | 3.29 | 3.37 | 4.56 | 0.19 | 0.38 | 0.03 | 1.800 | 1.039 | 102.17 | 20.1 |
| 9.8 | 2.16 | 2.72 | 1.63 | -0.97 | -0.15 | 0.10 | 3.40 | 3.63 | 4.44 | 0.09 | 0.36 | 0.05 | 1.812 | 1.056 | 104.86 | 20.3 |
| 9.9 | 2.20 | 2.56 | 1.58 | -0.94 | -0.17 | -0.03 | 3.62 | 4.03 | 4.22 | 0.06 | 0.28 | -0.09 | 1.816 | 1.089 | 109.24 | 20.9 |
| 10.0 | 2.00 | 2.12 | 1.66 | -0.91 | -0.12 | 0.07 | 3.87 | 4.19 | 4.14 | -0.04 | 0.26 | -0.26 | 1.792 | 1.134 | 114.97 | 21.5 |
| 10.1 | 1.72 | 1.80 | 1.71 | -0.86 | -0.18 | 0.20 | 3.83 | 4.00 | 4.19 | -0.08 | 0.35 | -0.26 | 1.748 | 1.146 | 117.31 | 21.6 |
| 10.2 | 1.62 | 1.67 | 1.73 | -0.85 | -0.25 | 0.29 | 3.76 | 3.80 | 4.32 | -0.16 | 0.25 | -0.20 | 1.729 | 1.146 | 118.49 | 21.6 |
| 10.3 | 1.46 | 1.77 | 1.57 | -0.75 | -0.20 | 0.32 | 3.69 | 3.59 | 4.56 | -0.26 | 0.25 | -0.11 | 1.711 | 1.153 | 120.37 | 21.6 |
| 10.4 | 1.47 | 1.91 | 1.28 | -0.67 | -0.26 | 0.28 | 3.54 | 3.74 | 4.63 | -0.25 | 0.27 | -0.04 | 1.705 | 1.164 | 122.68 | 21.7 |
| 10.5 | 1.51 | 1.76 | 0.99 | -0.61 | -0.29 | 0.28 | 3.55 | 3.87 | 4.59 | -0.29 | 0.18 | -0.03 | 1.684 | 1.188 | 126.47 | 22.1 |
| 10.6 | 1.47 | 1.68 | 0.76 | -0.54 | -0.22 | 0.24 | 3.55 | 3.91 | 4.49 | -0.29 | 0.18 | 0.01 | 1.657 | 1.202 | 129.14 | 22.4 |
| 10.7 | 1.47 | 1.51 | 0.52 | -0.46 | -0.29 | 0.23 | 3.58 | 4.00 | 4.31 | -0.31 | 0.23 | 0.00 | 1.628 | 1.217 | 131.98 | 22.7 |
| 10.8 | 1.41 | 1.32 | 0.45 | -0.38 | -0.34 | 0.20 | 3.60 | 3.94 | 4.04 | -0.25 | 0.11 | 0.01 | 1.592 | 1.213 | 132.82 | 22.6 |
| 10.9 | 1.42 | 1.21 | 0.52 | -0.39 | -0.20 | 0.24 | 3.65 | 3.87 | 3.90 | -0.15 | 0.10 | -0.01 | 1.581 | 1.205 | 133.09 | 22.4 |
| 11.0 | 1.32 | 1.16 | 0.50 | -0.46 | -0.24 | 0.27 | 3.79 | 3.81 | 3.92 | -0.21 | 0.22 | 0.08 | 1.575 | 1.220 | 135.99 | 22.8 |
| 11.1 | 1.14 | 1.08 | 0.42 | -0.37 | -0.35 | 0.17 | 3.81 | 3.84 | 3.84 | -0.27 | 0.21 | 0.13 | 1.551 | 1.235 | 138.94 | 23.1 |
| 11.2 | 1.00 | 0.91 | 0.41 | -0.28 | -0.40 | 0.09 | 3.83 | 3.82 | 3.81 | -0.22 | 0.16 | 0.06 | 1.529 | 1.250 | 141.86 | 23.4 |
| 11.3 | 0.81 | 0.77 | 0.34 | -0.25 | -0.46 | 0.13 | 3.79 | 3.66 | 3.81 | -0.14 | 0.06 | -0.01 | 1.491 | 1.258 | 144.13 | 23.7 |
| 11.4 | 0.63 | 0.85 | 0.23 | -0.26 | -0.39 | 0.16 | 3.64 | 3.52 | 3.83 | -0.03 | -0.02 | 0.03 | 1.463 | 1.252 | 144.63 | 23.6 |
| 11.5 | 0.66 | 0.88 | 0.04 | -0.38 | -0.39 | 0.13 | 3.44 | 3.64 | 3.73 | 0.05 | -0.01 | 0.00 | 1.444 | 1.247 | 145.39 | 23.7 |
| 11.6 | 0.76 | 0.68 | -0.01 | -0.52 | -0.41 | 0.21 | 3.47 | 3.68 | 3.64 | 0.00 | -0.09 | -0.01 | 1.433 | 1.255 | 147.55 | 24.1 |
| 11.7 | 0.66 | 0.56 | -0.18 | -0.58 | -0.33 | 0.20 | 3.59 | 3.52 | 3.52 | -0.14 | -0.13 | 0.04 | 1.398 | 1.268 | 150.42 | 24.8 |
| 11.8 | 0.49 | 0.58 | -0.17 | -0.55 | -0.33 | 0.23 | 3.49 | 3.46 | 3.32 | -0.24 | -0.12 | 0.03 | 1.367 | 1.253 | 149.83 | 24.6 |
| 11.9 | 0.51 | 0.51 | -0.18 | -0.47 | -0.28 | 0.26 | 3.46 | 3.44 | 3.29 | -0.32 | -0.16 | 0.10 | 1.357 | 1.250 | 150.83 | 24.5 |
| 12.0 | 0.37 | 0.54 | -0.27 | -0.41 | -0.28 | 0.22 | 3.47 | 3.37 | 3.17 | -0.29 | -0.11 | 0.14 | 1.334 | 1.251 | 152.14 | 24.6 |
| 12.1 | 0.31 | 0.49 | -0.24 | -0.39 | -0.33 | 0.22 | 3.37 | 3.46 | 3.04 | -0.30 | -0.20 | 0.14 | 1.319 | 1.248 | 153.04 | 24.7 |
| 12.2 | 0.24 | 0.40 | -0.24 | -0.38 | -0.22 | 0.22 | 3.36 | 3.45 | 2.99 | -0.25 | -0.26 | 0.23 | 1.304 | 1.252 | 154.85 | 24.8 |
| 12.3 | 0.14 | 0.23 | -0.26 | -0.48 | -0.18 | 0.12 | 3.28 | 3.49 | 2.94 | -0.29 | -0.23 | 0.25 | 1.279 | 1.265 | 157.73 | 25.4 |
| 12.4 | 0.12 | 0.09 | -0.31 | -0.44 | -0.14 | 0.11 | 3.21 | 3.31 | 2.85 | -0.44 | -0.26 | 0.20 | 1.243 | 1.256 | 157.80 | 25.5 |
| 12.5 | 0.04 | 0.12 | -0.29 | -0.30 | -0.06 | 0.10 | 3.21 | 3.21 | 2.80 | -0.49 | -0.21 | 0.26 | 1.231 | 1.248 | 158.15 | 25.1 |
| 12.6 | -0.10 | 0.12 | -0.37 | -0.24 | -0.06 | 0.02 | 3.10 | 3.22 | 2.73 | -0.42 | -0.16 | 0.25 | 1.204 | 1.252 | 159.95 | 25.5 |
| 13.0 | -0.06 | -0.26 | -0.32 | -0.15 | -0.10 | -0.01 | 2.89 | 2.93 | 2.40 | -0.37 | -0.09 | 0.08 | 1.126 | 1.217 | 160.40 | 25.2 |
| 13.5 | -0.37 | -0.29 | -0.19 | -0.05 | -0.06 | -0.06 | 2.69 | 2.64 | 2.49 | -0.39 | -0.20 | 0.06 | 1.081 | 1.205 | 164.85 | 25.3 |
| 14.0 | -0.56 | -0.60 | -0.53 | 0.07 | 0.07 | -0.01 | 2.27 | 2.39 | 2.14 | -0.39 | -0.12 | -0.02 | 0.941 | 1.204 | 170.90 | 27.9 |
| 14.5 | -0.63 | -0.67 | -0.59 | 0.14 | -0.01 | 0.02 | 2.01 | 1.90 | 1.84 | -0.19 | -0.11 | 0.09 | 0.834 | 1.151 | 169.20 | 28.8 |
| 15.0 | -0.64 | -0.51 | -0.53 | 0.06 | 0.05 | -0.02 | 1.69 | 1.78 | 1.62 | -0.15 | -0.08 | 0.06 | 0.783 | 1.083 | 164.71 | 28.0 |
| 15.5 | -0.49 | -0.62 | -0.47 | 0.09 | 0.02 | -0.06 | 1.35 | 1.33 | 1.24 | -0.09 | -0.04 | 0.00 | 0.665 | 0.983 | 154.40 | 28.8 |
| 16.0 | -0.47 | -0.43 | -0.39 | 0.10 | 0.02 | -0.04 | 1.18 | 1.15 | 1.17 | -0.09 | -0.08 | 0.01 | 0.638 | 0.915 | 148.41 | 27.5 |
| 16.5 | -0.36 | -0.38 | -0.21 | 0.08 | 0.04 | -0.04 | 1.07 | 1.08 | 1.07 | -0.09 | -0.07 | 0.06 | 0.633 | 0.848 | 141.81 | 25.1 |
| 17.0 | -0.20 | -0.22 | -0.19 | 0.07 | 0.04 | -0.08 | 0.98 | 0.91 | 0.98 | -0.02 | -0.01 | -0.01 | 0.622 | 0.769 | 132.47 | 22.8 |
| 17.5 | -0.19 | -0.15 | -0.14 | 0.04 | 0.05 | -0.06 | 0.89 | 0.86 | 0.89 | -0.05 | -0.02 | 0.00 | 0.606 | 0.726 | 128.69 | 21.9 |
| 18.0 | -0.16 | -0.12 | -0.06 | 0.05 | 0.01 | -0.04 | 0.81 | 0.84 | 0.82 | -0.02 | 0.01 | 0.01 | 0.598 | 0.686 | 125.07 | 20.9 |
| 18.5 | -0.10 | -0.06 | -0.05 | 0.06 | -0.01 | -0.03 | 0.71 | 0.77 | 0.77 | -0.01 | 0.02 | -0.05 | 0.582 | 0.641 | 120.21 | 20.2 |
| 19.0 | -0.05 | -0.03 | -0.01 | 0.01 | -0.01 | 0.03 | 0.69 | 0.67 | 0.71 | 0.00 | -0.02 | -0.02 | 0.573 | 0.599 | 115.42 | 19.1 |
| 19.5 | 0.01 | 0.01 | 0.01 | 0.01 | 0.02 | 0.01 | 0.61 | 0.62 | 0.65 | -0.01 | -0.01 | 0.00 | 0.563 | 0.553 | 109.27 | 18.0 |
| 20.0 | 0.05 | 0.03 | 0.05 | 0.02 | 0.00 | 0.00 | 0.50 | 0.57 | 0.58 | 0.00 | 0.00 | -0.01 | 0.548 | 0.505 | 102.27 | 17.3 |
| 20.5 | 0.14 | 0.09 | 0.08 | 0.02 | -0.01 | 0.00 | 0.52 | 0.51 | 0.53 | 0.01 | -0.01 | -0.01 | 0.561 | 0.460 | 95.65 | 15.3 |
| 21.0 | 0.15 | 0.15 | 0.11 | 0.00 | 0.00 | -0.01 | 0.49 | 0.47 | 0.49 | 0.00 | 0.00 | -0.01 | 0.567 | 0.428 | 91.06 | 14.1 |
| 21.5 | 0.15 | 0.16 | 0.14 | 0.00 | 0.00 | 0.00 | 0.46 | 0.49 | 0.45 | -0.01 | -0.01 | 0.00 | 0.568 | 0.413 | 90.02 | 13.6 |
| 22.0 | 0.20 | 0.17 | 0.19 | 0.00 | -0.01 | 0.00 | 0.41 | 0.42 | 0.40 | -0.01 | -0.01 | 0.00 | 0.564 | 0.364 | 81.10 | 12.5 |
| 22.5 | 0.22 | 0.23 | 0.21 | 0.01 | 0.00 | -0.01 | 0.39 | 0.38 | 0.37 | -0.01 | -0.02 | -0.01 | 0.575 | 0.330 | 75.22 | 11.2 |
| 23.0 | 0.24 | 0.25 | 0.25 | 0.01 | -0.01 | 0.00 | 0.36 | 0.36 | 0.37 | 0.00 | 0.00 | -0.01 | 0.586 | 0.312 | 72.79 | 10.3 |
| 23.5 | 0.27 | 0.24 | 0.26 | 0.00 | 0.00 | 0.01 | 0.34 | 0.34 | 0.33 | -0.01 | -0.01 | -0.01 | 0.585 | 0.290 | 69.14 | 9.9 |
| 24.0 | 0.28 | 0.27 | 0.27 | 0.01 | 0.00 | 0.01 | 0.32 | 0.30 | 0.32 | 0.00 | -0.01 | -0.01 | 0.586 | 0.267 | 64.96 | 9.4 |
| 24.5 | 0.28 | 0.31 | 0.29 | 0.00 | 0.00 | 0.01 | 0.30 | 0.30 | 0.30 | -0.01 | 0.00 | 0.00 | 0.598 | 0.249 | 61.88 | 8.6 |
| 25.0 | 0.31 | 0.30 | 0.31 | 0.01 | 0.00 | 0.00 | 0.26 | 0.27 | 0.25 | 0.00 | -0.01 | 0.00 | 0.595 | 0.217 | 54.87 | 8.1 |

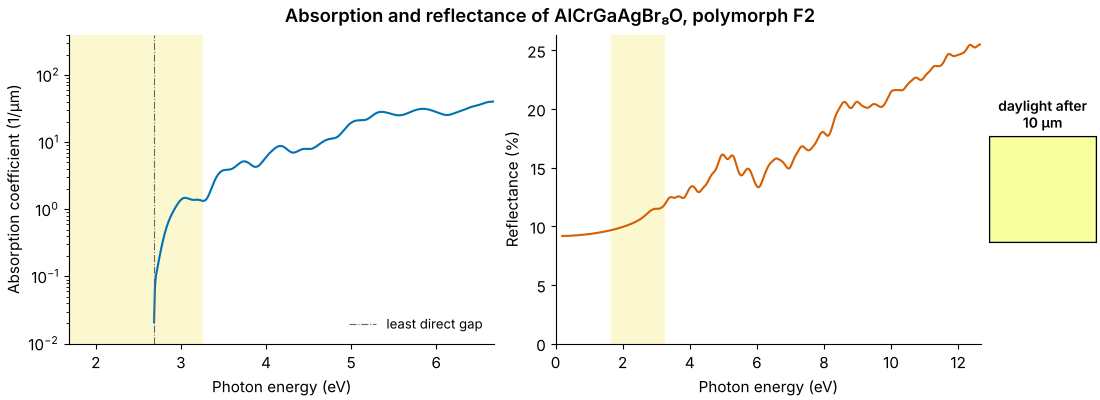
Ordering F2-15 (P1). The absorption coefficient of the mean permittivity (left), and the reflectance face on as a mean over polarisations, smoothed by 0.05 eV (middle), moved up by 0.83 eV to HSE06's gap. Yellow marks the visible range. The square is the colour of daylight after 10 µm of the crystal, with no loss to reflection.

Daylight that has passed 10 µm of the crystal has the CIELAB coordinates L* 100, a* -21, b* 48, which is yellow-green. With no shift it has L* 12, a* 48, b* 21, which is dark red. Daylight and the eye are the CIE's standards, D65 and the observer of 1931.

These are the most prominent peaks of the mean ε₂ between bands below 13 eV, after smoothing by 0.1 eV. The shares are those of the transitions within 0.25 eV of each, by the shells on which they start and end.

| Energy (eV) | ε₂ | Largest shares |
| --- | --- | --- |
| 8.64 | 4.09 | Br p → Br p 14%, Br p → Ga s 14% and Br p → Br d 8% |


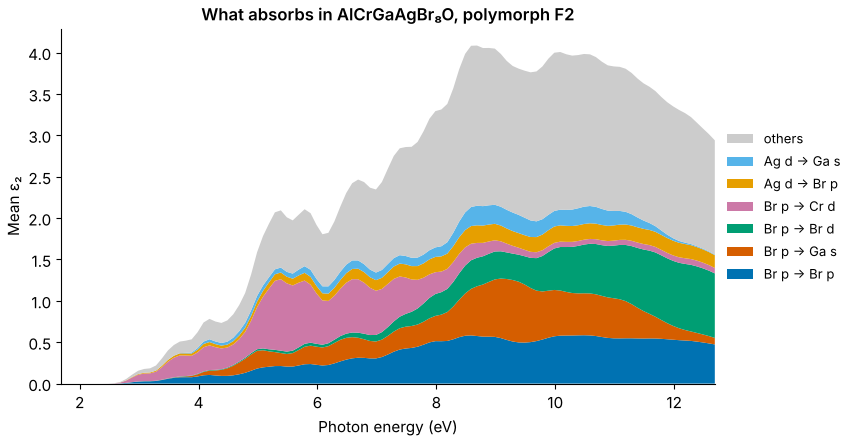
Ordering F2-15 (P1). The mean ε₂, moved up by 0.83 eV to HSE06's gap, smoothed by 0.1 eV and split by the shells on which its transitions start and end. The shares are those at the coarser mesh's points, by the states' weights in the atoms' spheres.

#### Energy loss and films

A fast electron loses energy in proportion to −Im(1/ε), which peaks at a plasmon, where ε₁ passes through zero. A peak at which ε₁ stays far from zero comes from transitions between bands, and the main plasmon can lie above the range shown. Local fields, which are left out, move such peaks, and transitions above 30 eV count here only by their static part.

A free-standing film of thickness d passes the share |(1 − r²) e^(iδ) / (1 − r² e^(2iδ))|² of the light, with r = (√ε − 1)/(√ε + 1) and δ = 2π √ε d/λ. The table gives it in %, for the mean permittivity.

| Wavelength (nm) | 50 nm | 200 nm | 1000 nm |
| --- | --- | --- | --- |
| 193 | 14.2 | 0.1 | 0.0 |
| 248 | 30.9 | 1.5 | 0.0 |
| 355 | 54.3 | 33.3 | 1.7 |
| 405 | 59.5 | 69.7 | 18.8 |
| 486 | 67.2 | 68.5 | 94.6 |
| 589 | 73.3 | 74.7 | 67.3 |
| 656 | 76.6 | 89.1 | 89.7 |
| 1064 | 88.7 | 77.6 | 69.0 |
| 1550 | 94.2 | 69.0 | 70.3 |
| 2500 | 97.6 | 77.4 | 69.1 |

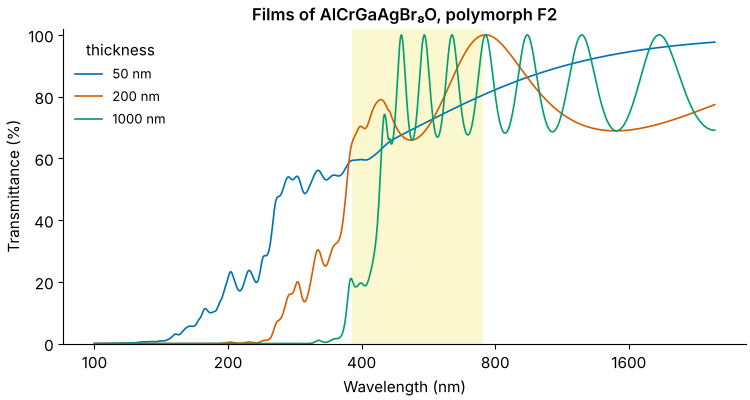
Ordering F2-15 (P1). The transmittance of free-standing films of fine grains, with their interference fringes, moved up by 0.83 eV to HSE06's gap. Yellow marks the visible range.

#### Refractive index

Under the gap the principal indices are the roots of the tensor's eigenvalues, and the birefringence is the greatest less the least. The lattice's part, which lowers the index in the infrared, is left out.

| Wavelength (nm) | Least | Middle | Greatest | Mean | Birefringence |
| --- | --- | --- | --- | --- | --- |
| 486 | 1.907 | 1.930 | 2.068 | 1.968 | 0.161 |
| 589 | 1.867 | 1.901 | 2.014 | 1.927 | 0.146 |
| 656 | 1.855 | 1.891 | 1.996 | 1.914 | 0.141 |
| 1064 | 1.827 | 1.867 | 1.958 | 1.884 | 0.131 |
| 1550 | 1.819 | 1.859 | 1.947 | 1.875 | 0.128 |
| 2500 | 1.815 | 1.855 | 1.941 | 1.871 | 0.126 |
| 5000 | 1.813 | 1.854 | 1.939 | 1.868 | 0.126 |

The Abbe number is (n₅₈₉ − 1)/(n₄₈₆ − n₆₅₆) = 0.9274/0.05444 = 17. Infrared phonons and excitons, which are missing, would both lower it.

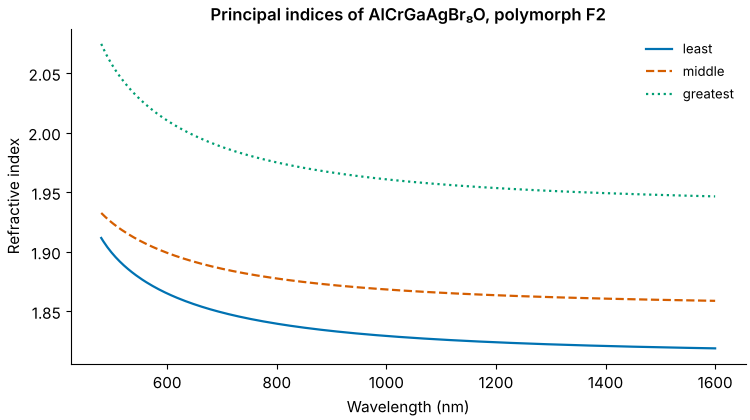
Ordering F2-15 (P1). The three principal refractive indices where the crystal doesn't absorb by direct transitions, moved up by 0.83 eV to HSE06's gap. The lattice's part is left out.

Up to 2.01 eV the mean permittivity fits Sellmeier's form n² = 2.4023 + 1.0892 λ²/(λ² − 0.05974), with λ in µm, and misses by 9.3e-05 as a root mean square. From it come the group index, n − λ dn/dλ, and the dispersion of the group velocity, λ³/(2πc²) d²n/dλ². The lattice's part, which turns the dispersion negative in the infrared, is left out.

| Wavelength (nm) | Index | Group index | Dispersion (fs²/mm) |
| --- | --- | --- | --- |
| 656 | 1.915 | 2.021 | 444 |
| 1064 | 1.885 | 1.919 | 205 |
| 1550 | 1.876 | 1.891 | 129 |
| 2500 | 1.871 | 1.877 | 76 |

#### As a solar absorber

A film of thickness d with a mirror behind it absorbs the share 1 − exp(−2αd) of each energy in the standard spectrum AM1.5G (ASTM G173, 1000 W/m²), which gives its short-circuit current J. Its dark current is taken as the emission of a perfect absorber with its gap of 2.6809 eV, without spin–orbit coupling, at 300 K: J₀ = 2πq (kT)³ (x² + 2x + 2) exp(−x)/(h³c²) = 2.75e-39 mA/cm², with q the electron's charge and x the gap over kT. So a weak edge lowers the current, and isn't allowed to raise the open-circuit voltage, V = kT ln(J/J₀ + 1)/q. The efficiency is the greatest power on the diode's curve, J × V × the fill factor, over the sunlight's. All the sunlight above the gap would give 4.2 mA/cm² and 9.2%, which is Shockley and Queisser's limit. Defects, reflection and transport are left out.

| Thickness (nm) | J (mA/cm²) | Share of the light above the gap (%) | V (V) | Fill factor | Efficiency (%) |
| --- | --- | --- | --- | --- | --- |
| 50 | 0.50 | 12 | 2.278 | 0.938 | 1.1 |
| 100 | 0.90 | 21 | 2.293 | 0.939 | 1.9 |
| 200 | 1.48 | 35 | 2.306 | 0.939 | 3.2 |
| 500 | 2.43 | 58 | 2.318 | 0.939 | 5.3 |
| 1000 | 3.08 | 74 | 2.324 | 0.939 | 6.7 |
| 2000 | 3.54 | 85 | 2.328 | 0.939 | 7.7 |
| 5000 | 3.91 | 93 | 2.331 | 0.940 | 8.6 |

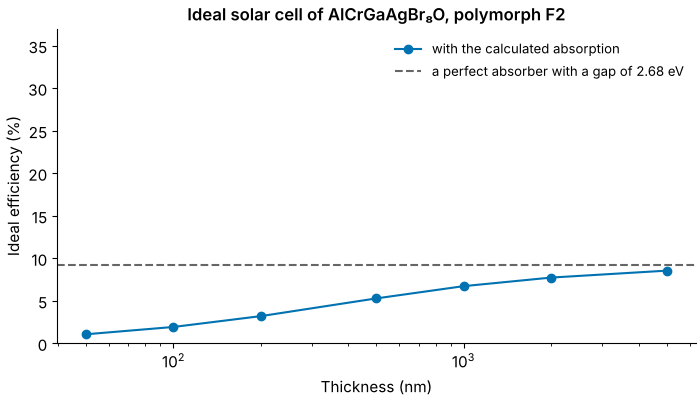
Ordering F2-15 (P1). An ideal solar cell's efficiency against the film's thickness, with two passes of the light and a perfect absorber's dark current.

#### Error bars

Each value was found again from the coarser mesh's spectrum, and with the gap raised by its own error bar. Its error bar is the root of the sum of the two changes' squares. That covers the sampling of the Brillouin zone alone. The last column has each value with r²SCAN+rVV10+U's own gap, and so shows how much it hangs on the functional. Neither covers excitons, local fields or the lattice's motion.

|  | Finer mesh | Coarser mesh | Gap raised by its error bar | ± | With no shift |
| --- | --- | --- | --- | --- | --- |
| Mean electronic permittivity after the shift | 3.491 | 3.544 | 3.488 | 0.053 | 3.775 |
| Least principal permittivity | 3.285 | 3.335 | 3.283 | 0.050 | 3.537 |
| Greatest principal permittivity | 3.755 | 3.827 | 3.752 | 0.072 | 4.096 |
| Mean index at 589 nm | 1.9274 | 1.9447 | 1.9263 | 0.0173 | – |
| Birefringence at 589 nm without local fields | 0.1462 | 0.1512 | 0.1459 | 0.0050 | – |
| Abbe number | 17.0 | 16.1 | 17.2 | 1.0 | – |
| Energy at which absorption first reaches 1 per µm (eV) | 2.923 | 2.967 | 2.933 | 0.045 | 2.172 |
| Absorption 0.5 eV above the least direct gap (1/µm) | 1.39 | 1.39 | 1.40 | 0.01 | 1.01 |
| Absorption 1 eV above the least direct gap (1/µm) | 4.82 | 4.70 | 4.83 | 0.12 | 3.68 |
| Ideal solar efficiency of a 500 nm film (%) | 5.29 | 5.17 | 5.19 | 0.15 | 15.87 |
| Ideal solar efficiency of a 2 µm film (%) | 7.74 | 7.88 | 7.61 | 0.19 | 22.58 |
| Solar limit of a perfect absorber with the same gap (%) | 9.17 | 9.17 | 8.99 | 0.18 | 26.15 |
| Reflectance at 589 nm (%) | 10.04 | 10.29 | 10.02 | 0.26 | 12.04 |

The error bar of HSE06's gaps is the 0.0100 eV between its two meshes, and covers the mesh alone.

### Ordering F2-3 (P1)

#### Set-up

The cell has 52 atoms, and these vectors in Å, which fix the axes x, y and z and all fractional coordinates: a₁ = (8.9968, 0.0000, 0.0000); a₂ = (-1.5669, 13.3629, 0.0000); a₃ = (-1.5650, -5.5322, 12.4067). The ground state is that of r²SCAN+rVV10 in VASP, at 600 eV on a 2×2×2 mesh, with 444 valence electrons. A Hubbard U − J of 2.3 eV on the d shell of Cr is added, as calculated in VASP for this composition, chosen within the range tried to match HSE06's moment, and the structure is kept as it was relaxed, without a U and with the relaxation's own spins. The spins are parallel, as in the relaxation, which need not be the lowest order.

```
       N       E                     dE             d eps       ncg     rms          rms(c)
DAV:   1    -0.708057566650E+03   -0.70806E+03   -0.28450E-02 15120   0.173E-01    0.182E+00
DAV:   2    -0.708057558202E+03    0.84479E-05   -0.66188E-04 11355   0.105E-01    0.173E+00
DAV:   3    -0.708055673515E+03    0.18847E-02   -0.71482E-04  9930   0.283E-01    0.211E-01
DAV:   4    -0.708055445802E+03    0.22771E-03   -0.20367E-04  9240   0.750E-02    0.114E-01
DAV:   5    -0.708055544555E+03   -0.98754E-04   -0.85326E-05  8160   0.164E-01
   1 F= -.70805554E+03 E0= -.70805554E+03  d E =-.458037E-48  mag=    12.0000
```

Its density was then held while many empty bands were found on other meshes. ε₂ is the sum of the squared dipoles of all the vertical transitions at each energy, broadened by Gaussians of 0.1 eV, since tetrahedra need too much memory in so large a cell. This treats electrons and holes as independent, so it has no excitons, no local fields and no transitions that need a phonon. These are the optical run's main settings.

```
ENCUT = 600
NBANDS = 636
ISMEAR = 0
SIGMA = 0.1
ISPIN = 2
LDAU = True
LDAUL = -1 -1 2 -1 -1 -1
LDAUU = 0.0 0.0 2.3 0.0 0.0 0.0
METAGGA = R2SCAN
LUSE_VDW = True
BPARAM = 11.95
CPARAM = 0.0093
ICHARG = 11
LOPTICS = True
OMEGAMAX = 120
NEDOS = 12001
CSHIFT = 1e-06
```

#### Convergence

On the 1×1×1 mesh VASP's real part begins with the static tensor:

```
  frequency dependent      REAL DIELECTRIC FUNCTION (independent particle, no local field effects) density-density
     E(ev)        X           Y           Z
    0.000000    3.968651    3.818207    3.750578
```

On the 2×2×2 mesh VASP's real part begins with the static tensor:

```
  frequency dependent      REAL DIELECTRIC FUNCTION (independent particle, no local field effects) density-density
     E(ev)        X           Y           Z
    0.000000    3.866546    3.767087    3.707986
```

| Mesh | Distinct points | Bands | Complete to (eV) | Least direct gap (eV) | ε₁(0) along x | Along y | Along z | Mean |
| --- | --- | --- | --- | --- | --- | --- | --- | --- |
| 1×1×1 | 1 | 660 | 24.91 | 1.852 | 3.968 | 3.818 | 3.750 | 3.845 |
| 2×2×2 | 8 | 660 | 24.83 | 1.845 | 3.866 | 3.767 | 3.708 | 3.780 |

A run is complete up to its top band's lowest level, measured from the valence top. VASP rounds the number of bands up to suit its processors, so two meshes can have unlike numbers. The finer mesh is the one used from here on. As a check, the static limit was also summed directly from the dipoles at the mesh's points, as ε = 1 + (8π e²/V) Σ w r²/ΔE, where r² is the squared dipole as a mean over x, y and z, with e² = 14.400 eV Å, V = 1491.57 Å³ and w each point's weight with its spins. That gives 3.780, against 3.781 from VASP. Up to 22 eV, where both runs are complete, this sum is 3.804 on the coarser mesh and 3.738 on the finer. The table shows how this sum and the oscillator strengths build up with the transitions' energy.

| Up to (eV) | ε₁(0) so far | Electrons' worth of strength |
| --- | --- | --- |
| 2 | 1.001 | 0.01 |
| 3 | 1.078 | 0.58 |
| 4 | 1.213 | 2.41 |
| 5 | 1.486 | 8.45 |
| 6 | 1.735 | 16.69 |
| 7 | 1.993 | 28.54 |
| 8 | 2.311 | 48.02 |
| 9 | 2.600 | 70.50 |
| 10 | 2.866 | 96.45 |
| 12 | 3.267 | 148.28 |
| 14 | 3.499 | 190.06 |
| 16 | 3.608 | 216.39 |
| 18 | 3.672 | 236.07 |
| 20 | 3.711 | 251.34 |
| 22 | 3.738 | 263.87 |
| 24 | 3.756 | 274.16 |
| 26 | 3.767 | 281.81 |
| 28 | 3.772 | 285.66 |
| 30 | 3.773 | 286.88 |
| all | 3.780 | 302.84 |

A complete set of bands would give about the cell's 444 electrons, so 141 are missing, all in transitions above 24.83 eV. One electron's strength at the energy ΔE adds (4π e² ħ²/mV)/ΔE² = 0.92 eV²/ΔE² to the static permittivity. So the permittivity here is too low, by at most 141 × 0.92/24.83² = 0.21, and by less as far as those transitions lie higher.

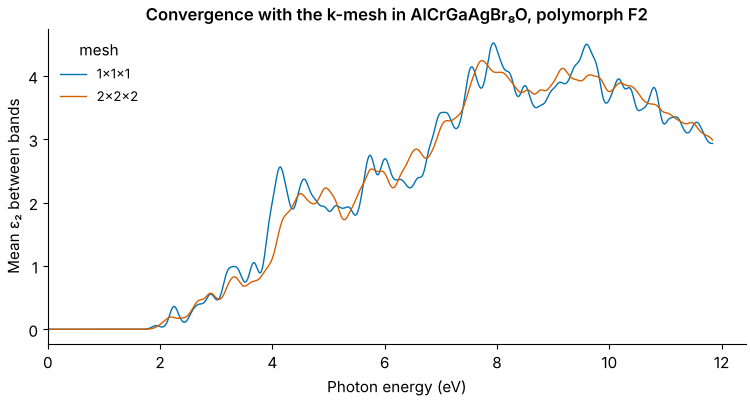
Ordering F2-3 (P1). The mean ε₂ of transitions between bands on each k-mesh, as calculated, with no shift and no further smoothing.

#### The gap

The band edges were sought on the finer mesh and in a further run at the held density, at Γ and at the points where the band edges lay without a U. These are VASP's levels in eV round the gap, where the edges and the least direct gap lie.

```
 spin component 1
 k-point     1 :       0.5000    0.5000    0.0000
  band No.  band energies     occupation
    227       0.2857      1.00000
    228       0.3213      1.00000
    229       2.1662      0.00000
    230       2.2327      0.00000
 spin component 1
 k-point     3 :       0.0000    0.0000    0.0000
  band No.  band energies     occupation
    227       0.2496      1.00000
    228       0.3091      1.00000
    229       2.1611      0.00000
    230       2.2393      0.00000
```

So r²SCAN+rVV10+U has the valence top at (0.5, 0.5, 0), spin 1 and the conduction bottom at Γ, spin 1, and its gap is 2.1611 − 0.3213 = 1.840 eV. The least direct gap is 1.845 eV, at (0.5, 0.5, 0), spin 1.

A semilocal functional tends to make gaps too narrow, so the levels were calculated again in the hybrid HSE06, with no U. A gap needs fewer k-points than a spectrum does. It was run at 500 eV on a 2×1×1 mesh, with the points where the band edges lay without a U added at no weight where the mesh lacks them. r²SCAN+U was run first with the same settings and no rVV10, to give the starting orbitals and a gap to compare with.

```
 spin component 1
 k-point     1 :       0.0000    0.0000    0.0000
  band No.  band energies     occupation
    227       0.2584      1.00000
    228       0.3175      1.00000
    229       2.1703      0.00000
    230       2.2486      0.00000
 k-point     2 :       0.5000    0.0000    0.0000
  band No.  band energies     occupation
    227       0.2652      1.00000
    228       0.2744      1.00000
    229       2.2517      0.00000
    230       2.3028      0.00000
 k-point     3 :       0.3333    0.5000    0.5000
  band No.  band energies     occupation
    227       0.2878      1.00000
    228       0.3179      1.00000
    229       2.1836      0.00000
    230       2.2654      0.00000
 spin component 2
 k-point     1 :       0.0000    0.0000    0.0000
  band No.  band energies     occupation
    215       0.1949      1.00000
    216       0.2724      1.00000
    217       3.5707      0.00000
    218       3.7500      0.00000
 k-point     2 :       0.5000    0.0000    0.0000
  band No.  band energies     occupation
    215       0.2209      1.00000
    216       0.2307      1.00000
    217       3.7112      0.00000
    218       3.7430      0.00000
 k-point     3 :       0.3333    0.5000    0.5000
  band No.  band energies     occupation
    215       0.2383      1.00000
    216       0.2605      1.00000
    217       3.7053      0.00000
    218       3.7301      0.00000
```

Its gap is 2.1703 − 0.3179 = 1.852 eV, and its least direct gap among these few points 1.853 eV. The hybrid then took these settings and cycles.

```
ENCUT = 500
NBANDS = 250
ISPIN = 2
GGA = PE
LHFCALC = True
HFSCREEN = 0.20787
PRECFOCK = Fast
```

```
       N       E                     dE             d eps       ncg     rms          rms(c)
DAV:   1    -0.243574581170E+03   -0.24357E+03   -0.50961E+00  5430   0.261E+01    0.977E+00
DAV:   2    -0.243804279371E+03   -0.22970E+00   -0.21149E+00  5520   0.597E+00    0.980E+00
DAV:   3    -0.243810454536E+03   -0.61752E-02   -0.16459E-01  5770   0.257E+00    0.893E+00
DAV:   4    -0.243802662394E+03    0.77921E-02   -0.37645E-02  5620   0.136E+00    0.718E+00
DAV:   5    -0.243801293795E+03    0.13686E-02   -0.15250E-02  4050   0.765E-01    0.554E+00
DAV:   6    -0.243801888462E+03   -0.59467E-03   -0.98492E-03  3650   0.543E-01    0.420E+00
DAV:   7    -0.243802406767E+03   -0.51830E-03   -0.27740E-03  2370   0.358E-01
   1 F= -.24380241E+03 E0= -.24380241E+03  d E =-.169922E-14  mag=    12.0000
```

These are its levels at every point that was run.

```
 spin component 1
 k-point     1 :       0.0000    0.0000    0.0000
  band No.  band energies     occupation
    227      -0.3441      1.00000
    228      -0.2712      1.00000
    229       2.4029      0.00000
    230       2.4920      0.00000
 k-point     2 :       0.5000    0.0000    0.0000
  band No.  band energies     occupation
    227      -0.3201      1.00000
    228      -0.3104      1.00000
    229       2.4935      0.00000
    230       2.5475      0.00000
 k-point     3 :       0.3333    0.5000    0.5000
  band No.  band energies     occupation
    227      -0.3039      1.00000
    228      -0.2710      1.00000
    229       2.4129      0.00000
    230       2.5106      0.00000
 spin component 2
 k-point     1 :       0.0000    0.0000    0.0000
  band No.  band energies     occupation
    215      -0.4221      1.00000
    216      -0.3245      1.00000
    217       3.8426      0.00000
    218       3.9753      0.00000
 k-point     2 :       0.5000    0.0000    0.0000
  band No.  band energies     occupation
    215      -0.3750      1.00000
    216      -0.3642      1.00000
    217       3.9266      0.00000
    218       3.9382      0.00000
 k-point     3 :       0.3333    0.5000    0.5000
  band No.  band energies     occupation
    215      -0.3631      1.00000
    216      -0.3412      1.00000
    217       3.9311      0.00000
    218       3.9447      0.00000
```

The valence top lies at (0.333, 0.5, 0.5) in spin 1 and the conduction bottom at Γ in spin 1, so the gap is 2.4029 − (-0.2710) = 2.674 eV. Among these points the least direct gap is 2.674 eV, at Γ. At the same settings the hybrid thus changes the gap by +0.822 eV. Those settings, with no rVV10, a lower cutoff and fewer points, take the gap from r²SCAN+rVV10+U's 1.840 to 1.852 eV, which no error bar here covers. Against the gap of the spectrum's own bands, HSE06's lies 2.6739 − 1.8398 = 0.8341 eV higher. Moving all their empty levels up by that puts their least direct gap at 1.845 + 0.834 = 2.68 eV.

These are the gaps within each spin, from the levels of those two runs.

| Spin | r²SCAN+U (eV) | HSE06 (eV) | Change |
| --- | --- | --- | --- |
| 1 | 1.852 | 2.674 | +0.822 |
| 2 | 3.299 | 4.167 | +0.868 |

For an error bar both were run again on a 1×1×1 mesh. First r²SCAN+U, then HSE06:

```
 spin component 1
 k-point     2 :       0.3333    0.5000    0.5000
  band No.  band energies     occupation
    227       0.2883      1.00000
    228       0.3183      1.00000
    229       2.1900      0.00000
    230       2.2717      0.00000
 spin component 1
 k-point     1 :       0.0000    0.0000    0.0000
  band No.  band energies     occupation
    227       0.2587      1.00000
    228       0.3180      1.00000
    229       2.1771      0.00000
    230       2.2545      0.00000
```

```
 spin component 1
 k-point     2 :       0.3333    0.5000    0.5000
  band No.  band energies     occupation
    227      -0.3004      1.00000
    228      -0.2670      1.00000
    229       2.4187      0.00000
    230       2.5177      0.00000
 spin component 1
 k-point     1 :       0.0000    0.0000    0.0000
  band No.  band energies     occupation
    227      -0.3489      1.00000
    228      -0.2760      1.00000
    229       2.4169      0.00000
    230       2.5019      0.00000
```

Here the gaps are 2.1771 − 0.3183 = 1.859 eV and 2.4169 − (-0.2670) = 2.684 eV, so the hybrid's change is +0.825 eV. HSE06's gaps on the two meshes differ by |2.6739 − 2.6839| = 0.0100 eV.

Heavy atoms' orbitals make up part of the band edges, so r²SCAN+U was also run with spinors and spin–orbit coupling, self-consistently on a 2×1×1 mesh with the points where the band edges lay without a U added, and with the spins along z. Without the coupling it gave edges that are already printed above. These are the edges with it, where each level holds one electron.

```
 k-point     1 :       0.0000    0.0000    0.0000
  band No.  band energies     occupation
    441       0.2210      1.00000
    442       0.2772      1.00000
    443       0.2964      1.00000
    444       0.3393      1.00000
    445       2.1751      0.00000
    446       2.2534      0.00000
    447       2.3458      0.00000
    448       2.5245      0.00000
```

The gap goes from 2.1703 − 0.3179 = 1.852 eV to 2.1751 − 0.3393 = 1.836 eV, a change of -0.017 eV. Added to HSE06's gap, that gives 2.66 eV. The spectrum below leaves the coupling out.

#### Which transitions are allowed

A transition's oscillator strength along an axis is f = ΔE |r|² / (ħ²/2m), with r the dipole between its two states, read from VASP's file WAVEDER. It is added up over degenerate levels, for one spin. ħ²/2m is 3.810 eV Å². Here and below, physical constants are CODATA's. V1 is the highest filled band and C1 the lowest empty one. Here a transition counts as allowed if f reaches 0.05 along some axis, as forbidden if it stays under 0.001, and as weak in between. These are the lowest at the points of the further run, among those from at most the 11 highest filled bands to at most the 7 lowest empty ones, with r²SCAN+rVV10+U's own energies.

At (0.5, 0.5, 0):

| ΔE (eV) | Spin | From | To | r² along x, y, z (Å²) | f along x | f along y | f along z | Kind |
| --- | --- | --- | --- | --- | --- | --- | --- | --- |
| 1.845 | 1 | V1 (Br p 52% and Ag d 43%) | C1 (Cr d 75% and Br p 20%) | 0.0006, 0.0002, 0.0010 | 0.0003 | 0.0001 | 0.0005 | forbidden |
| 1.880 | 1 | V2 (Br p 51% and Ag d 45%) | C1 (Cr d 75% and Br p 20%) | 0.0001, 0.0000, 0.0000 | 0.0001 | 0.0000 | 0.0000 | forbidden |
| 1.911 | 1 | V1 (Br p 52% and Ag d 43%) | C2 (Cr d 74% and Br p 22%) | 0.0001, 0.0004, 0.0002 | 0.0001 | 0.0002 | 0.0001 | forbidden |
| 1.947 | 1 | V2 (Br p 51% and Ag d 45%) | C2 (Cr d 74% and Br p 22%) | 0.0000, 0.0001, 0.0001 | 0.0000 | 0.0000 | 0.0000 | forbidden |
| 1.985 | 1 | V3 (Br p 54% and Ag d 42%) | C1 (Cr d 75% and Br p 20%) | 0.0002, 0.0009, 0.0008 | 0.0001 | 0.0005 | 0.0004 | forbidden |
| 2.023 | 1 | V4 (Br p 58% and Ag d 36%) | C1 (Cr d 75% and Br p 20%) | 0.0060, 0.0587, 0.0402 | 0.0032 | 0.0312 | 0.0214 | weak |
| 2.045 | 1 | V1 (Br p 52% and Ag d 43%) | C3 (Cr d 71% and Br p 24%) | 0.0139, 0.0041, 0.0424 | 0.0075 | 0.0022 | 0.0228 | weak |
| 2.051 | 1 | V3 (Br p 54% and Ag d 42%) | C2 (Cr d 74% and Br p 22%) | 0.0066, 0.0143, 0.0229 | 0.0035 | 0.0077 | 0.0123 | weak |
| 2.081 | 1 | V2 (Br p 51% and Ag d 45%) | C3 (Cr d 71% and Br p 24%) | 0.0010, 0.0003, 0.0034 | 0.0006 | 0.0002 | 0.0018 | weak |
| 2.090 | 1 | V4 (Br p 58% and Ag d 36%) | C2 (Cr d 74% and Br p 22%) | 0.0002, 0.0021, 0.0016 | 0.0001 | 0.0011 | 0.0009 | weak |
| 2.103 | 1 | V5 (Br p 75% and Ag d 15%) | C1 (Cr d 75% and Br p 20%) | 0.0041, 0.0034, 0.0003 | 0.0023 | 0.0019 | 0.0001 | weak |
| 2.132 | 1 | V1 (Br p 52% and Ag d 43%) | C4 (Cr d 70% and Br p 27%) | 0.0001, 0.0036, 0.0013 | 0.0000 | 0.0020 | 0.0007 | weak |

At (0.333, 0.5, 0.5):

| ΔE (eV) | Spin | From | To | r² along x, y, z (Å²) | f along x | f along y | f along z | Kind |
| --- | --- | --- | --- | --- | --- | --- | --- | --- |
| 1.863 | 1 | V1 (Br p 51% and Ag d 44%) | C1 (Cr d 75% and Br p 21%) | 0.0006, 0.0003, 0.0001 | 0.0003 | 0.0002 | 0.0001 | forbidden |
| 1.894 | 1 | V2 (Br p 51% and Ag d 44%) | C1 (Cr d 75% and Br p 21%) | 0.0009, 0.0000, 0.0003 | 0.0005 | 0.0000 | 0.0001 | forbidden |
| 1.946 | 1 | V1 (Br p 51% and Ag d 44%) | C2 (Cr d 73% and Br p 23%) | 0.0006, 0.0001, 0.0002 | 0.0003 | 0.0001 | 0.0001 | forbidden |
| 1.977 | 1 | V2 (Br p 51% and Ag d 44%) | C2 (Cr d 73% and Br p 23%) | 0.0004, 0.0001, 0.0001 | 0.0002 | 0.0000 | 0.0000 | forbidden |
| 1.986 | 1 | V3 (Br p 54% and Ag d 41%) | C1 (Cr d 75% and Br p 21%) | 0.0413, 0.0004, 0.0005 | 0.0215 | 0.0002 | 0.0002 | weak |
| 2.046 | 1 | V1 (Br p 51% and Ag d 44%) | C3 (Cr d 71% and Br p 24%) | 0.0156, 0.0110, 0.0011 | 0.0084 | 0.0059 | 0.0006 | weak |
| 2.046 | 1 | V4 (Br p 53% and Ag d 40%) | C1 (Cr d 75% and Br p 21%) | 0.0043, 0.0253, 0.0040 | 0.0023 | 0.0136 | 0.0021 | weak |
| 2.069 | 1 | V3 (Br p 54% and Ag d 41%) | C2 (Cr d 73% and Br p 23%) | 0.0039, 0.0000, 0.0001 | 0.0021 | 0.0000 | 0.0001 | weak |
| 2.076 | 1 | V2 (Br p 51% and Ag d 44%) | C3 (Cr d 71% and Br p 24%) | 0.0257, 0.0023, 0.0105 | 0.0140 | 0.0013 | 0.0057 | weak |
| 2.114 | 1 | V5 (Br p 77% and Ag d 15%) | C1 (Cr d 75% and Br p 21%) | 0.0149, 0.0181, 0.0003 | 0.0083 | 0.0100 | 0.0002 | weak |
| 2.129 | 1 | V4 (Br p 53% and Ag d 40%) | C2 (Cr d 73% and Br p 23%) | 0.0160, 0.0061, 0.0007 | 0.0089 | 0.0034 | 0.0004 | weak |
| 2.139 | 1 | V1 (Br p 51% and Ag d 44%) | C4 (Cr d 70% and Br p 26%) | 0.0098, 0.0115, 0.0056 | 0.0055 | 0.0064 | 0.0032 | weak |

At Γ:

| ΔE (eV) | Spin | From | To | r² along x, y, z (Å²) | f along x | f along y | f along z | Kind |
| --- | --- | --- | --- | --- | --- | --- | --- | --- |
| 1.852 | 1 | V1 (Br p 52% and Ag d 43%) | C1 (Cr d 75% and Br p 21%) | 0.0032, 0.0000, 0.0000 | 0.0016 | 0.0000 | 0.0000 | weak |
| 1.911 | 1 | V2 (Br p 49% and Ag d 46%) | C1 (Cr d 75% and Br p 21%) | 0.0438, 0.0001, 0.0012 | 0.0220 | 0.0001 | 0.0006 | weak |
| 1.930 | 1 | V1 (Br p 52% and Ag d 43%) | C2 (Cr d 74% and Br p 21%) | 0.0248, 0.0016, 0.0026 | 0.0125 | 0.0008 | 0.0013 | weak |
| 1.980 | 1 | V3 (Br p 55% and Ag d 40%) | C1 (Cr d 75% and Br p 21%) | 0.0021, 0.0001, 0.0001 | 0.0011 | 0.0001 | 0.0000 | weak |
| 1.990 | 1 | V2 (Br p 49% and Ag d 46%) | C2 (Cr d 74% and Br p 21%) | 0.0043, 0.0000, 0.0000 | 0.0022 | 0.0000 | 0.0000 | weak |
| 1.996 | 1 | V4 (Br p 50% and Ag d 44%) | C1 (Cr d 75% and Br p 21%) | 0.0000, 0.0001, 0.0000 | 0.0000 | 0.0000 | 0.0000 | forbidden |
| 2.023 | 1 | V1 (Br p 52% and Ag d 43%) | C3 (Cr d 72% and Br p 24%) | 0.0005, 0.0000, 0.0004 | 0.0002 | 0.0000 | 0.0002 | forbidden |
| 2.058 | 1 | V3 (Br p 55% and Ag d 40%) | C2 (Cr d 74% and Br p 21%) | 0.0004, 0.0000, 0.0001 | 0.0002 | 0.0000 | 0.0001 | forbidden |
| 2.075 | 1 | V4 (Br p 50% and Ag d 44%) | C2 (Cr d 74% and Br p 21%) | 0.0000, 0.0000, 0.0000 | 0.0000 | 0.0000 | 0.0000 | forbidden |
| 2.083 | 1 | V2 (Br p 49% and Ag d 46%) | C3 (Cr d 72% and Br p 24%) | 0.0028, 0.0001, 0.0000 | 0.0015 | 0.0000 | 0.0000 | weak |
| 2.114 | 1 | V5 (Br p 80% and Ag d 13%) | C1 (Cr d 75% and Br p 21%) | 0.0030, 0.0007, 0.0000 | 0.0016 | 0.0004 | 0.0000 | weak |
| 2.151 | 1 | V3 (Br p 55% and Ag d 40%) | C3 (Cr d 72% and Br p 24%) | 0.0335, 0.0028, 0.0013 | 0.0189 | 0.0016 | 0.0007 | weak |

The lowest transition, at (0.5, 0.5, 0), goes from Br p 52% and Ag d 43% to Cr d 75% and Br p 20%. It is forbidden. The lowest allowed one at the points listed lies 0.325 eV higher, at (0.5, 0.5, 0).

#### The spectrum

These are rows of VASP's imaginary part, every 0.1 eV and then every 0.5, on the 2×2×2 mesh, from just under the gap, before any shift.

```
  frequency dependent IMAGINARY DIELECTRIC FUNCTION (independent particle, no local field effects) density-density
     E(ev)      X         Y         Z
    1.600000    0.000007    0.000000    0.000005
    1.700000    0.000590    0.000021    0.000364
    1.800000    0.009008    0.000883    0.003971
    1.900000    0.036961    0.015064    0.018480
    2.000000    0.086065    0.073600    0.066093
    2.100000    0.182409    0.170481    0.085097
    2.200000    0.296054    0.230627    0.052110
    2.300000    0.327216    0.169944    0.030309
    2.400000    0.319913    0.181649    0.041307
    2.500000    0.362124    0.211791    0.094929
    2.600000    0.625892    0.262298    0.179409
    2.700000    0.781524    0.422917    0.186476
    2.800000    0.564113    0.784011    0.138469
    2.900000    0.493772    1.083344    0.130752
    3.000000    0.528754    0.856264    0.124636
    3.100000    0.663839    0.711028    0.131734
    3.200000    0.989860    0.850419    0.204075
    3.300000    1.259588    0.911228    0.314904
    3.400000    1.202611    0.747197    0.346173
    3.500000    1.008254    0.571997    0.436004
    3.600000    1.011955    0.665160    0.519092
    3.700000    1.049800    0.761592    0.494472
    3.800000    1.215518    0.805861    0.475958
    3.900000    1.421856    0.893722    0.574622
    4.000000    1.453809    1.118373    0.780639
    4.100000    1.747214    1.611869    1.075379
    4.200000    1.974743    2.014420    1.314241
    4.300000    2.036007    1.995256    1.553873
    4.400000    2.029629    2.120856    1.894601
    4.500000    1.975178    2.247300    2.226246
    4.600000    2.139328    2.013583    2.046173
    4.700000    2.227022    1.915214    1.800813
    4.800000    2.285156    2.027572    1.767427
    4.900000    2.377726    2.258559    1.935791
    5.000000    2.214847    2.161210    2.230163
    5.100000    1.995186    2.002602    2.246453
    5.200000    1.866207    1.760162    1.908019
    5.300000    1.834859    1.675752    1.715976
    5.400000    1.972185    1.794395    1.902743
    5.500000    2.173044    1.932226    2.141295
    5.600000    2.281036    2.033386    2.484419
    5.700000    2.424418    2.136733    2.821119
    5.800000    2.506053    2.211563    2.848693
    5.900000    2.431089    2.286439    2.765112
    6.000000    2.481323    2.316731    2.589281
    6.100000    2.378804    2.191752    2.256086
    6.200000    2.295811    2.406441    2.151561
    6.300000    2.386234    2.712956    2.274576
    6.400000    2.490963    2.848789    2.532585
    6.500000    2.643939    2.891014    2.896810
    6.600000    2.779460    2.730679    3.002446
    6.700000    2.826851    2.616170    2.688854
    6.800000    2.986462    2.713935    2.537786
    6.900000    3.173252    2.895163    2.760993
    7.000000    3.361654    3.023007    3.181919
    7.100000    3.281966    3.018560    3.569695
    7.200000    3.052198    3.078389    3.786604
    7.300000    3.202528    3.167421    3.721679
    7.400000    3.501072    3.337016    3.673905
    7.500000    3.864210    3.675263    3.811130
    7.600000    4.242399    3.994275    3.881347
    7.700000    4.358336    4.084819    4.245554
    7.800000    4.191487    3.830484    4.595674
    7.900000    3.959535    3.602208    4.706102
    8.000000    3.850606    3.556585    4.757998
    8.100000    3.864979    3.642533    4.664030
    8.200000    3.797875    3.660429    4.469651
    8.300000    3.675464    3.526130    4.360937
    8.400000    3.639472    3.404157    4.215977
    8.500000    3.687021    3.324765    4.266098
    8.600000    3.668284    3.197396    4.409539
    8.700000    3.482250    3.244569    4.456667
    8.800000    3.359221    3.382118    4.582165
    8.900000    3.274654    3.470709    4.616917
    9.000000    3.460538    3.785948    4.449664
    9.100000    3.785756    4.110141    4.271883
    9.200000    3.936344    4.172320    4.219157
    9.300000    3.842387    3.933388    4.191051
    9.400000    3.773661    3.732811    4.330630
    9.500000    3.615122    3.624213    4.537399
    9.600000    3.577962    3.849220    4.563884
    9.700000    3.595737    3.953513    4.480263
    9.800000    3.542708    3.948047    4.475647
    9.900000    3.502027    3.880150    4.229545
   10.000000    3.530538    3.802236    3.941711
   10.100000    3.723357    3.876493    3.875899
   10.200000    3.840000    3.869026    3.955612
   10.300000    3.855996    3.851538    3.845034
   10.400000    3.868962    3.787729    3.852819
   10.500000    3.783670    3.574834    3.871464
   10.600000    3.580071    3.515912    3.799755
   10.700000    3.399909    3.642700    3.657566
   10.800000    3.469093    3.612383    3.582336
   10.900000    3.544935    3.487832    3.422451
   11.000000    3.418622    3.516785    3.310656
   11.100000    3.457819    3.462664    3.241912
   11.200000    3.458852    3.388976    3.104461
   11.300000    3.409198    3.383047    3.017407
   11.400000    3.359712    3.405217    3.008178
   11.500000    3.312994    3.430668    3.007807
   11.600000    3.264457    3.285989    2.884247
   11.700000    3.206825    3.200304    2.822124
   11.800000    3.086923    3.270630    2.725863
   12.000000    2.899974    3.118190    2.529550
   12.500000    2.775173    2.694182    2.365875
   13.000000    2.484612    2.525757    2.301024
   13.500000    2.172154    2.092707    1.947658
   14.000000    1.853487    1.809767    1.625740
   14.500000    1.411487    1.579742    1.353912
   15.000000    1.255189    1.230128    1.237144
   15.500000    1.108492    1.181450    1.045898
   16.000000    0.978041    0.941411    0.980184
   16.500000    0.930603    0.893109    0.944987
   17.000000    0.875254    0.878123    0.855053
   17.500000    0.770610    0.743167    0.786691
   18.000000    0.679514    0.722230    0.736501
   18.500000    0.598056    0.621038    0.661211
   19.000000    0.548943    0.612831    0.601923
   19.500000    0.486006    0.514604    0.552756
   20.000000    0.508013    0.487078    0.513758
   20.500000    0.483656    0.488027    0.458861
   21.000000    0.413770    0.462742    0.414086
   21.500000    0.400732    0.385644    0.392680
   22.000000    0.378406    0.385381    0.365730
   22.500000    0.351159    0.355721    0.341331
   23.000000    0.342151    0.319603    0.322330
   23.500000    0.310040    0.290126    0.294491
   24.000000    0.274141    0.277758    0.257829
```

Every transition under 30 eV was moved up by the 0.834 eV that brings the gap to HSE06's, with its dipole kept, and ε₁ was found again. That takes the mean static permittivity from 3.78 to 3.50, with principal values from 3.29 to 3.76.

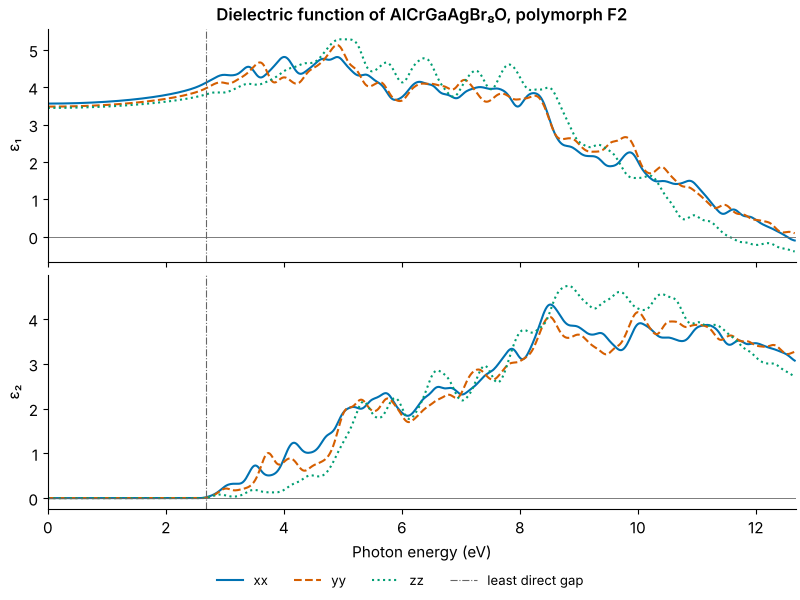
Ordering F2-3 (P1). The real (top) and imaginary (bottom) diagonal parts of the dielectric tensor from independent transitions in r²SCAN+rVV10+U, moved up by 0.83 eV to HSE06's gap, smoothed by 0.05 eV.

The table gives the tensor that results, in the axes above, each value as a mean over 0.02 eV. The complex index is n + ik = √ε, the absorption coefficient is α = 4πk/λ, and the reflectance face on is |(√ε − 1)/(√ε + 1)|². In the table n, k and α are those of the mean of the tensor's diagonal, and R is the mean over its three principal polarisations.

| Energy (eV) | ε₁ xx | ε₁ yy | ε₁ zz | ε₁ xy | ε₁ xz | ε₁ yz | ε₂ xx | ε₂ yy | ε₂ zz | ε₂ xy | ε₂ xz | ε₂ yz | n | k | α (1/µm) | R (%) |
| --- | --- | --- | --- | --- | --- | --- | --- | --- | --- | --- | --- | --- | --- | --- | --- | --- |
| 0.0 | 3.56 | 3.48 | 3.45 | 0.22 | 0.07 | 0.01 | 0.00 | 0.00 | 0.00 | 0.00 | 0.00 | 0.00 | 1.870 | 0.000 | 0.00 | 9.2 |
| 0.5 | 3.57 | 3.49 | 3.45 | 0.22 | 0.07 | 0.01 | 0.00 | 0.00 | 0.00 | 0.00 | 0.00 | 0.00 | 1.873 | 0.000 | 0.00 | 9.2 |
| 1.0 | 3.61 | 3.53 | 3.48 | 0.23 | 0.07 | 0.02 | 0.00 | 0.00 | 0.00 | 0.00 | 0.00 | 0.00 | 1.882 | 0.000 | 0.00 | 9.4 |
| 1.5 | 3.68 | 3.59 | 3.53 | 0.24 | 0.07 | 0.02 | 0.00 | 0.00 | 0.00 | 0.00 | 0.00 | 0.00 | 1.898 | 0.000 | 0.00 | 9.6 |
| 1.7 | 3.72 | 3.62 | 3.56 | 0.25 | 0.07 | 0.02 | 0.00 | 0.00 | 0.00 | 0.00 | 0.00 | 0.00 | 1.906 | 0.000 | 0.00 | 9.7 |
| 1.8 | 3.74 | 3.64 | 3.58 | 0.25 | 0.07 | 0.02 | 0.00 | 0.00 | 0.00 | 0.00 | 0.00 | 0.00 | 1.911 | 0.000 | 0.00 | 9.8 |
| 1.9 | 3.76 | 3.66 | 3.59 | 0.25 | 0.07 | 0.02 | 0.00 | 0.00 | 0.00 | 0.00 | 0.00 | 0.00 | 1.917 | 0.000 | 0.00 | 9.9 |
| 2.0 | 3.79 | 3.69 | 3.61 | 0.26 | 0.07 | 0.03 | 0.00 | 0.00 | 0.00 | 0.00 | 0.00 | 0.00 | 1.923 | 0.000 | 0.00 | 10.0 |
| 2.1 | 3.82 | 3.71 | 3.63 | 0.26 | 0.08 | 0.03 | 0.00 | 0.00 | 0.00 | 0.00 | 0.00 | 0.00 | 1.929 | 0.000 | 0.00 | 10.1 |
| 2.2 | 3.85 | 3.74 | 3.65 | 0.27 | 0.08 | 0.03 | 0.00 | 0.00 | 0.00 | 0.00 | 0.00 | 0.00 | 1.937 | 0.000 | 0.00 | 10.2 |
| 2.3 | 3.89 | 3.78 | 3.68 | 0.28 | 0.08 | 0.03 | 0.00 | 0.00 | 0.00 | 0.00 | 0.00 | 0.00 | 1.945 | 0.000 | 0.00 | 10.3 |
| 2.4 | 3.94 | 3.81 | 3.70 | 0.28 | 0.08 | 0.04 | 0.00 | 0.00 | 0.00 | 0.00 | 0.00 | 0.00 | 1.954 | 0.000 | 0.00 | 10.4 |
| 2.5 | 3.99 | 3.86 | 3.73 | 0.29 | 0.09 | 0.05 | 0.00 | 0.00 | 0.00 | 0.00 | 0.00 | 0.00 | 1.965 | 0.000 | 0.00 | 10.6 |
| 2.6 | 4.05 | 3.91 | 3.77 | 0.30 | 0.09 | 0.06 | 0.00 | 0.00 | 0.00 | 0.00 | 0.00 | 0.00 | 1.978 | 0.000 | 0.00 | 10.8 |
| 2.7 | 4.14 | 3.98 | 3.82 | 0.32 | 0.10 | 0.08 | 0.02 | 0.01 | 0.01 | 0.00 | 0.01 | 0.01 | 1.995 | 0.004 | 0.10 | 11.0 |
| 2.8 | 4.22 | 4.07 | 3.86 | 0.32 | 0.10 | 0.10 | 0.07 | 0.05 | 0.05 | 0.02 | 0.02 | 0.04 | 2.013 | 0.014 | 0.39 | 11.3 |
| 2.9 | 4.31 | 4.14 | 3.86 | 0.30 | 0.08 | 0.08 | 0.15 | 0.14 | 0.09 | 0.02 | 0.04 | 0.09 | 2.026 | 0.031 | 0.90 | 11.5 |
| 3.0 | 4.34 | 4.11 | 3.85 | 0.30 | 0.04 | 0.03 | 0.27 | 0.23 | 0.07 | -0.06 | 0.01 | 0.09 | 2.026 | 0.046 | 1.41 | 11.5 |
| 3.1 | 4.31 | 4.09 | 3.90 | 0.43 | 0.07 | 0.01 | 0.32 | 0.19 | 0.03 | -0.09 | -0.04 | 0.06 | 2.026 | 0.044 | 1.39 | 11.5 |
| 3.2 | 4.33 | 4.19 | 3.98 | 0.52 | 0.13 | 0.03 | 0.32 | 0.17 | 0.03 | -0.01 | -0.03 | 0.04 | 2.042 | 0.043 | 1.40 | 11.7 |
| 3.3 | 4.45 | 4.28 | 4.06 | 0.56 | 0.17 | 0.05 | 0.32 | 0.20 | 0.07 | 0.09 | 0.03 | 0.05 | 2.065 | 0.048 | 1.60 | 12.0 |
| 3.4 | 4.59 | 4.40 | 4.10 | 0.55 | 0.12 | 0.05 | 0.53 | 0.24 | 0.15 | 0.20 | 0.11 | 0.08 | 2.089 | 0.074 | 2.54 | 12.5 |
| 3.5 | 4.42 | 4.57 | 4.07 | 0.44 | 0.03 | 0.06 | 0.78 | 0.35 | 0.19 | 0.30 | 0.09 | 0.09 | 2.089 | 0.105 | 3.73 | 12.5 |
| 3.6 | 4.22 | 4.71 | 4.07 | 0.32 | 0.01 | 0.06 | 0.64 | 0.64 | 0.15 | 0.24 | 0.04 | 0.14 | 2.084 | 0.114 | 4.18 | 12.5 |
| 3.7 | 4.35 | 4.50 | 4.14 | 0.36 | 0.01 | -0.01 | 0.50 | 1.04 | 0.13 | 0.11 | -0.02 | 0.19 | 2.085 | 0.133 | 5.00 | 12.6 |
| 3.8 | 4.50 | 4.10 | 4.21 | 0.49 | 0.06 | -0.12 | 0.51 | 0.95 | 0.13 | 0.13 | -0.05 | 0.14 | 2.070 | 0.128 | 4.92 | 12.3 |
| 3.9 | 4.69 | 4.16 | 4.31 | 0.59 | 0.08 | -0.11 | 0.59 | 0.71 | 0.13 | 0.22 | -0.04 | 0.05 | 2.097 | 0.114 | 4.49 | 12.6 |
| 4.0 | 4.85 | 4.29 | 4.43 | 0.62 | 0.07 | -0.09 | 0.86 | 0.80 | 0.17 | 0.45 | -0.05 | 0.02 | 2.132 | 0.144 | 5.83 | 13.2 |
| 4.1 | 4.72 | 4.20 | 4.51 | 0.43 | 0.12 | -0.06 | 1.19 | 0.91 | 0.28 | 0.64 | -0.09 | -0.03 | 2.124 | 0.187 | 7.77 | 13.4 |
| 4.2 | 4.43 | 4.07 | 4.54 | 0.16 | 0.20 | 0.01 | 1.26 | 0.82 | 0.34 | 0.64 | -0.06 | -0.05 | 2.094 | 0.193 | 8.20 | 13.0 |
| 4.3 | 4.33 | 4.16 | 4.63 | 0.03 | 0.20 | 0.06 | 1.07 | 0.61 | 0.40 | 0.42 | 0.00 | 0.00 | 2.097 | 0.165 | 7.19 | 12.9 |
| 4.4 | 4.46 | 4.41 | 4.65 | 0.09 | 0.19 | 0.05 | 1.00 | 0.62 | 0.50 | 0.34 | 0.01 | 0.04 | 2.129 | 0.166 | 7.42 | 13.3 |
| 4.5 | 4.58 | 4.51 | 4.65 | 0.09 | 0.22 | 0.06 | 1.03 | 0.74 | 0.51 | 0.31 | 0.01 | 0.04 | 2.147 | 0.177 | 8.06 | 13.6 |
| 4.6 | 4.74 | 4.61 | 4.76 | 0.06 | 0.26 | 0.09 | 1.14 | 0.78 | 0.47 | 0.28 | 0.06 | 0.06 | 2.176 | 0.184 | 8.56 | 14.0 |
| 4.7 | 4.77 | 4.76 | 4.96 | 0.07 | 0.23 | 0.11 | 1.38 | 0.85 | 0.53 | 0.21 | 0.14 | 0.10 | 2.207 | 0.208 | 9.92 | 14.6 |
| 4.8 | 4.72 | 4.99 | 5.16 | 0.07 | 0.18 | 0.11 | 1.44 | 1.02 | 0.70 | 0.18 | 0.13 | 0.19 | 2.239 | 0.235 | 11.44 | 15.1 |
| 4.9 | 4.84 | 5.18 | 5.28 | 0.09 | 0.20 | 0.03 | 1.62 | 1.42 | 0.98 | 0.11 | 0.14 | 0.27 | 2.277 | 0.294 | 14.59 | 15.9 |
| 5.0 | 4.71 | 4.99 | 5.28 | 0.16 | 0.18 | -0.05 | 1.93 | 1.92 | 1.23 | 0.07 | 0.21 | 0.25 | 2.266 | 0.373 | 18.92 | 16.2 |
| 5.1 | 4.52 | 4.62 | 5.28 | 0.21 | 0.11 | -0.07 | 2.01 | 2.03 | 1.46 | 0.05 | 0.20 | 0.24 | 2.231 | 0.411 | 21.25 | 16.0 |
| 5.2 | 4.36 | 4.53 | 5.26 | 0.30 | 0.14 | -0.09 | 2.05 | 2.06 | 1.76 | 0.04 | 0.21 | 0.27 | 2.216 | 0.442 | 23.28 | 15.9 |
| 5.3 | 4.30 | 4.30 | 5.00 | 0.37 | 0.08 | -0.21 | 1.97 | 2.24 | 2.15 | 0.07 | 0.31 | 0.34 | 2.184 | 0.486 | 26.11 | 15.8 |
| 5.4 | 4.36 | 4.00 | 4.52 | 0.45 | -0.10 | -0.39 | 2.07 | 2.10 | 2.14 | 0.11 | 0.32 | 0.27 | 2.130 | 0.493 | 27.01 | 15.2 |
| 5.5 | 4.23 | 4.04 | 4.40 | 0.52 | -0.24 | -0.51 | 2.22 | 1.93 | 1.87 | 0.22 | 0.17 | 0.07 | 2.109 | 0.476 | 26.53 | 14.7 |
| 5.6 | 4.13 | 4.15 | 4.51 | 0.51 | -0.24 | -0.42 | 2.25 | 1.96 | 1.77 | 0.33 | -0.05 | -0.15 | 2.117 | 0.470 | 26.69 | 14.7 |
| 5.7 | 4.00 | 4.10 | 4.67 | 0.50 | -0.11 | -0.32 | 2.36 | 2.21 | 1.85 | 0.48 | -0.24 | -0.24 | 2.124 | 0.503 | 29.08 | 15.1 |
| 5.8 | 3.71 | 3.78 | 4.64 | 0.29 | 0.15 | -0.17 | 2.31 | 2.23 | 2.15 | 0.58 | -0.29 | -0.33 | 2.082 | 0.535 | 31.47 | 14.9 |
| 5.9 | 3.65 | 3.65 | 4.33 | 0.17 | 0.31 | 0.00 | 2.05 | 2.05 | 2.28 | 0.47 | -0.13 | -0.32 | 2.037 | 0.522 | 31.23 | 14.2 |
| 6.0 | 3.72 | 3.61 | 4.07 | 0.14 | 0.33 | 0.16 | 1.91 | 1.85 | 2.04 | 0.39 | -0.02 | -0.24 | 2.008 | 0.481 | 29.25 | 13.5 |
| 6.1 | 3.89 | 3.80 | 4.26 | 0.18 | 0.36 | 0.23 | 1.81 | 1.66 | 1.73 | 0.27 | 0.04 | -0.08 | 2.041 | 0.425 | 26.27 | 13.4 |
| 6.2 | 4.09 | 4.01 | 4.59 | 0.32 | 0.41 | 0.22 | 1.91 | 1.75 | 1.82 | 0.30 | 0.16 | 0.04 | 2.102 | 0.435 | 27.35 | 14.2 |
| 6.3 | 4.16 | 4.10 | 4.73 | 0.28 | 0.34 | 0.21 | 2.11 | 1.87 | 2.05 | 0.40 | 0.31 | 0.17 | 2.133 | 0.471 | 30.07 | 14.9 |
| 6.4 | 4.09 | 4.09 | 4.80 | 0.24 | 0.26 | 0.12 | 2.27 | 2.02 | 2.35 | 0.32 | 0.32 | 0.30 | 2.143 | 0.516 | 33.47 | 15.4 |
| 6.5 | 4.08 | 4.10 | 4.65 | 0.40 | 0.29 | -0.01 | 2.35 | 2.09 | 2.73 | 0.28 | 0.40 | 0.36 | 2.142 | 0.558 | 36.75 | 15.8 |
| 6.6 | 3.93 | 4.05 | 4.26 | 0.50 | 0.15 | -0.15 | 2.51 | 2.20 | 2.88 | 0.49 | 0.58 | 0.39 | 2.108 | 0.601 | 40.18 | 15.8 |
| 6.7 | 3.81 | 4.04 | 4.00 | 0.38 | -0.11 | -0.31 | 2.44 | 2.25 | 2.79 | 0.64 | 0.57 | 0.35 | 2.076 | 0.601 | 40.78 | 15.6 |
| 6.8 | 3.80 | 3.96 | 3.80 | 0.22 | -0.27 | -0.44 | 2.47 | 2.34 | 2.67 | 0.67 | 0.39 | 0.24 | 2.055 | 0.607 | 41.81 | 15.4 |
| 6.9 | 3.68 | 3.93 | 3.71 | 0.10 | -0.26 | -0.48 | 2.44 | 2.22 | 2.37 | 0.54 | 0.21 | 0.07 | 2.027 | 0.578 | 40.41 | 14.7 |
| 7.0 | 3.75 | 4.17 | 3.97 | 0.23 | -0.19 | -0.42 | 2.29 | 2.29 | 2.14 | 0.41 | 0.13 | -0.07 | 2.064 | 0.543 | 38.49 | 14.7 |
| 7.1 | 3.91 | 4.20 | 4.24 | 0.39 | -0.16 | -0.33 | 2.36 | 2.62 | 2.23 | 0.52 | 0.12 | -0.11 | 2.108 | 0.571 | 41.07 | 15.5 |
| 7.2 | 3.96 | 4.00 | 4.43 | 0.40 | -0.14 | -0.29 | 2.46 | 2.82 | 2.42 | 0.69 | 0.08 | -0.12 | 2.120 | 0.606 | 44.20 | 16.0 |
| 7.3 | 4.01 | 3.79 | 4.45 | 0.30 | -0.09 | -0.25 | 2.58 | 2.89 | 2.78 | 0.87 | 0.05 | -0.12 | 2.122 | 0.649 | 47.99 | 16.5 |
| 7.4 | 3.99 | 3.59 | 4.16 | 0.11 | -0.05 | -0.26 | 2.74 | 2.79 | 3.01 | 0.93 | 0.08 | -0.12 | 2.092 | 0.680 | 50.99 | 16.5 |
| 7.5 | 3.94 | 3.63 | 3.88 | -0.07 | -0.09 | -0.25 | 2.81 | 2.64 | 2.82 | 0.90 | 0.12 | -0.14 | 2.065 | 0.667 | 50.73 | 16.2 |
| 7.6 | 3.98 | 3.79 | 4.07 | -0.19 | -0.14 | -0.24 | 2.93 | 2.66 | 2.55 | 0.74 | 0.07 | -0.14 | 2.090 | 0.649 | 49.97 | 16.3 |
| 7.7 | 3.93 | 3.84 | 4.44 | -0.12 | -0.14 | -0.24 | 3.11 | 2.83 | 2.65 | 0.58 | -0.01 | -0.13 | 2.127 | 0.673 | 52.49 | 16.9 |
| 7.8 | 3.82 | 3.78 | 4.64 | 0.01 | -0.07 | -0.27 | 3.30 | 3.00 | 3.03 | 0.60 | -0.09 | -0.15 | 2.145 | 0.724 | 57.27 | 17.7 |
| 7.9 | 3.53 | 3.66 | 4.55 | -0.01 | 0.04 | -0.32 | 3.36 | 3.03 | 3.46 | 0.73 | -0.10 | -0.20 | 2.124 | 0.773 | 61.86 | 18.0 |
| 8.0 | 3.46 | 3.68 | 4.28 | -0.10 | 0.12 | -0.31 | 3.10 | 3.05 | 3.73 | 0.72 | -0.02 | -0.32 | 2.102 | 0.783 | 63.47 | 17.8 |
| 8.1 | 3.74 | 3.69 | 3.98 | -0.10 | 0.12 | -0.20 | 3.12 | 3.14 | 3.77 | 0.69 | 0.05 | -0.39 | 2.105 | 0.794 | 65.17 | 18.0 |
| 8.2 | 3.85 | 3.76 | 3.91 | -0.10 | 0.10 | -0.11 | 3.40 | 3.25 | 3.67 | 0.70 | 0.12 | -0.34 | 2.121 | 0.811 | 67.41 | 18.4 |
| 8.3 | 3.84 | 3.78 | 3.95 | -0.09 | -0.02 | -0.13 | 3.72 | 3.55 | 3.76 | 0.74 | 0.13 | -0.29 | 2.143 | 0.858 | 72.21 | 19.3 |
| 8.4 | 3.64 | 3.56 | 3.93 | -0.13 | -0.04 | -0.16 | 4.13 | 3.90 | 3.85 | 0.81 | -0.02 | -0.34 | 2.137 | 0.927 | 78.89 | 20.1 |
| 8.5 | 3.15 | 3.13 | 4.03 | -0.20 | 0.10 | -0.12 | 4.36 | 4.10 | 4.10 | 0.86 | -0.08 | -0.41 | 2.105 | 0.994 | 85.66 | 20.8 |
| 8.6 | 2.71 | 2.70 | 3.82 | -0.33 | 0.23 | -0.04 | 4.25 | 3.93 | 4.51 | 0.87 | -0.05 | -0.42 | 2.038 | 1.038 | 90.47 | 21.0 |
| 8.7 | 2.47 | 2.59 | 3.45 | -0.39 | 0.31 | -0.02 | 4.04 | 3.66 | 4.68 | 0.78 | 0.09 | -0.38 | 1.981 | 1.042 | 91.88 | 20.6 |
| 8.8 | 2.43 | 2.63 | 3.13 | -0.38 | 0.29 | -0.06 | 3.86 | 3.56 | 4.75 | 0.78 | 0.22 | -0.46 | 1.952 | 1.040 | 92.74 | 20.3 |
| 8.9 | 2.40 | 2.63 | 2.77 | -0.42 | 0.20 | 0.09 | 3.85 | 3.61 | 4.72 | 0.81 | 0.29 | -0.58 | 1.926 | 1.054 | 95.05 | 20.4 |
| 9.0 | 2.26 | 2.49 | 2.53 | -0.49 | 0.16 | 0.28 | 3.83 | 3.67 | 4.53 | 0.82 | 0.30 | -0.54 | 1.885 | 1.063 | 97.00 | 20.4 |
| 9.1 | 2.16 | 2.31 | 2.45 | -0.54 | 0.14 | 0.42 | 3.72 | 3.58 | 4.39 | 0.83 | 0.34 | -0.41 | 1.849 | 1.054 | 97.21 | 20.1 |
| 9.2 | 2.16 | 2.27 | 2.37 | -0.65 | 0.08 | 0.46 | 3.64 | 3.43 | 4.26 | 0.87 | 0.39 | -0.19 | 1.827 | 1.035 | 96.46 | 19.8 |
| 9.3 | 2.15 | 2.28 | 2.48 | -0.80 | 0.00 | 0.33 | 3.66 | 3.35 | 4.22 | 0.86 | 0.41 | -0.07 | 1.830 | 1.023 | 96.47 | 19.7 |
| 9.4 | 2.00 | 2.29 | 2.43 | -0.99 | -0.13 | 0.25 | 3.71 | 3.24 | 4.37 | 0.82 | 0.38 | -0.09 | 1.821 | 1.037 | 98.79 | 20.1 |
| 9.5 | 1.87 | 2.48 | 2.32 | -1.18 | -0.11 | 0.27 | 3.53 | 3.19 | 4.42 | 0.59 | 0.22 | -0.10 | 1.810 | 1.026 | 98.80 | 20.2 |
| 9.6 | 1.89 | 2.55 | 2.21 | -1.19 | 0.01 | 0.27 | 3.41 | 3.36 | 4.55 | 0.35 | 0.25 | -0.02 | 1.816 | 1.039 | 101.10 | 20.4 |
| 9.7 | 2.01 | 2.60 | 1.95 | -1.15 | -0.03 | 0.20 | 3.27 | 3.41 | 4.63 | 0.15 | 0.35 | 0.04 | 1.809 | 1.042 | 102.44 | 20.3 |
| 9.8 | 2.23 | 2.69 | 1.66 | -1.00 | -0.09 | 0.08 | 3.38 | 3.66 | 4.53 | 0.02 | 0.37 | 0.07 | 1.821 | 1.059 | 105.15 | 20.4 |
| 9.9 | 2.28 | 2.56 | 1.57 | -0.95 | -0.16 | -0.04 | 3.67 | 4.00 | 4.32 | 0.02 | 0.35 | -0.07 | 1.826 | 1.094 | 109.82 | 21.0 |
| 10.0 | 2.02 | 2.14 | 1.57 | -0.92 | -0.17 | 0.05 | 3.93 | 4.20 | 4.23 | -0.09 | 0.30 | -0.21 | 1.796 | 1.147 | 116.25 | 21.8 |
| 10.1 | 1.74 | 1.78 | 1.58 | -0.84 | -0.20 | 0.16 | 3.88 | 4.03 | 4.19 | -0.14 | 0.33 | -0.21 | 1.743 | 1.157 | 118.44 | 21.8 |
| 10.2 | 1.58 | 1.68 | 1.66 | -0.81 | -0.25 | 0.19 | 3.81 | 3.81 | 4.25 | -0.19 | 0.26 | -0.16 | 1.720 | 1.149 | 118.83 | 21.6 |
| 10.3 | 1.47 | 1.75 | 1.55 | -0.73 | -0.22 | 0.22 | 3.66 | 3.63 | 4.49 | -0.25 | 0.27 | -0.15 | 1.706 | 1.151 | 120.11 | 21.4 |
| 10.4 | 1.50 | 1.92 | 1.27 | -0.68 | -0.28 | 0.25 | 3.58 | 3.75 | 4.58 | -0.30 | 0.28 | -0.13 | 1.706 | 1.162 | 122.53 | 21.7 |
| 10.5 | 1.48 | 1.74 | 1.02 | -0.52 | -0.31 | 0.28 | 3.59 | 3.96 | 4.50 | -0.34 | 0.19 | -0.08 | 1.684 | 1.193 | 126.93 | 22.2 |
| 10.6 | 1.41 | 1.57 | 0.85 | -0.45 | -0.24 | 0.26 | 3.56 | 3.94 | 4.48 | -0.25 | 0.19 | -0.04 | 1.653 | 1.208 | 129.81 | 22.4 |
| 10.7 | 1.41 | 1.39 | 0.53 | -0.43 | -0.32 | 0.26 | 3.51 | 3.93 | 4.34 | -0.22 | 0.23 | -0.03 | 1.611 | 1.219 | 132.20 | 22.7 |
| 10.8 | 1.46 | 1.33 | 0.44 | -0.39 | -0.36 | 0.26 | 3.50 | 3.79 | 4.02 | -0.16 | 0.11 | 0.02 | 1.582 | 1.193 | 130.57 | 22.2 |
| 10.9 | 1.52 | 1.31 | 0.56 | -0.47 | -0.25 | 0.25 | 3.65 | 3.86 | 3.86 | -0.11 | 0.10 | 0.02 | 1.595 | 1.188 | 131.26 | 22.1 |
| 11.0 | 1.37 | 1.18 | 0.57 | -0.52 | -0.28 | 0.26 | 3.82 | 3.87 | 3.95 | -0.23 | 0.20 | 0.08 | 1.590 | 1.220 | 136.06 | 22.8 |
| 11.1 | 1.18 | 1.05 | 0.43 | -0.37 | -0.40 | 0.19 | 3.85 | 3.86 | 3.89 | -0.30 | 0.14 | 0.14 | 1.558 | 1.241 | 139.64 | 23.3 |
| 11.2 | 1.00 | 0.89 | 0.43 | -0.28 | -0.36 | 0.09 | 3.88 | 3.82 | 3.83 | -0.21 | 0.06 | 0.10 | 1.532 | 1.254 | 142.39 | 23.5 |
| 11.3 | 0.80 | 0.74 | 0.33 | -0.27 | -0.39 | 0.10 | 3.81 | 3.66 | 3.88 | -0.14 | 0.05 | 0.01 | 1.494 | 1.268 | 145.17 | 23.9 |
| 11.4 | 0.61 | 0.82 | 0.16 | -0.27 | -0.37 | 0.14 | 3.67 | 3.50 | 3.83 | -0.05 | -0.01 | 0.02 | 1.455 | 1.260 | 145.54 | 23.8 |
| 11.5 | 0.62 | 0.87 | 0.03 | -0.36 | -0.37 | 0.15 | 3.43 | 3.60 | 3.71 | 0.04 | 0.00 | 0.00 | 1.436 | 1.247 | 145.29 | 23.7 |
| 11.6 | 0.75 | 0.70 | -0.03 | -0.51 | -0.39 | 0.20 | 3.42 | 3.65 | 3.60 | 0.00 | -0.09 | 0.01 | 1.425 | 1.248 | 146.73 | 24.0 |
| 11.7 | 0.68 | 0.59 | -0.14 | -0.57 | -0.32 | 0.20 | 3.55 | 3.52 | 3.49 | -0.11 | -0.13 | 0.04 | 1.399 | 1.257 | 149.10 | 24.4 |
| 11.8 | 0.53 | 0.61 | -0.14 | -0.56 | -0.30 | 0.21 | 3.46 | 3.50 | 3.34 | -0.21 | -0.11 | 0.06 | 1.375 | 1.248 | 149.22 | 24.3 |
| 11.9 | 0.55 | 0.49 | -0.18 | -0.48 | -0.29 | 0.20 | 3.43 | 3.50 | 3.28 | -0.28 | -0.14 | 0.09 | 1.361 | 1.251 | 150.90 | 24.5 |
| 12.0 | 0.45 | 0.45 | -0.23 | -0.46 | -0.29 | 0.21 | 3.47 | 3.40 | 3.15 | -0.27 | -0.14 | 0.09 | 1.336 | 1.249 | 151.97 | 24.6 |
| 12.1 | 0.34 | 0.42 | -0.20 | -0.43 | -0.30 | 0.24 | 3.42 | 3.39 | 3.04 | -0.33 | -0.22 | 0.13 | 1.319 | 1.245 | 152.67 | 24.6 |
| 12.2 | 0.27 | 0.40 | -0.16 | -0.37 | -0.18 | 0.23 | 3.37 | 3.37 | 3.00 | -0.29 | -0.26 | 0.22 | 1.308 | 1.241 | 153.47 | 24.4 |
| 12.3 | 0.20 | 0.30 | -0.20 | -0.45 | -0.15 | 0.12 | 3.33 | 3.44 | 3.02 | -0.29 | -0.21 | 0.25 | 1.297 | 1.258 | 156.87 | 24.9 |
| 12.4 | 0.12 | 0.12 | -0.31 | -0.44 | -0.12 | 0.10 | 3.28 | 3.35 | 2.93 | -0.42 | -0.21 | 0.20 | 1.258 | 1.267 | 159.23 | 25.6 |
| 12.5 | 0.03 | 0.11 | -0.31 | -0.33 | -0.09 | 0.10 | 3.23 | 3.21 | 2.84 | -0.45 | -0.17 | 0.25 | 1.232 | 1.255 | 159.00 | 25.4 |
| 12.6 | -0.08 | 0.14 | -0.37 | -0.29 | -0.09 | 0.03 | 3.13 | 3.23 | 2.77 | -0.44 | -0.15 | 0.24 | 1.213 | 1.255 | 160.29 | 25.5 |
| 13.0 | -0.05 | -0.27 | -0.36 | -0.15 | -0.14 | -0.02 | 2.88 | 2.94 | 2.42 | -0.36 | -0.08 | 0.08 | 1.124 | 1.221 | 160.88 | 25.4 |
| 13.5 | -0.38 | -0.29 | -0.21 | -0.05 | -0.08 | -0.08 | 2.71 | 2.66 | 2.50 | -0.38 | -0.20 | 0.07 | 1.082 | 1.211 | 165.74 | 25.5 |
| 14.0 | -0.56 | -0.61 | -0.53 | 0.09 | 0.07 | -0.01 | 2.25 | 2.38 | 2.12 | -0.36 | -0.10 | -0.02 | 0.936 | 1.201 | 170.44 | 27.9 |
| 14.5 | -0.62 | -0.66 | -0.61 | 0.13 | 0.00 | 0.04 | 2.08 | 1.91 | 1.87 | -0.19 | -0.10 | 0.10 | 0.844 | 1.159 | 170.32 | 28.8 |
| 15.0 | -0.68 | -0.52 | -0.51 | 0.07 | 0.06 | 0.00 | 1.69 | 1.79 | 1.63 | -0.15 | -0.07 | 0.05 | 0.782 | 1.089 | 165.49 | 28.2 |
| 15.5 | -0.50 | -0.62 | -0.46 | 0.08 | 0.02 | -0.05 | 1.34 | 1.34 | 1.25 | -0.08 | -0.03 | -0.01 | 0.665 | 0.984 | 154.58 | 28.9 |
| 16.0 | -0.47 | -0.43 | -0.39 | 0.09 | 0.02 | -0.03 | 1.18 | 1.15 | 1.17 | -0.09 | -0.08 | 0.03 | 0.637 | 0.915 | 148.40 | 27.5 |
| 16.5 | -0.35 | -0.40 | -0.21 | 0.09 | 0.04 | -0.03 | 1.07 | 1.09 | 1.04 | -0.08 | -0.06 | 0.04 | 0.632 | 0.847 | 141.67 | 25.2 |
| 17.0 | -0.21 | -0.24 | -0.18 | 0.07 | 0.04 | -0.08 | 0.96 | 0.90 | 0.96 | -0.02 | -0.02 | 0.00 | 0.615 | 0.766 | 131.97 | 23.0 |
| 17.5 | -0.18 | -0.15 | -0.13 | 0.04 | 0.04 | -0.06 | 0.89 | 0.88 | 0.92 | -0.04 | -0.03 | 0.02 | 0.614 | 0.728 | 129.19 | 21.6 |
| 18.0 | -0.16 | -0.13 | -0.06 | 0.05 | 0.00 | -0.04 | 0.81 | 0.83 | 0.82 | -0.01 | 0.01 | 0.00 | 0.599 | 0.688 | 125.45 | 21.0 |
| 18.5 | -0.13 | -0.06 | -0.05 | 0.05 | -0.01 | -0.03 | 0.70 | 0.76 | 0.76 | 0.00 | 0.02 | -0.05 | 0.578 | 0.642 | 120.31 | 20.5 |
| 19.0 | -0.05 | -0.04 | -0.03 | 0.01 | 0.00 | 0.02 | 0.69 | 0.66 | 0.70 | -0.01 | -0.03 | -0.02 | 0.566 | 0.600 | 115.49 | 19.5 |
| 19.5 | 0.01 | 0.02 | 0.01 | 0.02 | 0.02 | 0.00 | 0.60 | 0.62 | 0.64 | 0.00 | -0.02 | 0.00 | 0.565 | 0.551 | 108.95 | 17.9 |
| 20.0 | 0.04 | 0.03 | 0.05 | 0.01 | 0.00 | 0.00 | 0.50 | 0.58 | 0.59 | 0.00 | 0.01 | -0.01 | 0.547 | 0.508 | 102.92 | 17.5 |
| 20.5 | 0.14 | 0.09 | 0.07 | 0.02 | -0.01 | 0.00 | 0.51 | 0.52 | 0.53 | 0.00 | -0.01 | -0.01 | 0.561 | 0.462 | 96.08 | 15.4 |
| 21.0 | 0.16 | 0.15 | 0.10 | 0.00 | 0.01 | -0.02 | 0.50 | 0.48 | 0.49 | 0.01 | -0.01 | -0.01 | 0.568 | 0.431 | 91.68 | 14.1 |
| 21.5 | 0.16 | 0.17 | 0.14 | 0.00 | 0.00 | 0.00 | 0.45 | 0.48 | 0.45 | -0.02 | 0.00 | 0.00 | 0.568 | 0.407 | 88.73 | 13.5 |
| 22.0 | 0.21 | 0.17 | 0.18 | 0.00 | -0.01 | -0.01 | 0.42 | 0.43 | 0.40 | -0.01 | -0.01 | 0.00 | 0.567 | 0.367 | 81.89 | 12.5 |
| 22.5 | 0.23 | 0.22 | 0.21 | 0.01 | 0.01 | 0.00 | 0.39 | 0.38 | 0.37 | -0.01 | -0.01 | -0.01 | 0.574 | 0.330 | 75.19 | 11.2 |
| 23.0 | 0.24 | 0.24 | 0.24 | 0.02 | -0.01 | 0.00 | 0.36 | 0.36 | 0.37 | -0.01 | 0.00 | -0.01 | 0.582 | 0.312 | 72.79 | 10.5 |
| 23.5 | 0.27 | 0.24 | 0.25 | 0.00 | 0.00 | 0.01 | 0.34 | 0.34 | 0.34 | -0.02 | 0.00 | -0.01 | 0.584 | 0.290 | 69.16 | 9.9 |
| 24.0 | 0.28 | 0.27 | 0.27 | 0.01 | 0.00 | 0.01 | 0.32 | 0.30 | 0.31 | -0.01 | -0.01 | 0.00 | 0.585 | 0.266 | 64.69 | 9.4 |
| 24.5 | 0.28 | 0.31 | 0.29 | 0.00 | 0.00 | 0.01 | 0.30 | 0.30 | 0.29 | -0.01 | -0.01 | 0.00 | 0.597 | 0.250 | 61.96 | 8.6 |
| 25.0 | 0.31 | 0.31 | 0.31 | 0.01 | 0.00 | 0.00 | 0.26 | 0.27 | 0.25 | -0.01 | -0.01 | 0.01 | 0.596 | 0.219 | 55.58 | 8.2 |

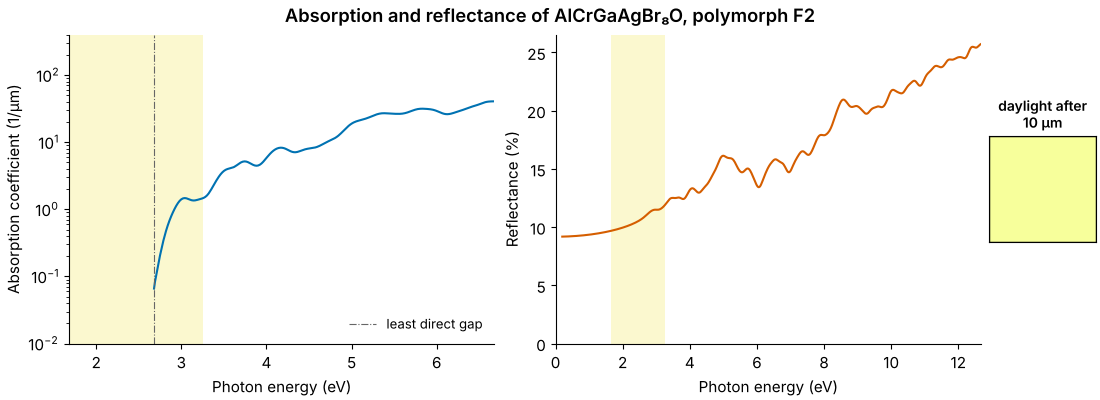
Ordering F2-3 (P1). The absorption coefficient of the mean permittivity (left), and the reflectance face on as a mean over polarisations, smoothed by 0.05 eV (middle), moved up by 0.83 eV to HSE06's gap. Yellow marks the visible range. The square is the colour of daylight after 10 µm of the crystal, with no loss to reflection.

Daylight that has passed 10 µm of the crystal has the CIELAB coordinates L* 100, a* -21, b* 49, which is yellow-green. With no shift it has L* 11, a* 47, b* 20, which is dark red. Daylight and the eye are the CIE's standards, D65 and the observer of 1931.

These are the most prominent peaks of the mean ε₂ between bands below 13 eV, after smoothing by 0.1 eV. The shares are those of the transitions within 0.25 eV of each, by the shells on which they start and end.

| Energy (eV) | ε₂ | Largest shares |
| --- | --- | --- |
| 8.60 | 4.17 | Br p → Br p 14%, Br p → Ga s 14% and Br p → Br d 8% |


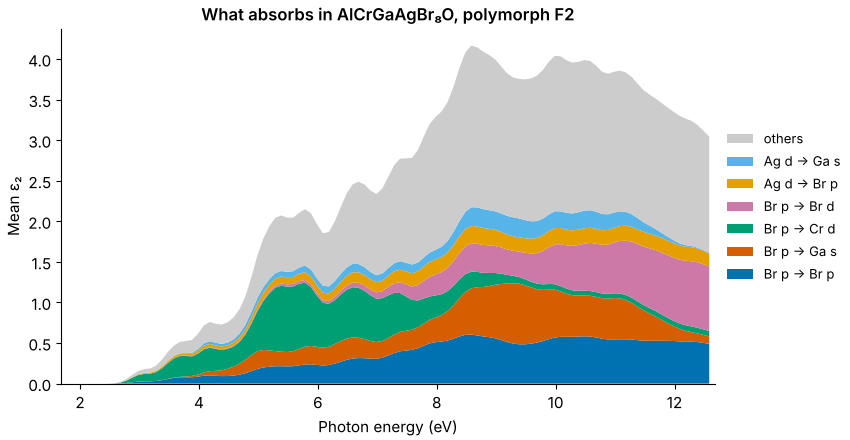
Ordering F2-3 (P1). The mean ε₂, moved up by 0.83 eV to HSE06's gap, smoothed by 0.1 eV and split by the shells on which its transitions start and end. The shares are those at the coarser mesh's points, by the states' weights in the atoms' spheres.

#### Energy loss and films

A fast electron loses energy in proportion to −Im(1/ε), which peaks at a plasmon, where ε₁ passes through zero. A peak at which ε₁ stays far from zero comes from transitions between bands, and the main plasmon can lie above the range shown. Local fields, which are left out, move such peaks, and transitions above 30 eV count here only by their static part.

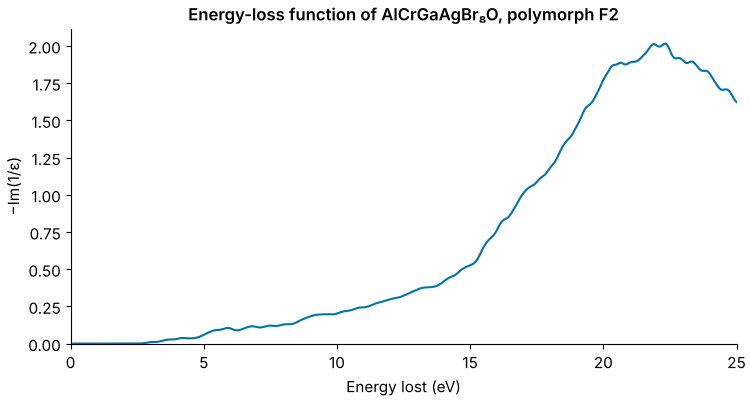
Ordering F2-3 (P1). The loss function of the mean permittivity, as fast electrons would see it at small angles, moved up by 0.83 eV to HSE06's gap, smoothed by 0.1 eV.

| Peak (eV) | −Im(1/ε) | ε₁ there | ε₂ there |
| --- | --- | --- | --- |
| 22.32 | 2.02 | 0.20 | 0.40 |

A free-standing film of thickness d passes the share |(1 − r²) e^(iδ) / (1 − r² e^(2iδ))|² of the light, with r = (√ε − 1)/(√ε + 1) and δ = 2π √ε d/λ. The table gives it in %, for the mean permittivity.

| Wavelength (nm) | 50 nm | 200 nm | 1000 nm |
| --- | --- | --- | --- |
| 193 | 13.9 | 0.1 | 0.0 |
| 248 | 31.9 | 1.6 | 0.0 |
| 355 | 54.4 | 33.9 | 2.0 |
| 405 | 59.5 | 70.1 | 19.3 |
| 486 | 67.1 | 68.5 | 94.0 |
| 589 | 73.2 | 74.5 | 67.4 |
| 656 | 76.5 | 89.0 | 90.1 |
| 1064 | 88.6 | 77.6 | 68.9 |
| 1550 | 94.1 | 68.9 | 70.1 |
| 2500 | 97.6 | 77.4 | 69.1 |

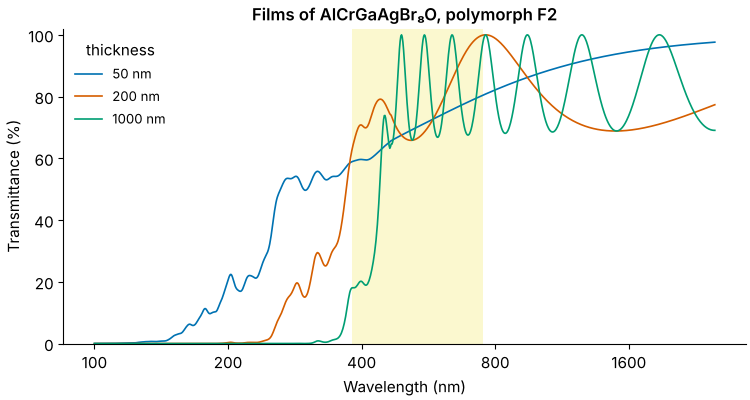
Ordering F2-3 (P1). The transmittance of free-standing films of fine grains, with their interference fringes, moved up by 0.83 eV to HSE06's gap. Yellow marks the visible range.

#### Refractive index

Under the gap the principal indices are the roots of the tensor's eigenvalues, and the birefringence is the greatest less the least. The lattice's part, which lowers the index in the infrared, is left out.

| Wavelength (nm) | Least | Middle | Greatest | Mean | Birefringence |
| --- | --- | --- | --- | --- | --- |
| 486 | 1.909 | 1.933 | 2.068 | 1.970 | 0.159 |
| 589 | 1.869 | 1.904 | 2.013 | 1.929 | 0.144 |
| 656 | 1.857 | 1.893 | 1.996 | 1.915 | 0.139 |
| 1064 | 1.829 | 1.869 | 1.958 | 1.885 | 0.129 |
| 1550 | 1.821 | 1.861 | 1.947 | 1.877 | 0.126 |
| 2500 | 1.817 | 1.858 | 1.941 | 1.872 | 0.124 |
| 5000 | 1.815 | 1.856 | 1.939 | 1.870 | 0.124 |

The Abbe number is (n₅₈₉ − 1)/(n₄₈₆ − n₆₅₆) = 0.9288/0.05455 = 17. Infrared phonons and excitons, which are missing, would both lower it.

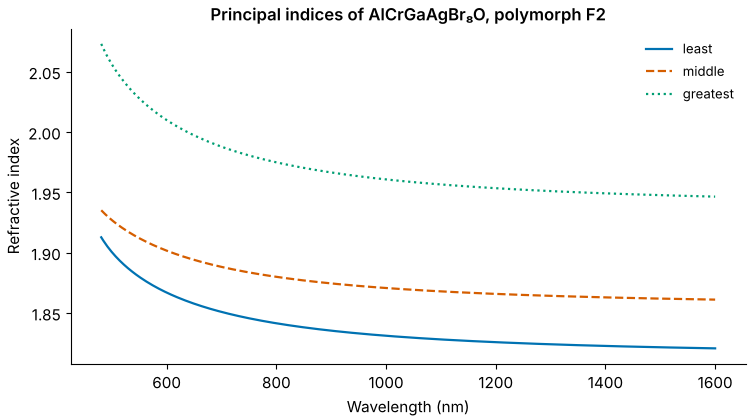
Ordering F2-3 (P1). The three principal refractive indices where the crystal doesn't absorb by direct transitions, moved up by 0.83 eV to HSE06's gap. The lattice's part is left out.

Up to 2.01 eV the mean permittivity fits Sellmeier's form n² = 2.4045 + 1.0918 λ²/(λ² − 0.05970), with λ in µm, and misses by 9.3e-05 as a root mean square. From it come the group index, n − λ dn/dλ, and the dispersion of the group velocity, λ³/(2πc²) d²n/dλ². The lattice's part, which turns the dispersion negative in the infrared, is left out.

| Wavelength (nm) | Index | Group index | Dispersion (fs²/mm) |
| --- | --- | --- | --- |
| 656 | 1.916 | 2.023 | 444 |
| 1064 | 1.886 | 1.920 | 205 |
| 1550 | 1.877 | 1.892 | 129 |
| 2500 | 1.873 | 1.878 | 76 |

#### As a solar absorber

A film of thickness d with a mirror behind it absorbs the share 1 − exp(−2αd) of each energy in the standard spectrum AM1.5G (ASTM G173, 1000 W/m²), which gives its short-circuit current J. Its dark current is taken as the emission of a perfect absorber with its gap of 2.6739 eV, without spin–orbit coupling, at 300 K: J₀ = 2πq (kT)³ (x² + 2x + 2) exp(−x)/(h³c²) = 3.59e-39 mA/cm², with q the electron's charge and x the gap over kT. So a weak edge lowers the current, and isn't allowed to raise the open-circuit voltage, V = kT ln(J/J₀ + 1)/q. The efficiency is the greatest power on the diode's curve, J × V × the fill factor, over the sunlight's. All the sunlight above the gap would give 4.3 mA/cm² and 9.3%, which is Shockley and Queisser's limit. Defects, reflection and transport are left out.

| Thickness (nm) | J (mA/cm²) | Share of the light above the gap (%) | V (V) | Fill factor | Efficiency (%) |
| --- | --- | --- | --- | --- | --- |
| 50 | 0.51 | 12 | 2.271 | 0.938 | 1.1 |
| 100 | 0.91 | 21 | 2.286 | 0.939 | 1.9 |
| 200 | 1.49 | 35 | 2.299 | 0.939 | 3.2 |
| 500 | 2.45 | 58 | 2.312 | 0.939 | 5.3 |
| 1000 | 3.11 | 73 | 2.318 | 0.939 | 6.8 |
| 2000 | 3.58 | 84 | 2.321 | 0.939 | 7.8 |
| 5000 | 3.96 | 93 | 2.324 | 0.939 | 8.7 |

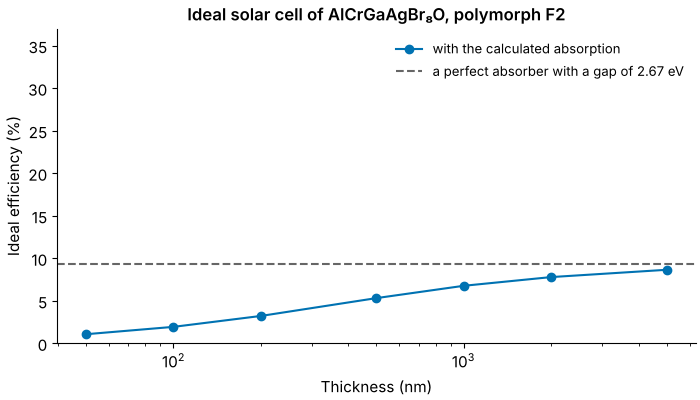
Ordering F2-3 (P1). An ideal solar cell's efficiency against the film's thickness, with two passes of the light and a perfect absorber's dark current.

#### Error bars

Each value was found again from the coarser mesh's spectrum, and with the gap raised by its own error bar. Its error bar is the root of the sum of the two changes' squares. That covers the sampling of the Brillouin zone alone. The last column has each value with r²SCAN+rVV10+U's own gap, and so shows how much it hangs on the functional. Neither covers excitons, local fields or the lattice's motion.

|  | Finer mesh | Coarser mesh | Gap raised by its error bar | ± | With no shift |
| --- | --- | --- | --- | --- | --- |
| Mean electronic permittivity after the shift | 3.496 | 3.550 | 3.493 | 0.054 | 3.780 |
| Least principal permittivity | 3.292 | 3.343 | 3.289 | 0.052 | 3.544 |
| Greatest principal permittivity | 3.755 | 3.828 | 3.752 | 0.073 | 4.095 |
| Mean index at 589 nm | 1.9288 | 1.9465 | 1.9276 | 0.0177 | – |
| Birefringence at 589 nm without local fields | 0.1440 | 0.1483 | 0.1436 | 0.0044 | – |
| Abbe number | 17.0 | 16.2 | 17.2 | 0.9 | – |
| Energy at which absorption first reaches 1 per µm (eV) | 2.918 | 2.969 | 2.927 | 0.052 | 2.165 |
| Absorption 0.5 eV above the least direct gap (1/µm) | 1.37 | 1.65 | 1.38 | 0.27 | 1.00 |
| Absorption 1 eV above the least direct gap (1/µm) | 4.81 | 4.41 | 4.82 | 0.40 | 3.66 |
| Ideal solar efficiency of a 500 nm film (%) | 5.32 | 5.22 | 5.22 | 0.15 | 15.89 |
| Ideal solar efficiency of a 2 µm film (%) | 7.80 | 7.96 | 7.63 | 0.23 | 22.56 |
| Solar limit of a perfect absorber with the same gap (%) | 9.30 | 9.30 | 9.12 | 0.18 | 26.32 |
| Reflectance at 589 nm (%) | 10.06 | 10.32 | 10.04 | 0.26 | 12.06 |

The error bar of HSE06's gaps is the 0.0100 eV between its two meshes, and covers the mesh alone.

### Ordering F2-20 (P1)

#### Set-up

The cell has 52 atoms, and these vectors in Å, which fix the axes x, y and z and all fractional coordinates: a₁ = (9.0105, 0.0000, 0.0000); a₂ = (-1.5955, 13.3860, 0.0000); a₃ = (-1.5353, -5.5354, 12.3997). The ground state is that of r²SCAN+rVV10 in VASP, at 600 eV on a 2×2×2 mesh, with 444 valence electrons. A Hubbard U − J of 2.3 eV on the d shell of Cr is added, as calculated in VASP for this composition, chosen within the range tried to match HSE06's moment, and the structure is kept as it was relaxed, without a U and with the relaxation's own spins. The spins are parallel, as in the relaxation, which need not be the lowest order.

```
       N       E                     dE             d eps       ncg     rms          rms(c)
DAV:   1     0.639208452711E+04    0.63921E+04   -0.20748E+05 10200   0.168E+03
DAV:   2     0.464981234478E+03   -0.59271E+04   -0.56095E+04 13440   0.705E+02
DAV:   3    -0.687686874612E+03   -0.11527E+04   -0.10982E+04 17595   0.368E+02
DAV:   4    -0.838645326250E+03   -0.15096E+03   -0.14508E+03 18015   0.154E+02
DAV:   5    -0.855249712021E+03   -0.16604E+02   -0.15941E+02 18240   0.594E+01
DAV:   6    -0.858113644358E+03   -0.28639E+01   -0.27621E+01 18195   0.195E+01    0.509E+01
DAV:   7    -0.704340638510E+03    0.15377E+03   -0.14520E+02 16545   0.778E+01    0.232E+01
DAV:   8    -0.706797676101E+03   -0.24570E+01   -0.26555E+01 17880   0.250E+01    0.182E+01
DAV:   9    -0.707479792062E+03   -0.68212E+00   -0.61824E+00 17790   0.138E+01    0.116E+01
DAV:  10    -0.707746444925E+03   -0.26665E+00   -0.31326E+00 17595   0.100E+01    0.530E+00
DAV:  11    -0.708016775348E+03   -0.27033E+00   -0.11783E+00 17520   0.520E+00    0.232E+00
DAV:  12    -0.708035835433E+03   -0.19060E-01   -0.19980E-01 17400   0.242E+00    0.223E+00
DAV:  13    -0.708037200267E+03   -0.13648E-02   -0.24786E-02 18240   0.657E-01    0.271E+00
DAV:  14    -0.708033237655E+03    0.39626E-02   -0.51918E-02 17280   0.216E+00    0.188E+00
DAV:  15    -0.708038136536E+03   -0.48989E-02   -0.56130E-02 17400   0.917E-01    0.174E+00
DAV:  16    -0.708037371303E+03    0.76523E-03   -0.10122E-02 17760   0.473E-01    0.199E+00
DAV:  17    -0.708036841678E+03    0.52962E-03   -0.96638E-03 16320   0.673E-01    0.182E+00
DAV:  18    -0.708036700154E+03    0.14152E-03   -0.30213E-03 17340   0.227E-01    0.177E+00
DAV:  19    -0.708036378767E+03    0.32139E-03   -0.18627E-03 17175   0.146E-01    0.170E+00
DAV:  20    -0.708036131317E+03    0.24745E-03   -0.81571E-04 16455   0.115E-01    0.151E+00
DAV:  21    -0.708035899887E+03    0.23143E-03   -0.58799E-04 15750   0.970E-02    0.132E+00
DAV:  22    -0.708035684219E+03    0.21567E-03   -0.46801E-04 15360   0.870E-02    0.116E+00
DAV:  23    -0.708035441029E+03    0.24319E-03   -0.22606E-04 11475   0.543E-02    0.100E+00
DAV:  24    -0.708035086026E+03    0.35500E-03   -0.18870E-04 11550   0.667E-02    0.764E-01
DAV:  25    -0.708034939880E+03    0.14615E-03   -0.18607E-04 12855   0.560E-02    0.701E-01
DAV:  26    -0.708034641522E+03    0.29836E-03   -0.13670E-04 11505   0.624E-02    0.493E-01
DAV:  27    -0.708034693897E+03   -0.52374E-04   -0.54785E-05  9780   0.402E-02    0.553E-01
DAV:  28    -0.708034510511E+03    0.18339E-03   -0.36727E-05  9300   0.445E-02    0.426E-01
DAV:  29    -0.708034321814E+03    0.18870E-03   -0.75221E-05 11040   0.463E-02    0.287E-01
DAV:  30    -0.708034222619E+03    0.99196E-04   -0.27790E-05  9270   0.392E-02    0.214E-01
DAV:  31    -0.708034141386E+03    0.81232E-04   -0.17416E-05  8355   0.370E-02    0.148E-01
DAV:  32    -0.708034106184E+03    0.35203E-04   -0.14188E-05  8025   0.354E-02    0.119E-01
DAV:  33    -0.708034088407E+03    0.17777E-04   -0.11140E-05  7800   0.328E-02    0.104E-01
DAV:  34    -0.708033992019E+03    0.96388E-04   -0.13054E-05  7800   0.357E-02    0.195E-02
DAV:  35    -0.708033994418E+03   -0.23992E-05   -0.11033E-05  7800   0.337E-02
   1 F= -.70803399E+03 E0= -.70803399E+03  d E =-.887947E-36  mag=    12.0000
```

Its density was then held while many empty bands were found on other meshes. ε₂ is the sum of the squared dipoles of all the vertical transitions at each energy, broadened by Gaussians of 0.1 eV, since tetrahedra need too much memory in so large a cell. This treats electrons and holes as independent, so it has no excitons, no local fields and no transitions that need a phonon. These are the optical run's main settings.

```
ENCUT = 600
NBANDS = 637
ISMEAR = 0
SIGMA = 0.1
ISPIN = 2
LDAU = True
LDAUL = -1 -1 2 -1 -1 -1
LDAUU = 0.0 0.0 2.3 0.0 0.0 0.0
METAGGA = R2SCAN
LUSE_VDW = True
BPARAM = 11.95
CPARAM = 0.0093
ICHARG = 11
LOPTICS = True
OMEGAMAX = 120
NEDOS = 12001
CSHIFT = 1e-06
```

#### Convergence

On the 1×1×1 mesh VASP's real part begins with the static tensor:

```
  frequency dependent      REAL DIELECTRIC FUNCTION (independent particle, no local field effects) density-density
     E(ev)        X           Y           Z
    0.000000    3.975640    3.807884    3.732646
```

On the 2×2×2 mesh VASP's real part begins with the static tensor:

```
  frequency dependent      REAL DIELECTRIC FUNCTION (independent particle, no local field effects) density-density
     E(ev)        X           Y           Z
    0.000000    3.874645    3.757809    3.693539
```

| Mesh | Distinct points | Bands | Complete to (eV) | Least direct gap (eV) | ε₁(0) along x | Along y | Along z | Mean |
| --- | --- | --- | --- | --- | --- | --- | --- | --- |
| 1×1×1 | 1 | 660 | 24.95 | 1.860 | 3.975 | 3.807 | 3.732 | 3.838 |
| 2×2×2 | 8 | 660 | 24.71 | 1.851 | 3.874 | 3.757 | 3.693 | 3.775 |

A run is complete up to its top band's lowest level, measured from the valence top. VASP rounds the number of bands up to suit its processors, so two meshes can have unlike numbers. The finer mesh is the one used from here on. As a check, the static limit was also summed directly from the dipoles at the mesh's points, as ε = 1 + (8π e²/V) Σ w r²/ΔE, where r² is the squared dipole as a mean over x, y and z, with e² = 14.400 eV Å, V = 1495.58 Å³ and w each point's weight with its spins. That gives 3.775, against 3.775 from VASP. Up to 22 eV, where both runs are complete, this sum is 3.797 on the coarser mesh and 3.733 on the finer. The table shows how this sum and the oscillator strengths build up with the transitions' energy.

| Up to (eV) | ε₁(0) so far | Electrons' worth of strength |
| --- | --- | --- |
| 2 | 1.001 | 0.00 |
| 3 | 1.077 | 0.57 |
| 4 | 1.220 | 2.51 |
| 5 | 1.489 | 8.46 |
| 6 | 1.733 | 16.54 |
| 7 | 1.993 | 28.51 |
| 8 | 2.307 | 47.78 |
| 9 | 2.599 | 70.59 |
| 10 | 2.864 | 96.49 |
| 12 | 3.263 | 148.18 |
| 14 | 3.494 | 189.95 |
| 16 | 3.604 | 216.39 |
| 18 | 3.667 | 236.07 |
| 20 | 3.706 | 251.33 |
| 22 | 3.733 | 263.90 |
| 24 | 3.751 | 274.16 |
| 26 | 3.762 | 281.78 |
| 28 | 3.767 | 285.59 |
| 30 | 3.768 | 286.80 |
| all | 3.775 | 302.75 |

A complete set of bands would give about the cell's 444 electrons, so 141 are missing, all in transitions above 24.71 eV. One electron's strength at the energy ΔE adds (4π e² ħ²/mV)/ΔE² = 0.92 eV²/ΔE² to the static permittivity. So the permittivity here is too low, by at most 141 × 0.92/24.71² = 0.21, and by less as far as those transitions lie higher.

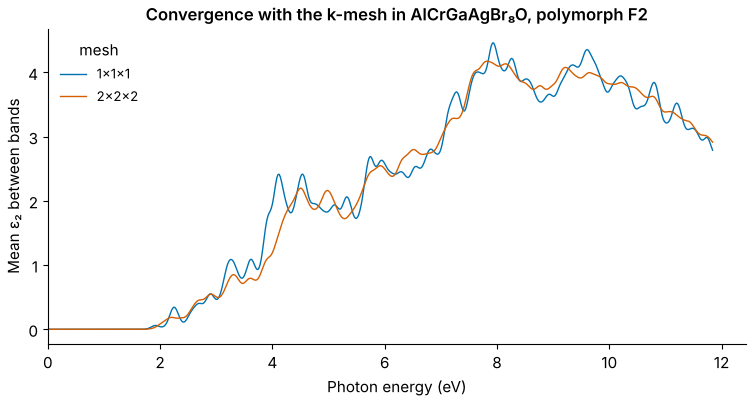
Ordering F2-20 (P1). The mean ε₂ of transitions between bands on each k-mesh, as calculated, with no shift and no further smoothing.

#### The gap

The band edges were sought on the finer mesh and in a further run at the held density, at Γ and at the points where the band edges lay without a U. These are VASP's levels in eV round the gap, where the edges and the least direct gap lie.

```
 spin component 1
 k-point     1 :       0.5000    0.5000    0.0000
  band No.  band energies     occupation
    227       0.2530      1.00000
    228       0.2853      1.00000
    229       2.1361      0.00000
    230       2.2025      0.00000
 spin component 1
 k-point     3 :       0.0000    0.0000    0.0000
  band No.  band energies     occupation
    227       0.2232      1.00000
    228       0.2710      1.00000
    229       2.1312      0.00000
    230       2.2086      0.00000
```

So r²SCAN+rVV10+U has the valence top at (0.5, 0.5, 0), spin 1 and the conduction bottom at Γ, spin 1, and its gap is 2.1312 − 0.2853 = 1.846 eV. The least direct gap is 1.851 eV, at (0.5, 0.5, 0), spin 1.

A semilocal functional tends to make gaps too narrow, so the levels were calculated again in the hybrid HSE06, with no U. A gap needs fewer k-points than a spectrum does. It was run at 500 eV on a 2×1×1 mesh, with the points where the band edges lay without a U added at no weight where the mesh lacks them. r²SCAN+U was run first with the same settings and no rVV10, to give the starting orbitals and a gap to compare with.

```
 spin component 1
 k-point     1 :       0.0000    0.0000    0.0000
  band No.  band energies     occupation
    227       0.2321      1.00000
    228       0.2797      1.00000
    229       2.1415      0.00000
    230       2.2187      0.00000
 k-point     2 :       0.5000    0.0000    0.0000
  band No.  band energies     occupation
    227       0.2343      1.00000
    228       0.2454      1.00000
    229       2.2214      0.00000
    230       2.2636      0.00000
 k-point     3 :       0.3333    0.5000    0.5000
  band No.  band energies     occupation
    227       0.2526      1.00000
    228       0.2886      1.00000
    229       2.1541      0.00000
    230       2.2348      0.00000
 spin component 2
 k-point     1 :       0.0000    0.0000    0.0000
  band No.  band energies     occupation
    215       0.1694      1.00000
    216       0.2380      1.00000
    217       3.5062      0.00000
    218       3.6944      0.00000
 k-point     2 :       0.5000    0.0000    0.0000
  band No.  band energies     occupation
    215       0.1893      1.00000
    216       0.2025      1.00000
    217       3.6602      0.00000
    218       3.6849      0.00000
 k-point     3 :       0.3333    0.5000    0.5000
  band No.  band energies     occupation
    215       0.2079      1.00000
    216       0.2293      1.00000
    217       3.6370      0.00000
    218       3.6876      0.00000
```

Its gap is 2.1415 − 0.2886 = 1.853 eV, and its least direct gap among these few points 1.862 eV. The hybrid then took these settings and cycles.

```
ENCUT = 500
NBANDS = 250
ISPIN = 2
GGA = PE
LHFCALC = True
HFSCREEN = 0.20787
PRECFOCK = Fast
```

```
       N       E                     dE             d eps       ncg     rms          rms(c)
DAV:   1    -0.243568868483E+03   -0.24357E+03   -0.50453E+00  5380   0.265E+01    0.946E+00
DAV:   2    -0.243804848124E+03   -0.23598E+00   -0.21787E+00  5540   0.607E+00    0.976E+00
DAV:   3    -0.243810252157E+03   -0.54040E-02   -0.15550E-01  5760   0.250E+00    0.902E+00
DAV:   4    -0.243802377313E+03    0.78748E-02   -0.37782E-02  5610   0.136E+00    0.726E+00
DAV:   5    -0.243801029970E+03    0.13473E-02   -0.14719E-02  4120   0.759E-01    0.562E+00
DAV:   6    -0.243801574659E+03   -0.54469E-03   -0.92623E-03  3500   0.532E-01    0.425E+00
DAV:   7    -0.243802076116E+03   -0.50146E-03   -0.28358E-03  2370   0.362E-01
   1 F= -.24380208E+03 E0= -.24380208E+03  d E =-.234172E-22  mag=    12.0000
```

These are its levels at every point that was run.

```
 spin component 1
 k-point     1 :       0.0000    0.0000    0.0000
  band No.  band energies     occupation
    227      -0.3699      1.00000
    228      -0.3112      1.00000
    229       2.3745      0.00000
    230       2.4638      0.00000
 k-point     2 :       0.5000    0.0000    0.0000
  band No.  band energies     occupation
    227      -0.3507      1.00000
    228      -0.3403      1.00000
    229       2.4622      0.00000
    230       2.5088      0.00000
 k-point     3 :       0.3333    0.5000    0.5000
  band No.  band energies     occupation
    227      -0.3398      1.00000
    228      -0.2995      1.00000
    229       2.3838      0.00000
    230       2.4818      0.00000
 spin component 2
 k-point     1 :       0.0000    0.0000    0.0000
  band No.  band energies     occupation
    215      -0.4467      1.00000
    216      -0.3600      1.00000
    217       3.7739      0.00000
    218       3.9230      0.00000
 k-point     2 :       0.5000    0.0000    0.0000
  band No.  band energies     occupation
    215      -0.4065      1.00000
    216      -0.3938      1.00000
    217       3.8834      0.00000
    218       3.9043      0.00000
 k-point     3 :       0.3333    0.5000    0.5000
  band No.  band energies     occupation
    215      -0.3914      1.00000
    216      -0.3733      1.00000
    217       3.8772      0.00000
    218       3.9153      0.00000
```

The valence top lies at (0.333, 0.5, 0.5) in spin 1 and the conduction bottom at Γ in spin 1, so the gap is 2.3745 − (-0.2995) = 2.674 eV. Among these points the least direct gap is 2.683 eV, at (0.333, 0.5, 0.5). At the same settings the hybrid thus changes the gap by +0.821 eV. Those settings, with no rVV10, a lower cutoff and fewer points, take the gap from r²SCAN+rVV10+U's 1.846 to 1.853 eV, which no error bar here covers. Against the gap of the spectrum's own bands, HSE06's lies 2.6740 − 1.8459 = 0.8281 eV higher. Moving all their empty levels up by that puts their least direct gap at 1.851 + 0.828 = 2.68 eV.

These are the gaps within each spin, from the levels of those two runs.

| Spin | r²SCAN+U (eV) | HSE06 (eV) | Change |
| --- | --- | --- | --- |
| 1 | 1.853 | 2.674 | +0.821 |
| 2 | 3.269 | 4.133 | +0.864 |

For an error bar both were run again on a 1×1×1 mesh. First r²SCAN+U, then HSE06:

```
 spin component 1
 k-point     2 :       0.3333    0.5000    0.5000
  band No.  band energies     occupation
    227       0.2534      1.00000
    228       0.2896      1.00000
    229       2.1607      0.00000
    230       2.2413      0.00000
 spin component 1
 k-point     1 :       0.0000    0.0000    0.0000
  band No.  band energies     occupation
    227       0.2329      1.00000
    228       0.2807      1.00000
    229       2.1484      0.00000
    230       2.2247      0.00000
```

```
 spin component 1
 k-point     2 :       0.3333    0.5000    0.5000
  band No.  band energies     occupation
    227      -0.3359      1.00000
    228      -0.2951      1.00000
    229       2.3894      0.00000
    230       2.4888      0.00000
 spin component 1
 k-point     1 :       0.0000    0.0000    0.0000
  band No.  band energies     occupation
    227      -0.3742      1.00000
    228      -0.3157      1.00000
    229       2.3884      0.00000
    230       2.4736      0.00000
```

Here the gaps are 2.1484 − 0.2896 = 1.859 eV and 2.3884 − (-0.2951) = 2.683 eV, so the hybrid's change is +0.825 eV. HSE06's gaps on the two meshes differ by |2.6740 − 2.6835| = 0.0095 eV.

Heavy atoms' orbitals make up part of the band edges, so r²SCAN+U was also run with spinors and spin–orbit coupling, self-consistently on a 2×1×1 mesh with the points where the band edges lay without a U added, and with the spins along z. Without the coupling it gave edges that are already printed above. These are the edges with it, where each level holds one electron.

```
 k-point     3 :       0.3333    0.5000    0.5000
  band No.  band energies     occupation
    441       0.2206      1.00000
    442       0.2548      1.00000
    443       0.2761      1.00000
    444       0.3037      1.00000
    445       2.1590      0.00000
    446       2.2395      0.00000
    447       2.3281      0.00000
    448       2.4245      0.00000
 k-point     1 :       0.0000    0.0000    0.0000
  band No.  band energies     occupation
    441       0.1915      1.00000
    442       0.2507      1.00000
    443       0.2621      1.00000
    444       0.3011      1.00000
    445       2.1467      0.00000
    446       2.2236      0.00000
    447       2.3065      0.00000
    448       2.4863      0.00000
```

The gap goes from 2.1415 − 0.2886 = 1.853 eV to 2.1467 − 0.3037 = 1.843 eV, a change of -0.010 eV. Added to HSE06's gap, that gives 2.66 eV. The spectrum below leaves the coupling out.

#### Which transitions are allowed

A transition's oscillator strength along an axis is f = ΔE |r|² / (ħ²/2m), with r the dipole between its two states, read from VASP's file WAVEDER. It is added up over degenerate levels, for one spin. ħ²/2m is 3.810 eV Å². Here and below, physical constants are CODATA's. V1 is the highest filled band and C1 the lowest empty one. Here a transition counts as allowed if f reaches 0.05 along some axis, as forbidden if it stays under 0.001, and as weak in between. These are the lowest at the points of the further run, among those from at most the 11 highest filled bands to at most the 7 lowest empty ones, with r²SCAN+rVV10+U's own energies.

At (0.5, 0.5, 0):

| ΔE (eV) | Spin | From | To | r² along x, y, z (Å²) | f along x | f along y | f along z | Kind |
| --- | --- | --- | --- | --- | --- | --- | --- | --- |
| 1.851 | 1 | V1 (Br p 52% and Ag d 44%) | C1 (Cr d 75% and Br p 21%) | 0.0007, 0.0001, 0.0006 | 0.0003 | 0.0000 | 0.0003 | forbidden |
| 1.883 | 1 | V2 (Br p 51% and Ag d 44%) | C1 (Cr d 75% and Br p 21%) | 0.0000, 0.0002, 0.0003 | 0.0000 | 0.0001 | 0.0001 | forbidden |
| 1.917 | 1 | V1 (Br p 52% and Ag d 44%) | C2 (Cr d 73% and Br p 23%) | 0.0002, 0.0002, 0.0001 | 0.0001 | 0.0001 | 0.0001 | forbidden |
| 1.950 | 1 | V2 (Br p 51% and Ag d 44%) | C2 (Cr d 73% and Br p 23%) | 0.0001, 0.0005, 0.0004 | 0.0001 | 0.0003 | 0.0002 | forbidden |
| 1.978 | 1 | V3 (Br p 54% and Ag d 42%) | C1 (Cr d 75% and Br p 21%) | 0.0000, 0.0002, 0.0000 | 0.0000 | 0.0001 | 0.0000 | forbidden |
| 2.003 | 1 | V4 (Br p 57% and Ag d 36%) | C1 (Cr d 75% and Br p 21%) | 0.0065, 0.0585, 0.0428 | 0.0034 | 0.0308 | 0.0225 | weak |
| 2.041 | 1 | V1 (Br p 52% and Ag d 44%) | C3 (Cr d 71% and Br p 24%) | 0.0129, 0.0072, 0.0408 | 0.0069 | 0.0039 | 0.0218 | weak |
| 2.044 | 1 | V3 (Br p 54% and Ag d 42%) | C2 (Cr d 73% and Br p 23%) | 0.0044, 0.0212, 0.0253 | 0.0024 | 0.0114 | 0.0136 | weak |
| 2.070 | 1 | V4 (Br p 57% and Ag d 36%) | C2 (Cr d 73% and Br p 23%) | 0.0000, 0.0000, 0.0000 | 0.0000 | 0.0000 | 0.0000 | forbidden |
| 2.073 | 1 | V2 (Br p 51% and Ag d 44%) | C3 (Cr d 71% and Br p 24%) | 0.0011, 0.0000, 0.0022 | 0.0006 | 0.0000 | 0.0012 | weak |
| 2.102 | 1 | V5 (Br p 75% and Ag d 15%) | C1 (Cr d 75% and Br p 21%) | 0.0007, 0.0001, 0.0000 | 0.0004 | 0.0000 | 0.0000 | forbidden |
| 2.130 | 1 | V1 (Br p 52% and Ag d 44%) | C4 (Cr d 70% and Br p 27%) | 0.0000, 0.0046, 0.0005 | 0.0000 | 0.0026 | 0.0003 | weak |

At (0.333, 0.5, 0.5):

| ΔE (eV) | Spin | From | To | r² along x, y, z (Å²) | f along x | f along y | f along z | Kind |
| --- | --- | --- | --- | --- | --- | --- | --- | --- |
| 1.862 | 1 | V1 (Br p 52% and Ag d 43%) | C1 (Cr d 75% and Br p 21%) | 0.0004, 0.0002, 0.0001 | 0.0002 | 0.0001 | 0.0000 | forbidden |
| 1.899 | 1 | V2 (Br p 50% and Ag d 44%) | C1 (Cr d 75% and Br p 21%) | 0.0014, 0.0001, 0.0003 | 0.0007 | 0.0001 | 0.0002 | forbidden |
| 1.944 | 1 | V1 (Br p 52% and Ag d 43%) | C2 (Cr d 73% and Br p 23%) | 0.0002, 0.0001, 0.0001 | 0.0001 | 0.0001 | 0.0000 | forbidden |
| 1.980 | 1 | V3 (Br p 53% and Ag d 42%) | C1 (Cr d 75% and Br p 21%) | 0.0429, 0.0009, 0.0006 | 0.0223 | 0.0005 | 0.0003 | weak |
| 1.981 | 1 | V2 (Br p 50% and Ag d 44%) | C2 (Cr d 73% and Br p 23%) | 0.0013, 0.0002, 0.0004 | 0.0007 | 0.0001 | 0.0002 | forbidden |
| 2.030 | 1 | V4 (Br p 53% and Ag d 40%) | C1 (Cr d 75% and Br p 21%) | 0.0063, 0.0228, 0.0042 | 0.0034 | 0.0121 | 0.0022 | weak |
| 2.034 | 1 | V1 (Br p 52% and Ag d 43%) | C3 (Cr d 72% and Br p 24%) | 0.0265, 0.0110, 0.0020 | 0.0141 | 0.0059 | 0.0011 | weak |
| 2.062 | 1 | V3 (Br p 53% and Ag d 42%) | C2 (Cr d 73% and Br p 23%) | 0.0016, 0.0004, 0.0006 | 0.0009 | 0.0002 | 0.0003 | forbidden |
| 2.070 | 1 | V2 (Br p 50% and Ag d 44%) | C3 (Cr d 72% and Br p 24%) | 0.0193, 0.0012, 0.0080 | 0.0105 | 0.0006 | 0.0044 | weak |
| 2.110 | 1 | V5 (Br p 77% and Ag d 15%) | C1 (Cr d 75% and Br p 21%) | 0.0093, 0.0153, 0.0002 | 0.0051 | 0.0085 | 0.0001 | weak |
| 2.112 | 1 | V4 (Br p 53% and Ag d 40%) | C2 (Cr d 73% and Br p 23%) | 0.0135, 0.0063, 0.0010 | 0.0075 | 0.0035 | 0.0005 | weak |
| 2.132 | 1 | V1 (Br p 52% and Ag d 43%) | C4 (Cr d 70% and Br p 26%) | 0.0043, 0.0134, 0.0043 | 0.0024 | 0.0075 | 0.0024 | weak |

At Γ:

| ΔE (eV) | Spin | From | To | r² along x, y, z (Å²) | f along x | f along y | f along z | Kind |
| --- | --- | --- | --- | --- | --- | --- | --- | --- |
| 1.860 | 1 | V1 (Br p 52% and Ag d 44%) | C1 (Cr d 75% and Br p 21%) | 0.0021, 0.0001, 0.0000 | 0.0010 | 0.0000 | 0.0000 | weak |
| 1.908 | 1 | V2 (Br p 49% and Ag d 46%) | C1 (Cr d 75% and Br p 21%) | 0.0459, 0.0001, 0.0010 | 0.0230 | 0.0001 | 0.0005 | weak |
| 1.938 | 1 | V1 (Br p 52% and Ag d 44%) | C2 (Cr d 74% and Br p 21%) | 0.0328, 0.0001, 0.0012 | 0.0167 | 0.0001 | 0.0006 | weak |
| 1.977 | 1 | V3 (Br p 51% and Ag d 43%) | C1 (Cr d 75% and Br p 21%) | 0.0007, 0.0002, 0.0000 | 0.0004 | 0.0001 | 0.0000 | forbidden |
| 1.985 | 1 | V2 (Br p 49% and Ag d 46%) | C2 (Cr d 74% and Br p 21%) | 0.0011, 0.0000, 0.0000 | 0.0006 | 0.0000 | 0.0000 | forbidden |
| 1.986 | 1 | V4 (Br p 52% and Ag d 42%) | C1 (Cr d 75% and Br p 21%) | 0.0014, 0.0001, 0.0001 | 0.0008 | 0.0001 | 0.0000 | forbidden |
| 2.021 | 1 | V1 (Br p 52% and Ag d 44%) | C3 (Cr d 72% and Br p 24%) | 0.0000, 0.0001, 0.0003 | 0.0000 | 0.0001 | 0.0002 | forbidden |
| 2.055 | 1 | V3 (Br p 51% and Ag d 43%) | C2 (Cr d 74% and Br p 21%) | 0.0000, 0.0001, 0.0000 | 0.0000 | 0.0000 | 0.0000 | forbidden |
| 2.064 | 1 | V4 (Br p 52% and Ag d 42%) | C2 (Cr d 74% and Br p 21%) | 0.0010, 0.0000, 0.0001 | 0.0006 | 0.0000 | 0.0001 | forbidden |
| 2.069 | 1 | V2 (Br p 49% and Ag d 46%) | C3 (Cr d 72% and Br p 24%) | 0.0035, 0.0000, 0.0000 | 0.0019 | 0.0000 | 0.0000 | weak |
| 2.104 | 1 | V5 (Br p 81% and Ag d 12%) | C1 (Cr d 75% and Br p 21%) | 0.0023, 0.0008, 0.0000 | 0.0013 | 0.0004 | 0.0000 | weak |
| 2.138 | 1 | V3 (Br p 51% and Ag d 43%) | C3 (Cr d 72% and Br p 24%) | 0.0160, 0.0012, 0.0004 | 0.0090 | 0.0006 | 0.0003 | weak |

The lowest transition, at (0.5, 0.5, 0), goes from Br p 52% and Ag d 44% to Cr d 75% and Br p 21%. It is forbidden. The lowest allowed one at the points listed lies 0.318 eV higher, at (0.5, 0.5, 0).

#### The spectrum

These are rows of VASP's imaginary part, every 0.1 eV and then every 0.5, on the 2×2×2 mesh, from just under the gap, before any shift.

```
  frequency dependent IMAGINARY DIELECTRIC FUNCTION (independent particle, no local field effects) density-density
     E(ev)      X         Y         Z
    1.600000    0.000007    0.000000    0.000006
    1.700000    0.000595    0.000023    0.000395
    1.800000    0.009326    0.001145    0.004200
    1.900000    0.040118    0.019878    0.021562
    2.000000    0.093112    0.083074    0.071517
    2.100000    0.184683    0.164500    0.079311
    2.200000    0.291790    0.219709    0.049974
    2.300000    0.316048    0.164927    0.030940
    2.400000    0.312239    0.177740    0.042612
    2.500000    0.392028    0.212787    0.106351
    2.600000    0.656321    0.280040    0.186983
    2.700000    0.753228    0.435197    0.185272
    2.800000    0.526392    0.782566    0.141645
    2.900000    0.482005    1.035623    0.136627
    3.000000    0.530535    0.837343    0.126510
    3.100000    0.710916    0.742412    0.138885
    3.200000    1.063117    0.874457    0.231300
    3.300000    1.291152    0.948336    0.330407
    3.400000    1.194518    0.764580    0.355394
    3.500000    1.048708    0.656704    0.450205
    3.600000    1.113976    0.779568    0.497916
    3.700000    1.067078    0.774396    0.455101
    3.800000    1.294464    0.868655    0.485247
    3.900000    1.574569    1.093060    0.597077
    4.000000    1.485677    1.298746    0.780290
    4.100000    1.733545    1.601086    1.056159
    4.200000    1.999762    1.910868    1.282710
    4.300000    2.134962    2.034391    1.525627
    4.400000    2.103205    2.215697    1.848073
    4.500000    2.162135    2.255797    2.205784
    4.600000    2.265502    1.948422    1.955009
    4.700000    2.179443    1.797753    1.683840
    4.800000    2.134831    1.898749    1.646286
    4.900000    2.246770    2.097169    1.861260
    5.000000    2.216919    2.025363    2.232263
    5.100000    2.039257    1.751854    2.184368
    5.200000    1.932255    1.510137    1.928036
    5.300000    1.842054    1.529268    1.800381
    5.400000    1.935144    1.677864    1.822403
    5.500000    2.125039    1.757741    1.960029
    5.600000    2.262705    1.952789    2.260902
    5.700000    2.439569    2.177222    2.553675
    5.800000    2.512743    2.288597    2.638309
    5.900000    2.509205    2.431204    2.695068
    6.000000    2.543949    2.433371    2.508016
    6.100000    2.507465    2.370807    2.296235
    6.200000    2.491641    2.527657    2.280625
    6.300000    2.510400    2.829908    2.568608
    6.400000    2.480428    2.978648    2.736919
    6.500000    2.469472    2.991721    2.930645
    6.600000    2.482187    2.799985    2.948810
    6.700000    2.654885    2.815749    2.710349
    6.800000    2.796232    2.865743    2.558850
    6.900000    2.861270    2.768661    2.750212
    7.000000    3.004322    2.671665    3.242765
    7.100000    3.098825    2.718741    3.704666
    7.200000    3.123043    2.851227    3.884234
    7.300000    3.220891    2.972193    3.635526
    7.400000    3.554873    3.172295    3.546609
    7.500000    3.952590    3.609610    3.776963
    7.600000    4.241096    3.966463    3.837072
    7.700000    4.302894    3.971180    3.969796
    7.800000    4.246071    3.821773    4.446456
    7.900000    4.040689    3.684419    4.758208
    8.000000    4.037431    3.518960    4.756266
    8.100000    4.203833    3.491088    4.641034
    8.200000    4.198924    3.613879    4.544013
    8.300000    3.993739    3.536926    4.463543
    8.400000    3.824546    3.445081    4.356975
    8.500000    3.714613    3.403949    4.382897
    8.600000    3.508034    3.274667    4.512843
    8.700000    3.370494    3.256291    4.669651
    8.800000    3.315054    3.383015    4.632570
    8.900000    3.252873    3.424289    4.534028
    9.000000    3.421958    3.674114    4.342679
    9.100000    3.656655    3.986287    4.188052
    9.200000    3.909268    4.102602    4.206021
    9.300000    3.925747    3.957184    4.221024
    9.400000    3.827950    3.682041    4.335785
    9.500000    3.581501    3.594336    4.566178
    9.600000    3.517841    3.813868    4.610791
    9.700000    3.547154    3.916978    4.501539
    9.800000    3.547157    3.932160    4.381360
    9.900000    3.573055    3.871156    4.168581
   10.000000    3.562827    3.887259    4.004615
   10.100000    3.604463    3.895357    3.941002
   10.200000    3.786320    3.869004    3.863359
   10.300000    3.817149    3.843425    3.757593
   10.400000    3.815995    3.751840    3.767494
   10.500000    3.795948    3.641983    3.777741
   10.600000    3.594919    3.610995    3.752925
   10.700000    3.454952    3.675490    3.680062
   10.800000    3.583270    3.640673    3.631806
   10.900000    3.579651    3.473442    3.369073
   11.000000    3.467018    3.453840    3.247319
   11.100000    3.486016    3.399767    3.283715
   11.200000    3.445141    3.420422    3.148810
   11.300000    3.337346    3.481923    3.000686
   11.400000    3.308307    3.476847    2.958343
   11.500000    3.205144    3.346301    2.913294
   11.600000    3.145514    3.173886    2.819597
   11.700000    3.121964    3.160449    2.783134
   11.800000    2.967789    3.252289    2.664087
   12.000000    2.928342    3.146242    2.432669
   12.500000    2.766241    2.745797    2.317475
   13.000000    2.444535    2.509011    2.286253
   13.500000    2.144948    2.072605    1.927270
   14.000000    1.822990    1.841217    1.718188
   14.500000    1.365321    1.562568    1.366967
   15.000000    1.277381    1.260646    1.222376
   15.500000    1.130565    1.150559    1.070619
   16.000000    0.964648    0.935539    0.984348
   16.500000    0.937238    0.866693    0.942197
   17.000000    0.860903    0.862765    0.846884
   17.500000    0.752012    0.760100    0.792302
   18.000000    0.696608    0.678726    0.720588
   18.500000    0.594969    0.631472    0.651649
   19.000000    0.537791    0.617797    0.606348
   19.500000    0.489302    0.512782    0.540239
   20.000000    0.507921    0.496134    0.502698
   20.500000    0.479619    0.491953    0.469326
   21.000000    0.416730    0.457233    0.423615
   21.500000    0.399659    0.389994    0.399693
   22.000000    0.373741    0.367224    0.359205
   22.500000    0.342959    0.356794    0.340742
   23.000000    0.335450    0.316433    0.324495
   23.500000    0.304246    0.296386    0.292990
   24.000000    0.266536    0.275948    0.260535
```

Every transition under 30 eV was moved up by the 0.828 eV that brings the gap to HSE06's, with its dipole kept, and ε₁ was found again. That takes the mean static permittivity from 3.77 to 3.49, with principal values from 3.29 to 3.76.

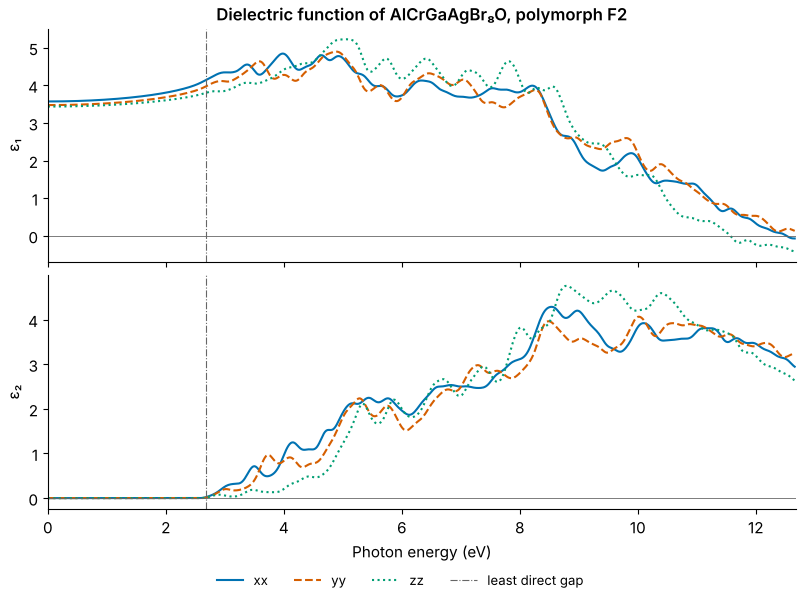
Ordering F2-20 (P1). The real (top) and imaginary (bottom) diagonal parts of the dielectric tensor from independent transitions in r²SCAN+rVV10+U, moved up by 0.83 eV to HSE06's gap, smoothed by 0.05 eV.

The table gives the tensor that results, in the axes above, each value as a mean over 0.02 eV. The complex index is n + ik = √ε, the absorption coefficient is α = 4πk/λ, and the reflectance face on is |(√ε − 1)/(√ε + 1)|². In the table n, k and α are those of the mean of the tensor's diagonal, and R is the mean over its three principal polarisations.

| Energy (eV) | ε₁ xx | ε₁ yy | ε₁ zz | ε₁ xy | ε₁ xz | ε₁ yz | ε₂ xx | ε₂ yy | ε₂ zz | ε₂ xy | ε₂ xz | ε₂ yz | n | k | α (1/µm) | R (%) |
| --- | --- | --- | --- | --- | --- | --- | --- | --- | --- | --- | --- | --- | --- | --- | --- | --- |
| 0.0 | 3.57 | 3.47 | 3.43 | 0.22 | 0.08 | 0.01 | 0.00 | 0.00 | 0.00 | 0.00 | 0.00 | 0.00 | 1.869 | 0.000 | 0.00 | 9.2 |
| 0.5 | 3.58 | 3.48 | 3.44 | 0.22 | 0.08 | 0.01 | 0.00 | 0.00 | 0.00 | 0.00 | 0.00 | 0.00 | 1.872 | 0.000 | 0.00 | 9.2 |
| 1.0 | 3.62 | 3.52 | 3.47 | 0.23 | 0.08 | 0.01 | 0.00 | 0.00 | 0.00 | 0.00 | 0.00 | 0.00 | 1.881 | 0.000 | 0.00 | 9.3 |
| 1.5 | 3.69 | 3.58 | 3.52 | 0.24 | 0.08 | 0.02 | 0.00 | 0.00 | 0.00 | 0.00 | 0.00 | 0.00 | 1.897 | 0.000 | 0.00 | 9.6 |
| 1.7 | 3.73 | 3.62 | 3.55 | 0.24 | 0.08 | 0.02 | 0.00 | 0.00 | 0.00 | 0.00 | 0.00 | 0.00 | 1.906 | 0.000 | 0.00 | 9.7 |
| 1.8 | 3.75 | 3.64 | 3.57 | 0.25 | 0.08 | 0.02 | 0.00 | 0.00 | 0.00 | 0.00 | 0.00 | 0.00 | 1.911 | 0.000 | 0.00 | 9.8 |
| 1.9 | 3.78 | 3.66 | 3.58 | 0.25 | 0.09 | 0.02 | 0.00 | 0.00 | 0.00 | 0.00 | 0.00 | 0.00 | 1.916 | 0.000 | 0.00 | 9.9 |
| 2.0 | 3.80 | 3.68 | 3.60 | 0.26 | 0.09 | 0.02 | 0.00 | 0.00 | 0.00 | 0.00 | 0.00 | 0.00 | 1.922 | 0.000 | 0.00 | 9.9 |
| 2.1 | 3.83 | 3.71 | 3.62 | 0.26 | 0.09 | 0.03 | 0.00 | 0.00 | 0.00 | 0.00 | 0.00 | 0.00 | 1.929 | 0.000 | 0.00 | 10.0 |
| 2.2 | 3.87 | 3.74 | 3.64 | 0.27 | 0.09 | 0.03 | 0.00 | 0.00 | 0.00 | 0.00 | 0.00 | 0.00 | 1.936 | 0.000 | 0.00 | 10.2 |
| 2.3 | 3.91 | 3.77 | 3.67 | 0.28 | 0.09 | 0.03 | 0.00 | 0.00 | 0.00 | 0.00 | 0.00 | 0.00 | 1.945 | 0.000 | 0.00 | 10.3 |
| 2.4 | 3.95 | 3.81 | 3.69 | 0.28 | 0.09 | 0.04 | 0.00 | 0.00 | 0.00 | 0.00 | 0.00 | 0.00 | 1.954 | 0.000 | 0.00 | 10.4 |
| 2.5 | 4.00 | 3.85 | 3.72 | 0.29 | 0.10 | 0.05 | 0.00 | 0.00 | 0.00 | 0.00 | 0.00 | 0.00 | 1.965 | 0.000 | 0.00 | 10.6 |
| 2.6 | 4.07 | 3.91 | 3.76 | 0.30 | 0.10 | 0.06 | 0.00 | 0.00 | 0.00 | 0.00 | 0.00 | 0.00 | 1.979 | 0.000 | 0.00 | 10.8 |
| 2.7 | 4.15 | 3.99 | 3.81 | 0.32 | 0.11 | 0.08 | 0.03 | 0.01 | 0.01 | 0.00 | 0.01 | 0.01 | 1.996 | 0.005 | 0.13 | 11.0 |
| 2.8 | 4.24 | 4.07 | 3.85 | 0.33 | 0.11 | 0.10 | 0.08 | 0.06 | 0.06 | 0.02 | 0.03 | 0.05 | 2.013 | 0.016 | 0.46 | 11.3 |
| 2.9 | 4.32 | 4.12 | 3.84 | 0.29 | 0.08 | 0.06 | 0.15 | 0.14 | 0.08 | 0.02 | 0.04 | 0.09 | 2.023 | 0.031 | 0.91 | 11.4 |
| 3.0 | 4.35 | 4.10 | 3.84 | 0.31 | 0.05 | 0.02 | 0.27 | 0.22 | 0.06 | -0.07 | 0.00 | 0.08 | 2.025 | 0.044 | 1.35 | 11.5 |
| 3.1 | 4.34 | 4.10 | 3.90 | 0.44 | 0.09 | 0.01 | 0.31 | 0.18 | 0.03 | -0.09 | -0.05 | 0.05 | 2.028 | 0.043 | 1.36 | 11.5 |
| 3.2 | 4.36 | 4.19 | 3.97 | 0.53 | 0.15 | 0.03 | 0.32 | 0.17 | 0.04 | -0.01 | -0.04 | 0.04 | 2.044 | 0.043 | 1.40 | 11.7 |
| 3.3 | 4.50 | 4.29 | 4.06 | 0.57 | 0.19 | 0.06 | 0.35 | 0.20 | 0.08 | 0.10 | 0.04 | 0.06 | 2.070 | 0.051 | 1.69 | 12.1 |
| 3.4 | 4.58 | 4.41 | 4.08 | 0.55 | 0.11 | 0.05 | 0.58 | 0.26 | 0.17 | 0.22 | 0.11 | 0.08 | 2.089 | 0.081 | 2.78 | 12.5 |
| 3.5 | 4.38 | 4.57 | 4.04 | 0.44 | 0.04 | 0.06 | 0.77 | 0.38 | 0.19 | 0.30 | 0.07 | 0.10 | 2.084 | 0.107 | 3.79 | 12.5 |
| 3.6 | 4.24 | 4.68 | 4.06 | 0.33 | 0.03 | 0.04 | 0.58 | 0.67 | 0.15 | 0.23 | 0.03 | 0.15 | 2.083 | 0.112 | 4.09 | 12.5 |
| 3.7 | 4.41 | 4.46 | 4.13 | 0.39 | 0.03 | -0.03 | 0.47 | 1.00 | 0.13 | 0.13 | -0.03 | 0.19 | 2.086 | 0.128 | 4.82 | 12.6 |
| 3.8 | 4.58 | 4.15 | 4.19 | 0.51 | 0.07 | -0.12 | 0.51 | 0.92 | 0.13 | 0.15 | -0.05 | 0.13 | 2.080 | 0.125 | 4.83 | 12.5 |
| 3.9 | 4.78 | 4.20 | 4.30 | 0.61 | 0.09 | -0.12 | 0.65 | 0.75 | 0.13 | 0.26 | -0.04 | 0.04 | 2.107 | 0.121 | 4.77 | 12.8 |
| 4.0 | 4.88 | 4.30 | 4.43 | 0.61 | 0.09 | -0.10 | 0.97 | 0.83 | 0.20 | 0.48 | -0.07 | 0.00 | 2.135 | 0.156 | 6.31 | 13.3 |
| 4.1 | 4.69 | 4.21 | 4.48 | 0.42 | 0.15 | -0.05 | 1.25 | 0.94 | 0.31 | 0.67 | -0.10 | -0.05 | 2.121 | 0.197 | 8.17 | 13.4 |
| 4.2 | 4.42 | 4.08 | 4.50 | 0.13 | 0.21 | 0.03 | 1.25 | 0.82 | 0.35 | 0.63 | -0.07 | -0.05 | 2.091 | 0.193 | 8.20 | 13.0 |
| 4.3 | 4.42 | 4.23 | 4.58 | 0.07 | 0.22 | 0.07 | 1.07 | 0.66 | 0.42 | 0.41 | -0.03 | 0.00 | 2.107 | 0.170 | 7.40 | 13.1 |
| 4.4 | 4.52 | 4.41 | 4.58 | 0.12 | 0.23 | 0.06 | 1.10 | 0.75 | 0.50 | 0.38 | -0.02 | 0.04 | 2.129 | 0.184 | 8.20 | 13.4 |
| 4.5 | 4.57 | 4.46 | 4.61 | 0.11 | 0.26 | 0.06 | 1.07 | 0.78 | 0.46 | 0.37 | -0.01 | 0.04 | 2.140 | 0.180 | 8.22 | 13.5 |
| 4.6 | 4.82 | 4.65 | 4.77 | 0.07 | 0.31 | 0.11 | 1.20 | 0.82 | 0.47 | 0.36 | 0.04 | 0.06 | 2.187 | 0.190 | 8.84 | 14.2 |
| 4.7 | 4.75 | 4.81 | 4.93 | 0.02 | 0.29 | 0.13 | 1.54 | 1.03 | 0.57 | 0.31 | 0.11 | 0.13 | 2.211 | 0.237 | 11.29 | 14.8 |
| 4.8 | 4.63 | 4.86 | 5.11 | -0.02 | 0.29 | 0.10 | 1.50 | 1.25 | 0.71 | 0.21 | 0.12 | 0.21 | 2.222 | 0.259 | 12.62 | 15.0 |
| 4.9 | 4.80 | 4.91 | 5.21 | 0.06 | 0.30 | 0.03 | 1.64 | 1.51 | 0.99 | 0.09 | 0.21 | 0.26 | 2.251 | 0.306 | 15.18 | 15.6 |
| 5.0 | 4.74 | 4.82 | 5.22 | 0.18 | 0.21 | -0.01 | 1.93 | 1.82 | 1.21 | 0.10 | 0.26 | 0.24 | 2.250 | 0.368 | 18.64 | 15.9 |
| 5.1 | 4.55 | 4.59 | 5.22 | 0.24 | 0.18 | -0.03 | 2.11 | 2.01 | 1.45 | 0.14 | 0.25 | 0.28 | 2.228 | 0.417 | 21.58 | 16.0 |
| 5.2 | 4.33 | 4.44 | 5.19 | 0.21 | 0.17 | -0.08 | 2.12 | 2.15 | 1.74 | 0.21 | 0.29 | 0.35 | 2.205 | 0.455 | 23.96 | 15.9 |
| 5.3 | 4.31 | 4.09 | 4.92 | 0.18 | 0.09 | -0.24 | 2.11 | 2.29 | 2.14 | 0.14 | 0.39 | 0.40 | 2.167 | 0.503 | 27.01 | 15.8 |
| 5.4 | 4.20 | 3.81 | 4.39 | 0.28 | -0.15 | -0.44 | 2.26 | 2.03 | 2.07 | 0.07 | 0.36 | 0.30 | 2.095 | 0.506 | 27.68 | 14.9 |
| 5.5 | 3.99 | 3.87 | 4.35 | 0.43 | -0.24 | -0.50 | 2.23 | 1.82 | 1.72 | 0.17 | 0.14 | 0.09 | 2.070 | 0.465 | 25.92 | 14.2 |
| 5.6 | 3.98 | 4.01 | 4.52 | 0.41 | -0.23 | -0.43 | 2.12 | 1.85 | 1.65 | 0.32 | -0.05 | -0.06 | 2.090 | 0.448 | 25.44 | 14.2 |
| 5.7 | 3.98 | 3.98 | 4.72 | 0.36 | -0.08 | -0.40 | 2.21 | 2.05 | 1.77 | 0.40 | -0.26 | -0.15 | 2.111 | 0.476 | 27.50 | 14.7 |
| 5.8 | 3.79 | 3.70 | 4.67 | 0.25 | 0.19 | -0.32 | 2.25 | 2.08 | 2.15 | 0.46 | -0.28 | -0.28 | 2.079 | 0.520 | 30.55 | 14.7 |
| 5.9 | 3.69 | 3.55 | 4.29 | 0.14 | 0.33 | -0.14 | 2.08 | 1.83 | 2.23 | 0.41 | -0.16 | -0.37 | 2.025 | 0.506 | 30.26 | 13.9 |
| 6.0 | 3.72 | 3.65 | 4.14 | 0.11 | 0.41 | 0.08 | 1.96 | 1.56 | 1.99 | 0.30 | -0.05 | -0.30 | 2.011 | 0.457 | 27.81 | 13.3 |
| 6.1 | 3.83 | 3.94 | 4.24 | 0.18 | 0.46 | 0.15 | 1.85 | 1.50 | 1.83 | 0.21 | 0.08 | -0.13 | 2.045 | 0.422 | 26.07 | 13.4 |
| 6.2 | 4.04 | 4.11 | 4.42 | 0.33 | 0.42 | 0.15 | 1.90 | 1.65 | 1.81 | 0.24 | 0.22 | -0.04 | 2.091 | 0.426 | 26.80 | 14.0 |
| 6.3 | 4.14 | 4.19 | 4.60 | 0.30 | 0.35 | 0.18 | 2.08 | 1.74 | 1.91 | 0.38 | 0.26 | 0.07 | 2.123 | 0.449 | 28.67 | 14.6 |
| 6.4 | 4.11 | 4.31 | 4.74 | 0.24 | 0.35 | 0.13 | 2.24 | 1.88 | 2.16 | 0.33 | 0.25 | 0.20 | 2.150 | 0.487 | 31.56 | 15.3 |
| 6.5 | 4.10 | 4.32 | 4.64 | 0.32 | 0.45 | 0.03 | 2.38 | 2.11 | 2.49 | 0.34 | 0.37 | 0.32 | 2.155 | 0.540 | 35.59 | 15.8 |
| 6.6 | 3.94 | 4.24 | 4.41 | 0.35 | 0.36 | -0.18 | 2.51 | 2.26 | 2.62 | 0.41 | 0.56 | 0.37 | 2.129 | 0.579 | 38.72 | 15.9 |
| 6.7 | 3.85 | 4.17 | 4.22 | 0.33 | 0.18 | -0.33 | 2.50 | 2.40 | 2.69 | 0.50 | 0.69 | 0.27 | 2.107 | 0.600 | 40.73 | 15.9 |
| 6.8 | 3.79 | 4.02 | 3.98 | 0.24 | -0.05 | -0.42 | 2.54 | 2.45 | 2.58 | 0.55 | 0.64 | 0.15 | 2.074 | 0.609 | 41.96 | 15.6 |
| 6.9 | 3.70 | 4.00 | 3.98 | 0.17 | -0.14 | -0.44 | 2.52 | 2.38 | 2.35 | 0.48 | 0.52 | 0.01 | 2.059 | 0.587 | 41.04 | 15.2 |
| 7.0 | 3.70 | 4.15 | 4.22 | 0.25 | -0.15 | -0.42 | 2.49 | 2.46 | 2.25 | 0.40 | 0.45 | -0.12 | 2.086 | 0.575 | 40.82 | 15.4 |
| 7.1 | 3.68 | 4.14 | 4.43 | 0.38 | -0.19 | -0.32 | 2.51 | 2.75 | 2.48 | 0.48 | 0.45 | -0.24 | 2.111 | 0.612 | 44.02 | 16.0 |
| 7.2 | 3.67 | 3.94 | 4.37 | 0.37 | -0.26 | -0.17 | 2.48 | 2.93 | 2.69 | 0.68 | 0.37 | -0.26 | 2.099 | 0.643 | 46.90 | 16.1 |
| 7.3 | 3.72 | 3.70 | 4.31 | 0.21 | -0.26 | -0.08 | 2.47 | 3.01 | 2.87 | 0.78 | 0.32 | -0.16 | 2.087 | 0.667 | 49.33 | 16.3 |
| 7.4 | 3.80 | 3.50 | 4.07 | 0.10 | -0.32 | -0.11 | 2.47 | 2.86 | 2.98 | 0.73 | 0.28 | -0.12 | 2.060 | 0.673 | 50.48 | 16.1 |
| 7.5 | 3.93 | 3.57 | 3.90 | 0.09 | -0.33 | -0.06 | 2.59 | 2.79 | 2.79 | 0.75 | 0.20 | -0.06 | 2.058 | 0.662 | 50.31 | 16.0 |
| 7.6 | 3.91 | 3.52 | 4.09 | -0.01 | -0.35 | -0.14 | 2.78 | 2.87 | 2.57 | 0.78 | 0.13 | 0.01 | 2.068 | 0.662 | 51.02 | 16.2 |
| 7.7 | 3.88 | 3.40 | 4.46 | -0.12 | -0.35 | -0.21 | 2.84 | 2.82 | 2.67 | 0.71 | 0.00 | 0.01 | 2.087 | 0.665 | 51.86 | 16.5 |
| 7.8 | 3.89 | 3.44 | 4.68 | -0.11 | -0.26 | -0.29 | 2.97 | 2.69 | 3.10 | 0.60 | -0.11 | 0.00 | 2.117 | 0.690 | 54.56 | 17.0 |
| 7.9 | 3.82 | 3.58 | 4.54 | -0.04 | -0.12 | -0.38 | 3.08 | 2.68 | 3.58 | 0.59 | -0.16 | -0.09 | 2.126 | 0.733 | 58.67 | 17.5 |
| 8.0 | 3.81 | 3.70 | 4.15 | -0.04 | 0.00 | -0.37 | 3.11 | 2.80 | 3.87 | 0.64 | -0.11 | -0.24 | 2.116 | 0.770 | 62.46 | 17.8 |
| 8.1 | 3.90 | 3.76 | 3.76 | -0.03 | 0.08 | -0.25 | 3.19 | 2.94 | 3.73 | 0.66 | -0.01 | -0.27 | 2.102 | 0.781 | 64.14 | 17.8 |
| 8.2 | 4.01 | 3.84 | 3.85 | -0.10 | 0.04 | -0.28 | 3.45 | 3.11 | 3.52 | 0.74 | 0.09 | -0.25 | 2.127 | 0.790 | 65.64 | 18.2 |
| 8.3 | 3.94 | 3.91 | 3.97 | -0.20 | -0.02 | -0.33 | 3.84 | 3.46 | 3.72 | 0.66 | 0.12 | -0.34 | 2.159 | 0.851 | 71.60 | 19.3 |
| 8.4 | 3.63 | 3.61 | 3.84 | -0.12 | -0.12 | -0.23 | 4.18 | 3.91 | 3.84 | 0.57 | 0.10 | -0.51 | 2.136 | 0.931 | 79.24 | 20.1 |
| 8.5 | 3.24 | 3.15 | 3.93 | 0.01 | -0.13 | -0.05 | 4.29 | 3.99 | 3.88 | 0.68 | -0.06 | -0.48 | 2.092 | 0.969 | 83.44 | 20.3 |
| 8.6 | 2.89 | 2.82 | 3.99 | -0.05 | 0.03 | -0.02 | 4.29 | 3.87 | 4.31 | 0.87 | -0.14 | -0.38 | 2.062 | 1.008 | 87.86 | 20.6 |
| 8.7 | 2.65 | 2.67 | 3.63 | -0.22 | 0.19 | -0.08 | 4.09 | 3.71 | 4.70 | 0.95 | -0.07 | -0.38 | 2.013 | 1.035 | 91.25 | 20.6 |
| 8.8 | 2.66 | 2.57 | 3.17 | -0.37 | 0.21 | -0.05 | 4.01 | 3.57 | 4.78 | 0.90 | 0.10 | -0.47 | 1.972 | 1.044 | 93.16 | 20.5 |
| 8.9 | 2.58 | 2.63 | 2.86 | -0.40 | 0.13 | 0.03 | 4.15 | 3.48 | 4.69 | 0.87 | 0.13 | -0.51 | 1.949 | 1.053 | 95.02 | 20.5 |
| 9.0 | 2.26 | 2.59 | 2.66 | -0.46 | 0.18 | 0.16 | 4.23 | 3.59 | 4.57 | 0.87 | 0.11 | -0.56 | 1.915 | 1.079 | 98.39 | 20.8 |
| 9.1 | 1.99 | 2.42 | 2.52 | -0.48 | 0.22 | 0.35 | 4.05 | 3.56 | 4.48 | 0.95 | 0.24 | -0.45 | 1.865 | 1.081 | 99.69 | 20.6 |
| 9.2 | 1.88 | 2.36 | 2.45 | -0.75 | 0.14 | 0.36 | 3.87 | 3.47 | 4.37 | 1.04 | 0.32 | -0.28 | 1.834 | 1.065 | 99.28 | 20.5 |
| 9.3 | 1.80 | 2.33 | 2.46 | -0.99 | 0.06 | 0.30 | 3.76 | 3.42 | 4.37 | 0.86 | 0.36 | -0.19 | 1.820 | 1.057 | 99.63 | 20.5 |
| 9.4 | 1.70 | 2.28 | 2.43 | -1.08 | -0.04 | 0.25 | 3.57 | 3.32 | 4.46 | 0.67 | 0.32 | -0.18 | 1.801 | 1.050 | 100.07 | 20.5 |
| 9.5 | 1.80 | 2.43 | 2.27 | -1.15 | -0.02 | 0.25 | 3.37 | 3.23 | 4.63 | 0.47 | 0.26 | -0.18 | 1.802 | 1.039 | 100.02 | 20.3 |
| 9.6 | 1.86 | 2.51 | 1.98 | -1.12 | 0.02 | 0.29 | 3.35 | 3.36 | 4.66 | 0.29 | 0.32 | -0.14 | 1.797 | 1.055 | 102.65 | 20.5 |
| 9.7 | 1.98 | 2.53 | 1.75 | -1.07 | -0.09 | 0.27 | 3.25 | 3.41 | 4.57 | 0.12 | 0.39 | -0.06 | 1.785 | 1.048 | 102.99 | 20.2 |
| 9.8 | 2.16 | 2.62 | 1.57 | -0.91 | -0.17 | 0.18 | 3.37 | 3.59 | 4.40 | 0.05 | 0.30 | 0.01 | 1.796 | 1.054 | 104.71 | 20.2 |
| 9.9 | 2.22 | 2.54 | 1.57 | -0.92 | -0.12 | 0.02 | 3.57 | 3.89 | 4.21 | 0.06 | 0.26 | -0.08 | 1.807 | 1.076 | 107.97 | 20.6 |
| 10.0 | 2.08 | 2.19 | 1.63 | -0.90 | -0.09 | 0.12 | 3.86 | 4.10 | 4.20 | -0.05 | 0.32 | -0.26 | 1.799 | 1.127 | 114.19 | 21.4 |
| 10.1 | 1.77 | 1.85 | 1.60 | -0.84 | -0.21 | 0.26 | 3.94 | 4.01 | 4.23 | -0.11 | 0.38 | -0.24 | 1.754 | 1.157 | 118.40 | 21.8 |
| 10.2 | 1.52 | 1.69 | 1.63 | -0.80 | -0.28 | 0.33 | 3.87 | 3.76 | 4.27 | -0.15 | 0.26 | -0.16 | 1.718 | 1.156 | 119.48 | 21.8 |
| 10.3 | 1.36 | 1.82 | 1.54 | -0.76 | -0.24 | 0.33 | 3.65 | 3.58 | 4.52 | -0.21 | 0.25 | -0.06 | 1.702 | 1.151 | 120.13 | 21.5 |
| 10.4 | 1.45 | 1.94 | 1.22 | -0.70 | -0.29 | 0.27 | 3.51 | 3.75 | 4.62 | -0.29 | 0.24 | -0.02 | 1.701 | 1.164 | 122.73 | 21.7 |
| 10.5 | 1.47 | 1.78 | 0.92 | -0.57 | -0.32 | 0.29 | 3.54 | 3.91 | 4.53 | -0.32 | 0.16 | 0.00 | 1.676 | 1.191 | 126.77 | 22.2 |
| 10.6 | 1.45 | 1.62 | 0.73 | -0.50 | -0.24 | 0.23 | 3.54 | 3.93 | 4.41 | -0.29 | 0.13 | 0.06 | 1.647 | 1.202 | 129.15 | 22.3 |
| 10.7 | 1.42 | 1.47 | 0.55 | -0.41 | -0.26 | 0.20 | 3.57 | 3.89 | 4.24 | -0.27 | 0.16 | 0.03 | 1.614 | 1.208 | 131.03 | 22.4 |
| 10.8 | 1.37 | 1.43 | 0.49 | -0.38 | -0.25 | 0.20 | 3.57 | 3.87 | 4.05 | -0.19 | 0.08 | 0.03 | 1.594 | 1.201 | 131.44 | 22.3 |
| 10.9 | 1.39 | 1.29 | 0.49 | -0.43 | -0.15 | 0.22 | 3.58 | 3.91 | 3.95 | -0.13 | 0.15 | 0.04 | 1.583 | 1.205 | 133.09 | 22.4 |
| 11.0 | 1.37 | 1.18 | 0.42 | -0.47 | -0.23 | 0.18 | 3.74 | 3.87 | 3.90 | -0.21 | 0.28 | 0.10 | 1.574 | 1.219 | 135.89 | 22.7 |
| 11.1 | 1.16 | 1.05 | 0.38 | -0.37 | -0.37 | 0.09 | 3.82 | 3.86 | 3.78 | -0.27 | 0.25 | 0.08 | 1.546 | 1.236 | 139.06 | 23.1 |
| 11.2 | 1.02 | 0.92 | 0.41 | -0.30 | -0.44 | 0.08 | 3.81 | 3.77 | 3.75 | -0.21 | 0.16 | 0.00 | 1.523 | 1.240 | 140.75 | 23.2 |
| 11.3 | 0.85 | 0.84 | 0.33 | -0.27 | -0.44 | 0.13 | 3.81 | 3.68 | 3.78 | -0.16 | 0.05 | -0.04 | 1.498 | 1.254 | 143.61 | 23.6 |
| 11.4 | 0.64 | 0.86 | 0.22 | -0.27 | -0.40 | 0.16 | 3.67 | 3.60 | 3.76 | -0.07 | 0.03 | -0.01 | 1.465 | 1.255 | 144.97 | 23.7 |
| 11.5 | 0.68 | 0.83 | 0.10 | -0.36 | -0.43 | 0.15 | 3.46 | 3.67 | 3.70 | 0.01 | -0.02 | -0.03 | 1.447 | 1.248 | 145.46 | 23.7 |
| 11.6 | 0.75 | 0.64 | -0.04 | -0.49 | -0.39 | 0.21 | 3.55 | 3.67 | 3.66 | -0.03 | -0.09 | -0.04 | 1.433 | 1.266 | 148.88 | 24.4 |
| 11.7 | 0.57 | 0.54 | -0.22 | -0.52 | -0.35 | 0.24 | 3.60 | 3.51 | 3.44 | -0.14 | -0.10 | -0.01 | 1.383 | 1.272 | 150.81 | 24.9 |
| 11.8 | 0.48 | 0.57 | -0.13 | -0.50 | -0.34 | 0.28 | 3.48 | 3.45 | 3.24 | -0.22 | -0.13 | 0.04 | 1.362 | 1.245 | 148.84 | 24.3 |
| 11.9 | 0.47 | 0.52 | -0.11 | -0.44 | -0.29 | 0.27 | 3.48 | 3.41 | 3.28 | -0.28 | -0.16 | 0.12 | 1.359 | 1.248 | 150.47 | 24.3 |
| 12.0 | 0.32 | 0.54 | -0.25 | -0.40 | -0.28 | 0.24 | 3.48 | 3.40 | 3.20 | -0.24 | -0.12 | 0.13 | 1.336 | 1.257 | 152.89 | 24.7 |
| 12.1 | 0.23 | 0.48 | -0.27 | -0.41 | -0.33 | 0.26 | 3.36 | 3.47 | 3.03 | -0.26 | -0.18 | 0.17 | 1.311 | 1.254 | 153.82 | 25.0 |
| 12.2 | 0.19 | 0.33 | -0.23 | -0.41 | -0.26 | 0.20 | 3.31 | 3.48 | 2.96 | -0.26 | -0.26 | 0.27 | 1.295 | 1.255 | 155.24 | 25.0 |
| 12.3 | 0.10 | 0.16 | -0.26 | -0.46 | -0.20 | 0.09 | 3.24 | 3.41 | 2.94 | -0.31 | -0.26 | 0.23 | 1.264 | 1.264 | 157.61 | 25.5 |
| 12.4 | 0.08 | 0.10 | -0.30 | -0.42 | -0.14 | 0.12 | 3.15 | 3.21 | 2.84 | -0.42 | -0.28 | 0.19 | 1.231 | 1.247 | 156.70 | 25.3 |
| 12.5 | 0.03 | 0.19 | -0.31 | -0.33 | -0.07 | 0.09 | 3.14 | 3.14 | 2.79 | -0.44 | -0.22 | 0.25 | 1.223 | 1.236 | 156.58 | 24.9 |
| 12.6 | -0.08 | 0.18 | -0.40 | -0.28 | -0.07 | 0.04 | 3.02 | 3.23 | 2.71 | -0.44 | -0.18 | 0.23 | 1.202 | 1.242 | 158.64 | 25.3 |
| 13.0 | -0.08 | -0.25 | -0.27 | -0.12 | -0.08 | -0.02 | 2.86 | 2.95 | 2.38 | -0.37 | -0.11 | 0.10 | 1.127 | 1.212 | 159.64 | 25.0 |
| 13.5 | -0.37 | -0.32 | -0.16 | 0.00 | -0.06 | -0.07 | 2.69 | 2.66 | 2.51 | -0.39 | -0.17 | 0.05 | 1.085 | 1.208 | 165.32 | 25.3 |
| 14.0 | -0.56 | -0.64 | -0.51 | 0.08 | 0.07 | -0.04 | 2.28 | 2.39 | 2.17 | -0.38 | -0.14 | 0.00 | 0.943 | 1.207 | 171.32 | 27.9 |
| 14.5 | -0.65 | -0.64 | -0.54 | 0.12 | -0.01 | 0.02 | 1.99 | 1.89 | 1.81 | -0.16 | -0.11 | 0.07 | 0.832 | 1.142 | 167.76 | 28.6 |
| 15.0 | -0.64 | -0.54 | -0.56 | 0.03 | 0.04 | -0.03 | 1.70 | 1.76 | 1.63 | -0.14 | -0.06 | 0.06 | 0.778 | 1.089 | 165.51 | 28.4 |
| 15.5 | -0.47 | -0.61 | -0.48 | 0.09 | 0.01 | -0.05 | 1.32 | 1.33 | 1.25 | -0.09 | -0.05 | 0.00 | 0.663 | 0.980 | 153.98 | 28.8 |
| 16.0 | -0.46 | -0.44 | -0.38 | 0.10 | 0.02 | -0.04 | 1.17 | 1.14 | 1.14 | -0.08 | -0.07 | 0.00 | 0.633 | 0.910 | 147.64 | 27.5 |
| 16.5 | -0.36 | -0.36 | -0.23 | 0.07 | 0.06 | -0.04 | 1.09 | 1.07 | 1.07 | -0.08 | -0.07 | 0.07 | 0.635 | 0.849 | 141.95 | 25.1 |
| 17.0 | -0.21 | -0.22 | -0.18 | 0.06 | 0.06 | -0.08 | 0.98 | 0.91 | 0.98 | -0.01 | 0.00 | 0.00 | 0.623 | 0.766 | 132.04 | 22.7 |
| 17.5 | -0.19 | -0.14 | -0.15 | 0.03 | 0.05 | -0.06 | 0.89 | 0.85 | 0.89 | -0.05 | -0.01 | -0.01 | 0.606 | 0.724 | 128.37 | 21.9 |
| 18.0 | -0.15 | -0.11 | -0.06 | 0.06 | 0.01 | -0.04 | 0.79 | 0.84 | 0.83 | -0.03 | 0.02 | 0.01 | 0.600 | 0.682 | 124.44 | 20.7 |
| 18.5 | -0.09 | -0.07 | -0.06 | 0.05 | -0.01 | -0.03 | 0.70 | 0.77 | 0.76 | 0.00 | 0.02 | -0.06 | 0.580 | 0.642 | 120.32 | 20.3 |
| 19.0 | -0.05 | -0.02 | -0.02 | 0.02 | -0.01 | 0.03 | 0.67 | 0.66 | 0.72 | 0.00 | -0.02 | -0.03 | 0.572 | 0.597 | 114.88 | 19.1 |
| 19.5 | 0.01 | 0.02 | 0.02 | 0.01 | 0.02 | 0.01 | 0.61 | 0.62 | 0.64 | 0.00 | -0.01 | 0.00 | 0.565 | 0.549 | 108.48 | 17.8 |
| 20.0 | 0.06 | 0.03 | 0.04 | 0.01 | 0.00 | -0.01 | 0.51 | 0.58 | 0.58 | -0.01 | 0.00 | 0.00 | 0.546 | 0.508 | 102.90 | 17.5 |
| 20.5 | 0.14 | 0.09 | 0.08 | 0.03 | -0.01 | 0.00 | 0.51 | 0.51 | 0.52 | 0.00 | -0.02 | -0.02 | 0.559 | 0.460 | 95.53 | 15.4 |
| 21.0 | 0.16 | 0.15 | 0.12 | 0.01 | 0.00 | -0.01 | 0.48 | 0.48 | 0.48 | 0.00 | 0.00 | -0.01 | 0.566 | 0.424 | 90.22 | 14.0 |
| 21.5 | 0.16 | 0.17 | 0.16 | 0.00 | 0.00 | -0.01 | 0.46 | 0.49 | 0.44 | -0.01 | -0.02 | 0.00 | 0.570 | 0.404 | 88.08 | 13.2 |
| 22.0 | 0.19 | 0.17 | 0.19 | 0.00 | -0.01 | 0.00 | 0.41 | 0.42 | 0.40 | -0.01 | -0.01 | 0.00 | 0.564 | 0.365 | 81.39 | 12.6 |
| 22.5 | 0.23 | 0.22 | 0.21 | 0.01 | 0.00 | -0.01 | 0.40 | 0.38 | 0.38 | -0.01 | -0.02 | 0.00 | 0.577 | 0.335 | 76.49 | 11.2 |
| 23.0 | 0.24 | 0.26 | 0.25 | 0.01 | 0.00 | 0.00 | 0.36 | 0.37 | 0.36 | 0.00 | -0.01 | 0.00 | 0.587 | 0.311 | 72.49 | 10.2 |
| 23.5 | 0.28 | 0.25 | 0.26 | 0.00 | 0.00 | 0.01 | 0.34 | 0.34 | 0.33 | -0.02 | -0.01 | -0.01 | 0.588 | 0.288 | 68.55 | 9.7 |
| 24.0 | 0.28 | 0.28 | 0.27 | 0.01 | 0.00 | 0.01 | 0.32 | 0.30 | 0.31 | -0.01 | -0.01 | 0.00 | 0.588 | 0.265 | 64.40 | 9.2 |
| 24.5 | 0.28 | 0.31 | 0.30 | 0.00 | 0.00 | 0.01 | 0.29 | 0.30 | 0.30 | 0.00 | 0.00 | 0.00 | 0.596 | 0.247 | 61.33 | 8.6 |
| 25.0 | 0.31 | 0.31 | 0.31 | 0.01 | 0.00 | -0.01 | 0.26 | 0.27 | 0.25 | 0.00 | -0.01 | 0.01 | 0.598 | 0.217 | 55.05 | 8.0 |

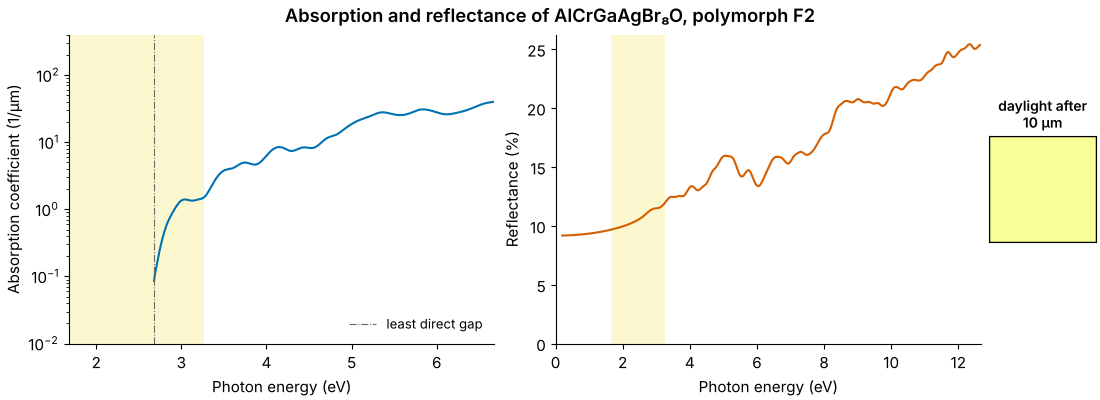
Ordering F2-20 (P1). The absorption coefficient of the mean permittivity (left), and the reflectance face on as a mean over polarisations, smoothed by 0.05 eV (middle), moved up by 0.83 eV to HSE06's gap. Yellow marks the visible range. The square is the colour of daylight after 10 µm of the crystal, with no loss to reflection.

Daylight that has passed 10 µm of the crystal has the CIELAB coordinates L* 100, a* -22, b* 52, which is yellow-green. With no shift it has L* 10, a* 45, b* 18, which is dark red. Daylight and the eye are the CIE's standards, D65 and the observer of 1931.

These are the most prominent peaks of the mean ε₂ between bands below 13 eV, after smoothing by 0.1 eV. The shares are those of the transitions within 0.25 eV of each, by the shells on which they start and end.

| Energy (eV) | ε₂ | Largest shares |
| --- | --- | --- |
| 8.70 | 4.14 | Br p → Ga s 15%, Br p → Br p 14% and Br p → Br d 8% |


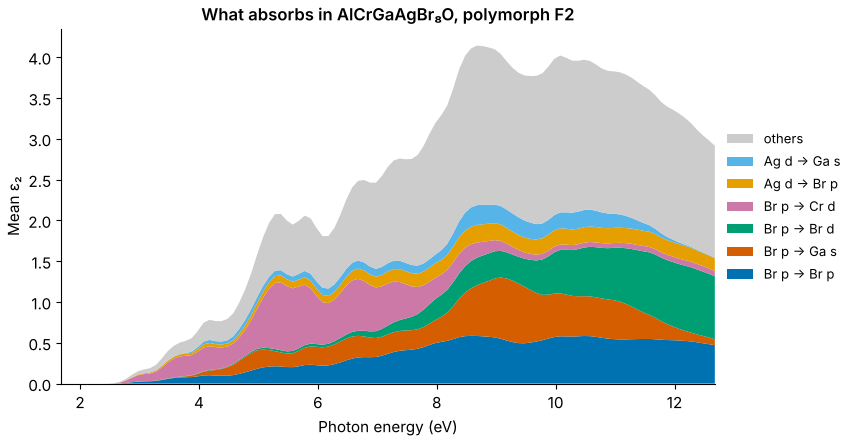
Ordering F2-20 (P1). The mean ε₂, moved up by 0.83 eV to HSE06's gap, smoothed by 0.1 eV and split by the shells on which its transitions start and end. The shares are those at the coarser mesh's points, by the states' weights in the atoms' spheres.

#### Energy loss and films

A fast electron loses energy in proportion to −Im(1/ε), which peaks at a plasmon, where ε₁ passes through zero. A peak at which ε₁ stays far from zero comes from transitions between bands, and the main plasmon can lie above the range shown. Local fields, which are left out, move such peaks, and transitions above 30 eV count here only by their static part.

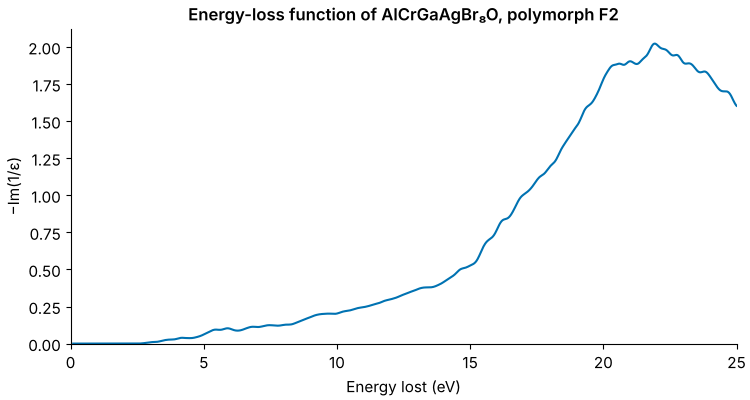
Ordering F2-20 (P1). The loss function of the mean permittivity, as fast electrons would see it at small angles, moved up by 0.83 eV to HSE06's gap, smoothed by 0.1 eV.

| Peak (eV) | −Im(1/ε) | ε₁ there | ε₂ there |
| --- | --- | --- | --- |
| 21.94 | 2.02 | 0.18 | 0.42 |

A free-standing film of thickness d passes the share |(1 − r²) e^(iδ) / (1 − r² e^(2iδ))|² of the light, with r = (√ε − 1)/(√ε + 1) and δ = 2π √ε d/λ. The table gives it in %, for the mean permittivity.

| Wavelength (nm) | 50 nm | 200 nm | 1000 nm |
| --- | --- | --- | --- |
| 193 | 15.1 | 0.1 | 0.0 |
| 248 | 32.5 | 1.7 | 0.0 |
| 355 | 54.4 | 33.6 | 1.8 |
| 405 | 59.6 | 71.1 | 20.6 |
| 486 | 67.1 | 68.5 | 93.9 |
| 589 | 73.2 | 74.6 | 67.3 |
| 656 | 76.6 | 89.0 | 89.9 |
| 1064 | 88.6 | 77.6 | 69.0 |
| 1550 | 94.1 | 69.0 | 70.2 |
| 2500 | 97.6 | 77.4 | 69.1 |

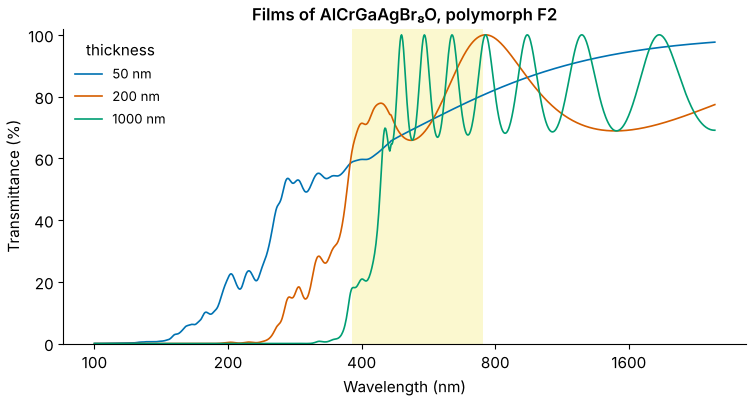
Ordering F2-20 (P1). The transmittance of free-standing films of fine grains, with their interference fringes, moved up by 0.83 eV to HSE06's gap. Yellow marks the visible range.

#### Refractive index

Under the gap the principal indices are the roots of the tensor's eigenvalues, and the birefringence is the greatest less the least. The lattice's part, which lowers the index in the infrared, is left out.

| Wavelength (nm) | Least | Middle | Greatest | Mean | Birefringence |
| --- | --- | --- | --- | --- | --- |
| 486 | 1.909 | 1.930 | 2.071 | 1.970 | 0.162 |
| 589 | 1.869 | 1.901 | 2.015 | 1.928 | 0.146 |
| 656 | 1.856 | 1.891 | 1.998 | 1.915 | 0.142 |
| 1064 | 1.828 | 1.866 | 1.959 | 1.884 | 0.131 |
| 1550 | 1.820 | 1.859 | 1.948 | 1.876 | 0.128 |
| 2500 | 1.816 | 1.855 | 1.942 | 1.871 | 0.126 |
| 5000 | 1.814 | 1.853 | 1.939 | 1.869 | 0.125 |

The Abbe number is (n₅₈₉ − 1)/(n₄₈₆ − n₆₅₆) = 0.9283/0.05540 = 17. Infrared phonons and excitons, which are missing, would both lower it.

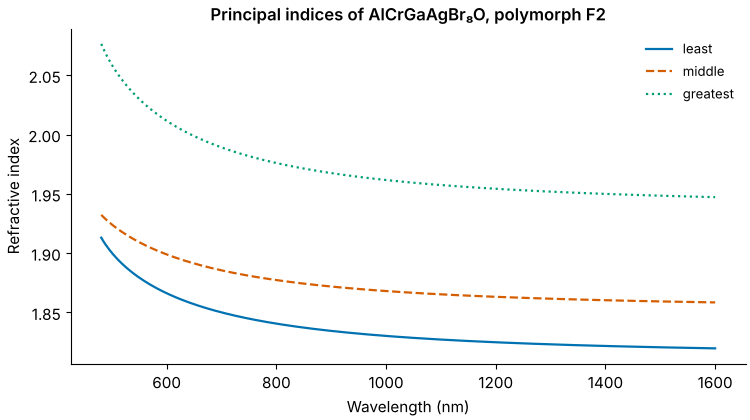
Ordering F2-20 (P1). The three principal refractive indices where the crystal doesn't absorb by direct transitions, moved up by 0.83 eV to HSE06's gap. The lattice's part is left out.

Up to 2.01 eV the mean permittivity fits Sellmeier's form n² = 2.4079 + 1.0850 λ²/(λ² − 0.06035), with λ in µm, and misses by 9.5e-05 as a root mean square. From it come the group index, n − λ dn/dλ, and the dispersion of the group velocity, λ³/(2πc²) d²n/dλ². The lattice's part, which turns the dispersion negative in the infrared, is left out.

| Wavelength (nm) | Index | Group index | Dispersion (fs²/mm) |
| --- | --- | --- | --- |
| 656 | 1.916 | 2.023 | 449 |
| 1064 | 1.885 | 1.919 | 207 |
| 1550 | 1.876 | 1.892 | 130 |
| 2500 | 1.872 | 1.877 | 77 |

#### As a solar absorber

A film of thickness d with a mirror behind it absorbs the share 1 − exp(−2αd) of each energy in the standard spectrum AM1.5G (ASTM G173, 1000 W/m²), which gives its short-circuit current J. Its dark current is taken as the emission of a perfect absorber with its gap of 2.6740 eV, without spin–orbit coupling, at 300 K: J₀ = 2πq (kT)³ (x² + 2x + 2) exp(−x)/(h³c²) = 3.58e-39 mA/cm², with q the electron's charge and x the gap over kT. So a weak edge lowers the current, and isn't allowed to raise the open-circuit voltage, V = kT ln(J/J₀ + 1)/q. The efficiency is the greatest power on the diode's curve, J × V × the fill factor, over the sunlight's. All the sunlight above the gap would give 4.3 mA/cm² and 9.3%, which is Shockley and Queisser's limit. Defects, reflection and transport are left out.

| Thickness (nm) | J (mA/cm²) | Share of the light above the gap (%) | V (V) | Fill factor | Efficiency (%) |
| --- | --- | --- | --- | --- | --- |
| 50 | 0.52 | 12 | 2.271 | 0.938 | 1.1 |
| 100 | 0.92 | 22 | 2.286 | 0.939 | 2.0 |
| 200 | 1.53 | 36 | 2.299 | 0.939 | 3.3 |
| 500 | 2.51 | 59 | 2.312 | 0.939 | 5.5 |
| 1000 | 3.20 | 75 | 2.319 | 0.939 | 7.0 |
| 2000 | 3.68 | 86 | 2.322 | 0.939 | 8.0 |
| 5000 | 4.05 | 95 | 2.325 | 0.939 | 8.8 |

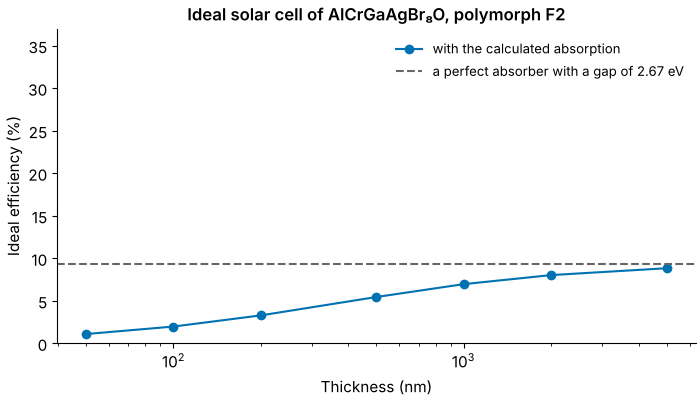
Ordering F2-20 (P1). An ideal solar cell's efficiency against the film's thickness, with two passes of the light and a perfect absorber's dark current.

#### Error bars

Each value was found again from the coarser mesh's spectrum, and with the gap raised by its own error bar. Its error bar is the root of the sum of the two changes' squares. That covers the sampling of the Brillouin zone alone. The last column has each value with r²SCAN+rVV10+U's own gap, and so shows how much it hangs on the functional. Neither covers excitons, local fields or the lattice's motion.

|  | Finer mesh | Coarser mesh | Gap raised by its error bar | ± | With no shift |
| --- | --- | --- | --- | --- | --- |
| Mean electronic permittivity after the shift | 3.493 | 3.545 | 3.490 | 0.052 | 3.775 |
| Least principal permittivity | 3.288 | 3.336 | 3.286 | 0.048 | 3.539 |
| Greatest principal permittivity | 3.758 | 3.830 | 3.755 | 0.073 | 4.097 |
| Mean index at 589 nm | 1.9283 | 1.9455 | 1.9272 | 0.0172 | – |
| Birefringence at 589 nm without local fields | 0.1465 | 0.1526 | 0.1461 | 0.0062 | – |
| Abbe number | 16.8 | 15.8 | 16.9 | 1.0 | – |
| Energy at which absorption first reaches 1 per µm (eV) | 2.919 | 2.964 | 2.927 | 0.047 | 2.198 |
| Absorption 0.5 eV above the least direct gap (1/µm) | 1.38 | 1.43 | 1.39 | 0.05 | 1.00 |
| Absorption 1 eV above the least direct gap (1/µm) | 4.66 | 4.47 | 4.67 | 0.19 | 3.56 |
| Ideal solar efficiency of a 500 nm film (%) | 5.45 | 5.31 | 5.34 | 0.18 | 16.03 |
| Ideal solar efficiency of a 2 µm film (%) | 8.03 | 8.09 | 7.85 | 0.18 | 22.86 |
| Solar limit of a perfect absorber with the same gap (%) | 9.30 | 9.30 | 9.13 | 0.17 | 26.18 |
| Reflectance at 589 nm (%) | 10.05 | 10.31 | 10.03 | 0.25 | 12.02 |

The error bar of HSE06's gaps is the 0.0095 eV between its two meshes, and covers the mesh alone.

### Means over the orderings

The weights are scaled to add to one: 0.494, 0.358 and 0.148. The spread is the weighted standard deviation, and the error bar is the weighted mean of the orderings' own.

|  | F2-15 (P1) | F2-3 (P1) | F2-20 (P1) | Weighted mean | Spread |
| --- | --- | --- | --- | --- | --- |
| Gap in r²SCAN+rVV10+U (eV) | 1.85 | 1.84 | 1.85 | 1.84 | 0.00 |
| Least direct gap in r²SCAN+rVV10+U (eV) | 1.85 | 1.84 | 1.85 | 1.85 | 0.00 |
| Gap in HSE06 (eV) | 2.68 | 2.67 | 2.67 | 2.68 ± 0.01 | 0.00 |
| Least direct gap after the shift (eV) | 2.68 | 2.68 | 2.68 | 2.68 ± 0.01 | 0.00 |
| Change of the gap by spin–orbit coupling (eV) | -0.02 | -0.02 | -0.01 | -0.02 | 0.00 |
| Gap in HSE06 with r²SCAN+U's spin–orbit change (eV) | 2.66 | 2.66 | 2.66 | 2.66 ± 0.01 | 0.00 |
| Mean electronic permittivity after the shift | 3.49 | 3.50 | 3.49 | 3.49 ± 0.05 | 0.00 |
| Most that the missing bands could add to it, by the sum rule | 0.21 | 0.21 | 0.21 | 0.21 | 0.00 |
| Least principal permittivity | 3.29 | 3.29 | 3.29 | 3.29 ± 0.05 | 0.00 |
| Greatest principal permittivity | 3.76 | 3.76 | 3.76 | 3.76 ± 0.07 | 0.00 |
| Mean permittivity with no shift | 3.77 | 3.78 | 3.77 | 3.78 | 0.00 |
| Mean index at 589 nm | 1.927 | 1.929 | 1.928 | 1.928 ± 0.017 | 0.001 |
| Birefringence at 589 nm without local fields | 0.146 | 0.144 | 0.146 | 0.145 ± 0.005 | 0.001 |
| Abbe number | 17 | 17 | 17 | 17 ± 1 | 0 |
| Energy at which absorption first reaches 1 per µm (eV) | 2.92 | 2.92 | 2.92 | 2.92 ± 0.05 | 0.00 |
| Absorption 0.5 eV above the least direct gap (1/µm) | 1.4 | 1.4 | 1.4 | 1.4 ± 0.1 | 0.0 |
| Absorption 1 eV above the least direct gap (1/µm) | 4.8 | 4.8 | 4.7 | 4.8 ± 0.2 | 0.1 |
| Ideal solar efficiency of a 500 nm film (%) | 5.3 | 5.3 | 5.5 | 5.3 ± 0.2 | 0.1 |
| Ideal solar efficiency of a 2 µm film (%) | 7.7 | 7.8 | 8.0 | 7.8 ± 0.2 | 0.1 |
| Solar limit of a perfect absorber with the same gap (%) | 9.2 | 9.3 | 9.3 | 9.2 ± 0.2 | 0.1 |
| Reflectance at 589 nm (%) | 10.0 | 10.1 | 10.1 | 10.0 ± 0.3 | 0.0 |

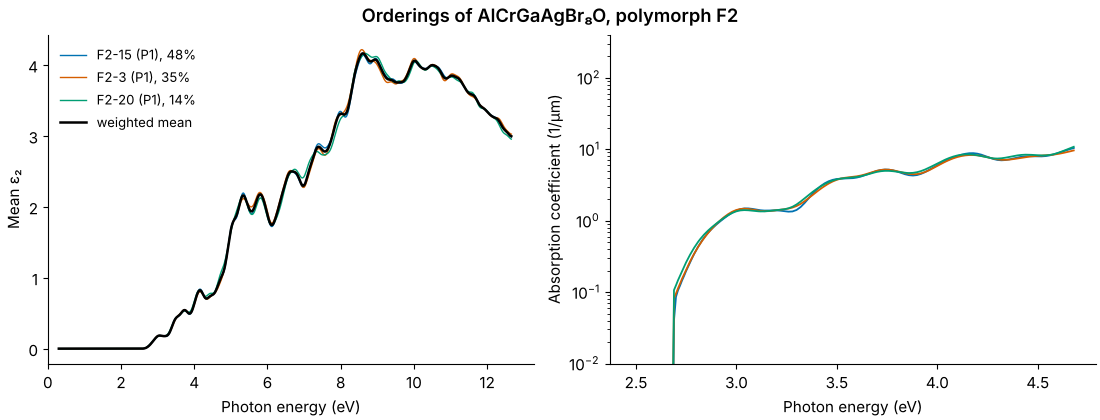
The mean ε₂ of each ordering, with the weight that it stands for at 300 K, and their weighted mean, smoothed by 0.05 eV (left), and each one's absorption near its edge (right). Any shift is each ordering's own.

### Limits

The shift rests on HSE06. Another hybrid can give another gap, which the error bars don't cover.

Local fields differ between the axes, so they can change the birefringence by far more than its error bar here. A self-consistent response to a field includes them, and this spectrum doesn't.

Gaussians at a few k-points give the absorption just above the edge as separate bumps, and what they spill under the least direct gap is cut from ε₂ but kept in ε₁. So the onset and any thin film's efficiency are rough.

Transitions within an open shell (d–d or f–f), which are weak but can set a crystal's colour, aren't described by independent electrons. Nor are the multiplets and the pull of a hole left in such a shell, so an edge that starts on one is rough.



Further known sources of error: the limited number of empty bands.

## Carrier masses

The bands are VASP's, in r²SCAN, with a Hubbard U where the polymorph has one.

### Carrier masses of AlCrGaAgBr8O (F2)

The values are means over the orderings F2-1 (3%), F2-15 (48%) and F2-3 (35%), by the shares that they stand for at 300 K. The other 14% of the polymorph is left out, and may differ. Each is treated as a perfect crystal, so the scattering by disorder among them is left out.

### Ordering F2-1

#### The bands

The cell, in Å, is the one relaxed in r²SCAN+rVV10, with 26 atoms. Tensors below are in its Cartesian frame, directions in square brackets are the nearest short multiples of its vectors, within 8°, and k-points are fractions of its reciprocal vectors.

```
    7.6490    -0.0004    -0.0167
   -3.2911     7.8625    -0.0161
   -2.0133    -1.3366    12.4592
```

The density was found in r²SCAN+U without spin–orbit coupling, in VASP, with plane waves to 500 eV on a 4×4×2 mesh. rVV10, which serves the forces, is left out. U − J is 2.3 eV on Cr d, as fixed by matching HSE06's moment in this compound. The moments were started parallel, as in the lowest of the calculated orders that fit this cell, and the cell ended with 6.0 μB. That state is kept at every temperature. That parts the two spins' edges by 44 meV for holes and over 1.2 eV for electrons. Once heat disorders the moments both spins would count alike, which can double a band's effective density of states and add up to (k/e) ln 2 to the size of its Seebeck coefficient.

VASP printed these iterations, with the energy, its change and the residuals:

```
       N       E                     dE             d eps       ncg     rms          rms(c)
DAV:   1     0.270971313857E+04    0.27097E+04   -0.98070E+04 12616   0.150E+03
DAV:   2     0.115908091514E+03   -0.25938E+04   -0.24660E+04 15584   0.634E+02
DAV:   3    -0.373046350139E+03   -0.48895E+03   -0.47000E+03 21600   0.367E+02
DAV:   4    -0.428601047417E+03   -0.55555E+02   -0.53484E+02 21704   0.121E+02
DAV:   5    -0.434715924130E+03   -0.61149E+01   -0.58622E+01 21856   0.464E+01
DAV:   6    -0.435819275836E+03   -0.11034E+01   -0.10620E+01 21840   0.137E+01    0.351E+01
DAV:   7    -0.359412101622E+03    0.76407E+02   -0.80205E+01 20320   0.753E+01    0.160E+01
DAV:   8    -0.360374370165E+03   -0.96227E+00   -0.12363E+01 21200   0.227E+01    0.125E+01
DAV:   9    -0.360680743603E+03   -0.30637E+00   -0.34234E+00 21320   0.140E+01    0.770E+00
DAV:  10    -0.360880094742E+03   -0.19935E+00   -0.15301E+00 20984   0.880E+00    0.363E+00
DAV:  11    -0.361009683723E+03   -0.12959E+00   -0.46547E-01 20424   0.472E+00    0.151E+00
DAV:  12    -0.361018486237E+03   -0.88025E-02   -0.87102E-02 21640   0.205E+00    0.149E+00
DAV:  13    -0.361018890204E+03   -0.40397E-03   -0.97406E-03 21328   0.536E-01    0.187E+00
DAV:  14    -0.361017801758E+03    0.10884E-02   -0.27099E-02 20880   0.195E+00    0.134E+00
DAV:  15    -0.361020926303E+03   -0.31245E-02   -0.33075E-02 20784   0.108E+00    0.121E+00
DAV:  16    -0.361019843852E+03    0.10825E-02   -0.78287E-03 20688   0.597E-01    0.137E+00
DAV:  17    -0.361019680079E+03    0.16377E-03   -0.89621E-03 20088   0.755E-01    0.134E+00
DAV:  18    -0.361019385577E+03    0.29450E-03   -0.16744E-03 19272   0.271E-01    0.122E+00
DAV:  19    -0.361019172335E+03    0.21324E-03   -0.10860E-03 17168   0.153E-01    0.116E+00
DAV:  20    -0.361019055865E+03    0.11647E-03   -0.20819E-04 11600   0.109E-01    0.105E+00
DAV:  21    -0.361018853413E+03    0.20245E-03   -0.19107E-04 10928   0.110E-01    0.818E-01
DAV:  22    -0.361018754250E+03    0.99163E-04   -0.12368E-04 10344   0.114E-01    0.686E-01
DAV:  23    -0.361018642683E+03    0.11157E-03   -0.93358E-05  9920   0.902E-02    0.564E-01
DAV:  24    -0.361018623992E+03    0.18690E-04   -0.43945E-05  9120   0.100E-01    0.539E-01
DAV:  25    -0.361018549497E+03    0.74495E-04   -0.37036E-05  9104   0.719E-02    0.462E-01
DAV:  26    -0.361018434791E+03    0.11471E-03   -0.38221E-05  9104   0.900E-02    0.338E-01
DAV:  27    -0.361018373943E+03    0.60848E-04   -0.53073E-05  9208   0.802E-02    0.270E-01
DAV:  28    -0.361018311154E+03    0.62788E-04   -0.56757E-05  9296   0.922E-02    0.189E-01
DAV:  29    -0.361018272379E+03    0.38775E-04   -0.46681E-05  9112   0.877E-02    0.137E-01
DAV:  30    -0.361018259116E+03    0.13263E-04   -0.36152E-05  9112   0.832E-02    0.120E-01
DAV:  31    -0.361018243354E+03    0.15762E-04   -0.29279E-05  9096   0.708E-02    0.102E-01
DAV:  32    -0.361018236174E+03    0.71792E-05   -0.23526E-05  9104   0.671E-02    0.936E-02
DAV:  33    -0.361018204176E+03    0.31998E-04   -0.20046E-05  9080   0.577E-02    0.572E-02
DAV:  34    -0.361018190345E+03    0.13831E-04   -0.17761E-05  9088   0.570E-02    0.424E-02
DAV:  35    -0.361018178634E+03    0.11711E-04   -0.16117E-05  9056   0.506E-02    0.301E-02
DAV:  36    -0.361018169785E+03    0.88494E-05   -0.14435E-05  8960   0.506E-02    0.208E-02
DAV:  37    -0.361018164201E+03    0.55840E-05   -0.13083E-05  8800   0.452E-02    0.160E-02
DAV:  38    -0.361018157135E+03    0.70653E-05   -0.12085E-05  8656   0.449E-02    0.915E-03
DAV:  39    -0.361018151476E+03    0.56590E-05   -0.10918E-05  8584   0.416E-02    0.457E-03
DAV:  40    -0.361018148137E+03    0.33398E-05   -0.10069E-05  8544   0.400E-02
   1 F= -.36101815E+03 E0= -.36101815E+03  d E =-.667816E-33  mag=     6.0000
```

Transport needs the bands' slopes within a few kT of each edge, which a uniform mesh smooths over where a valley is narrow. So the levels were found on a 6×6×4 mesh, and its spacing was then halved, up to three times, wherever a band bends sharply near an edge. That gave 102 distinct k-points, 76 of them on the uniform mesh. 29 valence and 4 conduction levels come within 1.2 eV of the edges, and BoltzTraP2 fitted each by a Fourier series that reaches 92 Å in real space. The density, the levels and the fit took 13197 s on 16 CPUs (Intel Xeon @ 2.80GHz).

These are the levels in eV that VASP returned at those k-points, beginning with the nearest to either edge. V1 is the highest valence level and C1 the lowest conduction level.

| k | V3 | V2 | V1 | C1 | C2 | C3 |
| --- | --- | --- | --- | --- | --- | --- |
| (0, 0, 0) | 0.2296 | 0.2445 | 0.2916 | 2.1495 | 2.2263 | 2.8057 |
| (0, 0, 0.25) | 0.2287 | 0.2329 | 0.2826 | 2.1495 | 2.2259 | 2.8080 |
| (0, 0, 0.5) | 0.2084 | 0.2363 | 0.2740 | 2.1496 | 2.2255 | 2.8096 |
| (0, 0.5, 0) | 0.2560 | 0.2653 | 0.3005 | 2.3360 | 2.4253 | 2.8194 |
| (0, 0.333, 0) | 0.2542 | 0.2571 | 0.2999 | 2.2970 | 2.3717 | 2.8106 |
| (0, 0.333, 0.25) | 0.2503 | 0.2579 | 0.2991 | 2.2976 | 2.3721 | 2.8155 |
| (0.167, 0, −0.25) | 0.1974 | 0.2033 | 0.2535 | 2.1538 | 2.2247 | 2.8071 |
| (0.167, 0, 0.5) | 0.1708 | 0.2077 | 0.2339 | 2.1539 | 2.2232 | 2.8103 |
| (0, 0.167, 0) | 0.2392 | 0.2489 | 0.2956 | 2.2032 | 2.2731 | 2.8055 |
| (0.167, 0, 0) | 0.1951 | 0.2125 | 0.2554 | 2.1559 | 2.2252 | 2.7993 |
| (0.167, 0, 0.25) | 0.1896 | 0.2040 | 0.2371 | 2.1559 | 2.2237 | 2.8029 |
| (0, 0.5, 0.25) | 0.2496 | 0.2704 | 0.2951 | 2.3395 | 2.4261 | 2.8183 |
| (0.5, 0, 0.5) | 0.1158 | 0.1264 | 0.1600 | 2.1562 | 2.2200 | 2.8090 |
| (0.5, 0, 0.375) | 0.1140 | 0.1249 | 0.1596 | 2.1563 | 2.2204 | 2.8065 |
| (0.5, 0, 0.25) | 0.1093 | 0.1215 | 0.1591 | 2.1566 | 2.2212 | 2.8003 |
| (0.417, 0, 0.375) | 0.1208 | 0.1228 | 0.1590 | 2.1568 | 2.2202 | 2.8046 |
| (0.417, 0, 0.5) | 0.1236 | 0.1291 | 0.1635 | 2.1568 | 2.2199 | 2.8078 |
| (0.5, 0, 0.125) | 0.1040 | 0.1185 | 0.1590 | 2.1569 | 2.2220 | 2.7944 |
| (0.5, 0, 0) | 0.1017 | 0.1174 | 0.1591 | 2.1570 | 2.2223 | 2.7920 |
| (0.417, 0, −0.375) | 0.1217 | 0.1336 | 0.1692 | 2.1572 | 2.2203 | 2.8050 |
| (0.417, 0, 0.25) | 0.1133 | 0.1195 | 0.1596 | 2.1573 | 2.2210 | 2.7973 |
| (0.333, 0, 0.5) | 0.1380 | 0.1484 | 0.1748 | 2.1576 | 2.2200 | 2.8076 |
| (0.417, 0, 0.125) | 0.1072 | 0.1213 | 0.1637 | 2.1578 | 2.2218 | 2.7900 |
| (0.417, 0, −0.25) | 0.1169 | 0.1341 | 0.1721 | 2.1578 | 2.2211 | 2.7979 |
| (0.417, 0, −0.125) | 0.1109 | 0.1311 | 0.1716 | 2.1581 | 2.2219 | 2.7904 |
| (0.417, 0, 0) | 0.1066 | 0.1261 | 0.1683 | 2.1582 | 2.2222 | 2.7871 |
| (0.333, 0, 0.25) | 0.1317 | 0.1358 | 0.1747 | 2.1589 | 2.2209 | 2.7959 |
| (0.333, 0, −0.25) | 0.1370 | 0.1544 | 0.1940 | 2.1589 | 2.2214 | 2.7988 |
| (0, 0.167, 0.25) | 0.2386 | 0.2410 | 0.2912 | 2.2039 | 2.2715 | 2.8080 |
| (0.333, 0, 0) | 0.1272 | 0.1496 | 0.1914 | 2.1601 | 2.2223 | 2.7870 |
| (0, 0.333, −0.25) | 0.2379 | 0.2648 | 0.2889 | 2.2997 | 2.3741 | 2.8113 |
| (0, 0.333, 0.5) | 0.2317 | 0.2662 | 0.2876 | 2.3002 | 2.3746 | 2.8160 |
| (0.5, 0.083, 0.5) | 0.1151 | 0.1251 | 0.1605 | 2.1647 | 2.2405 | 2.8058 |
| (0.5, 0.083, −0.375) | 0.1125 | 0.1242 | 0.1611 | 2.1648 | 2.2412 | 2.8037 |
| (0.5, 0.083, 0.375) | 0.1134 | 0.1238 | 0.1603 | 2.1650 | 2.2402 | 2.8017 |
| (0.5, 0.083, −0.25) | 0.1067 | 0.1220 | 0.1621 | 2.1650 | 2.2420 | 2.7966 |
| (0.5, 0.083, 0.25) | 0.1090 | 0.1212 | 0.1601 | 2.1653 | 2.2405 | 2.7939 |
| (0.5, 0.083, −0.125) | 0.1016 | 0.1199 | 0.1624 | 2.1653 | 2.2423 | 2.7887 |
| (0.5, 0.083, 0) | 0.1006 | 0.1186 | 0.1617 | 2.1655 | 2.2420 | 2.7846 |
| (0.5, 0.083, 0.125) | 0.1038 | 0.1190 | 0.1606 | 2.1655 | 2.2413 | 2.7868 |
| (0, 0.167, −0.25) | 0.2315 | 0.2433 | 0.2853 | 2.2029 | 2.2755 | 2.8093 |
| (0, 0.5, 0.5) | 0.2421 | 0.2823 | 0.2829 | 2.3431 | 2.4269 | 2.8180 |
| (0.417, 0.083, 0.375) | 0.1247 | 0.1288 | 0.1642 | 2.1696 | 2.2371 | 2.8053 |
| (0.417, 0.083, 0.5) | 0.1267 | 0.1346 | 0.1690 | 2.1696 | 2.2374 | 2.8092 |
| (0.417, 0.083, 0.25) | 0.1189 | 0.1251 | 0.1635 | 2.1699 | 2.2374 | 2.7992 |
| (0.417, 0.083, −0.375) | 0.1245 | 0.1386 | 0.1742 | 2.1699 | 2.2383 | 2.8085 |
| (0.417, 0.083, 0.125) | 0.1129 | 0.1262 | 0.1671 | 2.1703 | 2.2382 | 2.7945 |
| (0, 0.167, 0.5) | 0.2158 | 0.2452 | 0.2808 | 2.2036 | 2.2738 | 2.8116 |
| (0.417, 0.083, −0.25) | 0.1193 | 0.1389 | 0.1770 | 2.1704 | 2.2390 | 2.8037 |
| (0.417, 0.083, 0) | 0.1108 | 0.1309 | 0.1723 | 2.1706 | 2.2390 | 2.7939 |
| (0.417, 0.083, −0.125) | 0.1136 | 0.1359 | 0.1762 | 2.1706 | 2.2393 | 2.7977 |
| (0.167, 0.5, −0.25) | 0.2202 | 0.2229 | 0.2759 | 2.3275 | 2.4447 | 2.8144 |
| (0.167, 0.333, 0) | 0.2195 | 0.2281 | 0.2727 | 2.2979 | 2.3838 | 2.8123 |
| (0.167, −0.333, −0.25) | 0.2145 | 0.2148 | 0.2706 | 2.2769 | 2.3930 | 2.8090 |
| (0.167, 0.5, 0) | 0.2223 | 0.2297 | 0.2699 | 2.3259 | 2.4426 | 2.8042 |
| (0.167, 0.333, −0.25) | 0.2180 | 0.2223 | 0.2698 | 2.3007 | 2.3851 | 2.8170 |
| (0.167, 0.5, 0.5) | 0.2144 | 0.2293 | 0.2694 | 2.3311 | 2.4455 | 2.8162 |
| (0.333, −0.167, 0.5) | 0.1289 | 0.1500 | 0.1733 | 2.1837 | 2.2956 | 2.8059 |
| (0.333, −0.167, −0.25) | 0.1354 | 0.1446 | 0.1901 | 2.1846 | 2.2952 | 2.7971 |
| (0.333, −0.167, 0.25) | 0.1307 | 0.1414 | 0.1750 | 2.1850 | 2.2966 | 2.7941 |
| (0.333, −0.167, 0) | 0.1292 | 0.1456 | 0.1895 | 2.1858 | 2.2962 | 2.7852 |
| (0.167, 0.167, 0) | 0.2055 | 0.2222 | 0.2647 | 2.2203 | 2.2677 | 2.8036 |
| (0.167, −0.167, −0.25) | 0.2015 | 0.2047 | 0.2586 | 2.1871 | 2.2873 | 2.8075 |
| (0.167, −0.167, 0.5) | 0.1761 | 0.2108 | 0.2446 | 2.1875 | 2.2886 | 2.8117 |
| (0.167, −0.333, 0.5) | 0.1973 | 0.2220 | 0.2635 | 2.2787 | 2.3962 | 2.8144 |
| (0.167, −0.167, 0) | 0.2010 | 0.2121 | 0.2557 | 2.1881 | 2.2882 | 2.8010 |
| (0.167, −0.167, 0.25) | 0.1918 | 0.2122 | 0.2396 | 2.1885 | 2.2896 | 2.8056 |
| (0.167, −0.333, 0) | 0.2163 | 0.2218 | 0.2618 | 2.2773 | 2.3921 | 2.8008 |
| (0.5, 0.167, 0.5) | 0.1125 | 0.1215 | 0.1622 | 2.1905 | 2.2929 | 2.8025 |
| (0.5, 0.167, −0.25) | 0.1023 | 0.1228 | 0.1676 | 2.1906 | 2.2940 | 2.7919 |
| (0.5, 0.167, 0) | 0.0993 | 0.1210 | 0.1675 | 2.1909 | 2.2931 | 2.7791 |
| (0.5, 0.167, 0.25) | 0.1085 | 0.1197 | 0.1629 | 2.1909 | 2.2920 | 2.7896 |
| (0.167, 0.333, 0.25) | 0.2183 | 0.2341 | 0.2598 | 2.2986 | 2.3837 | 2.8103 |
| (0.167, 0.167, −0.25) | 0.2091 | 0.2125 | 0.2594 | 2.2190 | 2.2694 | 2.8095 |
| (0.167, 0.5, 0.25) | 0.2109 | 0.2448 | 0.2573 | 2.3296 | 2.4434 | 2.8060 |
| (0.167, 0.333, 0.5) | 0.2121 | 0.2327 | 0.2567 | 2.3014 | 2.3850 | 2.8151 |
| (0.167, 0.167, 0.25) | 0.2044 | 0.2154 | 0.2486 | 2.2192 | 2.2663 | 2.8069 |
| (0.167, −0.333, 0.25) | 0.1992 | 0.2359 | 0.2478 | 2.2791 | 2.3953 | 2.8061 |
| (0.333, 0.167, 0.25) | 0.1487 | 0.1496 | 0.1892 | 2.2059 | 2.2813 | 2.8010 |
| (0.333, 0.167, 0.5) | 0.1537 | 0.1559 | 0.1931 | 2.2063 | 2.2821 | 2.8103 |
| (0.333, 0.167, 0) | 0.1365 | 0.1624 | 0.2041 | 2.2071 | 2.2823 | 2.7990 |
| (0.333, 0.167, −0.25) | 0.1421 | 0.1668 | 0.2072 | 2.2075 | 2.2832 | 2.8081 |
| (0.167, 0.167, 0.5) | 0.1884 | 0.2234 | 0.2386 | 2.2179 | 2.2679 | 2.8124 |
| (0.333, 0.333, −0.25) | 0.1410 | 0.1670 | 0.2173 | 2.2803 | 2.4114 | 2.8016 |
| (0.333, 0.333, 0) | 0.1465 | 0.1653 | 0.2144 | 2.2788 | 2.4094 | 2.7886 |
| (0.333, 0.5, −0.25) | 0.1501 | 0.1546 | 0.2125 | 2.3097 | 2.4734 | 2.7995 |
| (0.333, 0.333, 0.5) | 0.1519 | 0.1585 | 0.2068 | 2.2819 | 2.4111 | 2.8079 |
| (0.333, 0.5, 0) | 0.1536 | 0.1592 | 0.2057 | 2.3100 | 2.4706 | 2.7877 |
| (0.333, 0.5, 0.5) | 0.1444 | 0.1567 | 0.2056 | 2.3115 | 2.4748 | 2.8082 |
| (0.333, 0.333, 0.25) | 0.1560 | 0.1585 | 0.2025 | 2.2804 | 2.4090 | 2.7948 |
| (0.333, −0.333, −0.25) | 0.1449 | 0.1492 | 0.1976 | 2.2640 | 2.4168 | 2.7991 |
| (0.333, 0.5, 0.25) | 0.1413 | 0.1699 | 0.1947 | 2.3118 | 2.4720 | 2.7962 |
| (0.333, −0.333, 0) | 0.1482 | 0.1508 | 0.1939 | 2.2648 | 2.4161 | 2.7887 |
| (0.333, −0.333, 0.5) | 0.1313 | 0.1607 | 0.1882 | 2.2639 | 2.4190 | 2.8075 |
| (0.5, 0.333, −0.25) | 0.1134 | 0.1206 | 0.1735 | 2.2647 | 2.4242 | 2.7900 |
| (0.333, −0.333, 0.25) | 0.1359 | 0.1671 | 0.1796 | 2.2648 | 2.4184 | 2.7970 |
| (0.5, 0.333, 0) | 0.1122 | 0.1216 | 0.1742 | 2.2651 | 2.4220 | 2.7784 |
| (0.5, 0.333, 0.5) | 0.1118 | 0.1196 | 0.1648 | 2.2655 | 2.4243 | 2.8013 |
| (0.5, 0.333, 0.25) | 0.1130 | 0.1187 | 0.1654 | 2.2658 | 2.4220 | 2.7896 |
| (0.5, 0.5, 0) | 0.1190 | 0.1270 | 0.1721 | 2.3029 | 2.4824 | 2.7810 |
| (0.5, 0.5, 0.25) | 0.1126 | 0.1314 | 0.1671 | 2.3028 | 2.4846 | 2.7915 |
| (0.5, 0.5, 0.5) | 0.1056 | 0.1361 | 0.1618 | 2.3027 | 2.4868 | 2.8021 |

BoltzTraP2 returned 0.3017 eV for the valence band's top and 2.1494 eV for the conduction band's bottom. Their difference is a gap of 1.848 eV, against 1.686 eV in the run that relaxed the cell, which had rVV10 and other settings, and no Hubbard term. The gap is left as it is, with no hybrid's correction.

A series can swing between its points, so 40 further k-points beside the edges were calculated and kept out of the fit:

| k | V1 calculated | V1 fitted | C1 calculated | C1 fitted |
| --- | --- | --- | --- | --- |
| (0.005, −0.012, −0.011) | 0.2916 | 0.2916 | 2.1498 | 2.1498 |
| (−0.026, −0.009, 0.028) | 0.2907 | 0.2907 | 2.1501 | 2.1500 |
| (−0.016, 0.032, −0.071) | 0.2898 | 0.2899 | 2.1513 | 2.1513 |
| (−0.068, 0.059, 0.057) | 0.2858 | 0.2859 | 2.1545 | 2.1544 |
| (0.005, −0.012, 0.239) | 0.2827 | 0.2828 | 2.1497 | 2.1497 |
| (−0.026, −0.009, 0.278) | 0.2814 | 0.2813 | 2.1497 | 2.1497 |
| (−0.016, 0.032, 0.179) | 0.2875 | 0.2874 | 2.1513 | 2.1513 |
| (−0.068, 0.059, 0.307) | 0.2780 | 0.2777 | 2.1541 | 2.1542 |
| (0.005, −0.012, 0.489) | 0.2740 | 0.2740 | 2.1498 | 2.1499 |
| (−0.026, −0.009, −0.472) | 0.2727 | 0.2728 | 2.1502 | 2.1502 |
| (−0.016, 0.032, 0.429) | 0.2755 | 0.2754 | 2.1514 | 2.1514 |
| (−0.068, 0.059, −0.443) | 0.2667 | 0.2673 | 2.1546 | 2.1547 |
| (0.005, 0.155, −0.011) | 0.2951 | 0.2951 | 2.1973 | 2.1973 |
| (−0.026, 0.158, 0.028) | 0.2944 | 0.2943 | 2.1953 | 2.1952 |
| (−0.016, 0.199, −0.071) | 0.2938 | 0.2935 | 2.2195 | 2.2194 |
| (−0.068, 0.226, 0.057) | 0.2914 | 0.2913 | 2.2287 | 2.2286 |
| (0.005, 0.322, −0.011) | 0.2996 | 0.2995 | 2.2921 | 2.2920 |
| (−0.026, 0.325, 0.028) | 0.2992 | 0.2991 | 2.2899 | 2.2900 |
| (−0.016, 0.365, −0.071) | 0.2970 | 0.2970 | 2.3095 | 2.3097 |
| (−0.068, 0.392, 0.057) | 0.2954 | 0.2956 | 2.3132 | 2.3136 |
| (0.005, 0.322, 0.239) | 0.2989 | 0.2990 | 2.2924 | 2.2923 |
| (−0.026, 0.325, 0.278) | 0.2989 | 0.2989 | 2.2908 | 2.2909 |
| (−0.016, 0.365, 0.179) | 0.3013 | 0.3014 | 2.3089 | 2.3092 |
| (−0.068, 0.392, 0.307) | 0.2967 | 0.2965 | 2.3154 | 2.3157 |
| (0.005, 0.488, −0.011) | 0.3005 | 0.3005 | 2.3358 | 2.3358 |
| (−0.026, 0.491, 0.028) | 0.2999 | 0.3000 | 2.3354 | 2.3355 |
| (−0.016, −0.468, −0.071) | 0.3000 | 0.3001 | 2.3349 | 2.3349 |
| (−0.068, −0.441, 0.057) | 0.2960 | 0.2962 | 2.3313 | 2.3313 |
| (0.005, 0.488, 0.239) | 0.2957 | 0.2958 | 2.3390 | 2.3390 |
| (−0.026, 0.491, 0.278) | 0.2959 | 0.2954 | 2.3393 | 2.3393 |
| (−0.016, −0.468, 0.179) | 0.2971 | 0.2976 | 2.3370 | 2.3369 |
| (−0.068, −0.441, 0.307) | 0.2903 | 0.2894 | 2.3358 | 2.3356 |
| (0.171, −0.012, 0.489) | 0.2312 | 0.2316 | 2.1529 | 2.1530 |
| (0.14, −0.009, −0.472) | 0.2463 | 0.2458 | 2.1519 | 2.1519 |
| (0.15, 0.032, 0.429) | 0.2374 | 0.2384 | 2.1596 | 2.1596 |
| (0.099, 0.059, −0.443) | 0.2615 | 0.2604 | 2.1631 | 2.1632 |
| (0.171, −0.012, −0.261) | 0.2511 | 0.2510 | 2.1528 | 2.1527 |
| (0.14, −0.009, −0.222) | 0.2636 | 0.2640 | 2.1519 | 2.1518 |
| (0.15, 0.032, −0.321) | 0.2544 | 0.2533 | 2.1585 | 2.1586 |
| (0.099, 0.059, −0.193) | 0.2768 | 0.2772 | 2.1631 | 2.1633 |

Over all the bands, weighted by how near each level is to its edge, the root mean square miss is 0.5 meV. The series overshoots the calculated edges by 1 meV at most.

#### Valleys and band edges

A valley is a minimum of a band's distance from the gap. Minima with a barrier of under 15 meV between them count as one valley, which is placed at a point of symmetry if it holds one, and its depth is that of its lowest point. These lie within 0.3 eV of their edge. Copies are those that symmetry makes, less any that are joined in that way, and more copies or bands hold more carriers at the same energy. Each band here holds one electron to a cell, since the two spins are counted apart.

| Carriers | k | Depth (eV) | Copies | Bands |
| --- | --- | --- | --- | --- |
| holes | (0, 0.5, 0) | 0.000 | 1 | 1 |
| holes | (0, 0.5, 0.5) | 0.019 | 1 | 1 |
| holes | (0, 0.5, 0) | 0.045 | 1 | 1 |
| holes | (0, 0.5, 0.5) | 0.086 | 1 | 1 |
| electrons | (0, 0, 0) | 0.000 | 1 | 1 |
| electrons | (0.5, 0, 0.5) | 0.070 | 1 | 1 |

The highest valence band is 0.14 eV wide among the calculated points, and the lowest conduction band 0.19 eV.

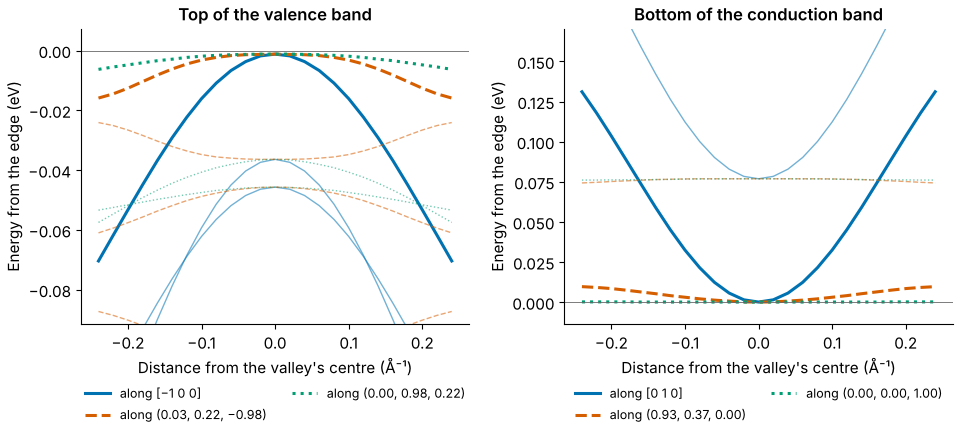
The interpolated bands of ordering F2-1 of AlCrGaAgBr8O (F2) near each edge, in r²SCAN+U, along the three principal axes of that side's conductivity. Thick lines are the band at the edge, and thin ones any of the next three that come into view. The two panels have their own scales.

The band at the holes' edge, in eV from that edge, through k = (0, 0.5, 0):

| Distance (Å⁻¹) | Along [−1 0 0] | Along (0.03, 0.22, −0.98) | Along (0.00, 0.98, 0.22) |
| --- | --- | --- | --- |
| −0.24 | −0.0704 | −0.0159 | −0.0063 |
| −0.22 | −0.0618 | −0.0145 | −0.0055 |
| −0.20 | −0.0533 | −0.0126 | −0.0048 |
| −0.18 | −0.0449 | −0.0104 | −0.0041 |
| −0.16 | −0.0368 | −0.0082 | −0.0034 |
| −0.14 | −0.0292 | −0.0062 | −0.0029 |
| −0.12 | −0.0223 | −0.0045 | −0.0023 |
| −0.10 | −0.0161 | −0.0032 | −0.0019 |
| −0.08 | −0.0109 | −0.0023 | −0.0016 |
| −0.06 | −0.0067 | −0.0017 | −0.0014 |
| −0.04 | −0.0037 | −0.0014 | −0.0013 |
| −0.02 | −0.0018 | −0.0013 | −0.0012 |
| 0.00 | −0.0012 | −0.0012 | −0.0012 |
| 0.02 | −0.0018 | −0.0013 | −0.0012 |
| 0.04 | −0.0037 | −0.0014 | −0.0013 |
| 0.06 | −0.0067 | −0.0017 | −0.0014 |
| 0.08 | −0.0109 | −0.0023 | −0.0016 |
| 0.10 | −0.0161 | −0.0032 | −0.0019 |
| 0.12 | −0.0223 | −0.0045 | −0.0023 |
| 0.14 | −0.0292 | −0.0062 | −0.0029 |
| 0.16 | −0.0368 | −0.0082 | −0.0034 |
| 0.18 | −0.0449 | −0.0104 | −0.0041 |
| 0.20 | −0.0533 | −0.0126 | −0.0048 |
| 0.22 | −0.0618 | −0.0145 | −0.0055 |
| 0.24 | −0.0704 | −0.0159 | −0.0063 |

Its rise is its mean move away from the gap at ±0.04 Å⁻¹, and a parabola has m/mₑ = 3.81 eV Å² × k² over that rise. These masses are the fitted series' at this one point, and the next section's average over all the warm carriers.

| Along | Rise (meV) | Mass (mₑ) |
| --- | --- | --- |
| [−1 0 0] | 2.50 | 2.4 |
| (0.03, 0.22, −0.98) | 0.20 | flat |
| (0.00, 0.98, 0.22) | 0.10 | flat |

The band at the electrons' edge, in eV from that edge, through k = (0, 0, 0):

| Distance (Å⁻¹) | Along [0 1 0] | Along (0.93, 0.37, 0.00) | Along (0.00, 0.00, 1.00) |
| --- | --- | --- | --- |
| −0.24 | 0.1311 | 0.0097 | 0.0002 |
| −0.22 | 0.1178 | 0.0092 | 0.0002 |
| −0.20 | 0.1035 | 0.0085 | 0.0002 |
| −0.18 | 0.0887 | 0.0075 | 0.0002 |
| −0.16 | 0.0738 | 0.0064 | 0.0001 |
| −0.14 | 0.0591 | 0.0053 | 0.0001 |
| −0.12 | 0.0452 | 0.0041 | 0.0001 |
| −0.10 | 0.0325 | 0.0031 | 0.0001 |
| −0.08 | 0.0215 | 0.0021 | 0.0001 |
| −0.06 | 0.0124 | 0.0013 | 0.0001 |
| −0.04 | 0.0057 | 0.0007 | 0.0001 |
| −0.02 | 0.0015 | 0.0002 | 0.0001 |
| 0.00 | 0.0001 | 0.0001 | 0.0001 |
| 0.02 | 0.0015 | 0.0002 | 0.0001 |
| 0.04 | 0.0057 | 0.0007 | 0.0001 |
| 0.06 | 0.0124 | 0.0013 | 0.0001 |
| 0.08 | 0.0215 | 0.0021 | 0.0001 |
| 0.10 | 0.0325 | 0.0031 | 0.0001 |
| 0.12 | 0.0452 | 0.0041 | 0.0001 |
| 0.14 | 0.0591 | 0.0053 | 0.0001 |
| 0.16 | 0.0738 | 0.0064 | 0.0001 |
| 0.18 | 0.0887 | 0.0075 | 0.0002 |
| 0.20 | 0.1035 | 0.0085 | 0.0002 |
| 0.22 | 0.1178 | 0.0092 | 0.0002 |
| 0.24 | 0.1311 | 0.0097 | 0.0002 |

Its rises and masses are found in the same way.

| Along | Rise (meV) | Mass (mₑ) |
| --- | --- | --- |
| [0 1 0] | 5.60 | 1.1 |
| (0.93, 0.37, 0.00) | 0.60 | 10 |
| (0.00, 0.00, 1.00) | 0.00 | flat |

#### Effective masses

The mass that counts for conduction averages over every valley and band that the carriers occupy. With one time τ between collisions, σ = ne²τ/m, so the calculated σ/τ and n give the tensor 1/m without any knowledge of τ.

For holes at 300 K, BoltzTraP2 returned these densities and conductivities, with σ/τ in 10¹⁶ S/(m s):

| Fermi level into the band (eV) | Holes per cm³ | xx | xy | xz | yy | yz | zz |
| --- | --- | --- | --- | --- | --- | --- | --- |
| −0.260 | 1.46×10¹⁶ | 0.0160 | −0.0001 | 0.0004 | 0.0010 | −0.0001 | 0.0015 |
| −0.240 | 3.17×10¹⁶ | 0.0347 | −0.0002 | 0.0009 | 0.0021 | −0.0003 | 0.0033 |
| −0.220 | 6.86×10¹⁶ | 0.0753 | −0.0005 | 0.0019 | 0.0046 | −0.0006 | 0.0071 |
| −0.200 | 1.49×10¹⁷ | 0.1631 | −0.0011 | 0.0042 | 0.0099 | −0.0013 | 0.0154 |
| −0.180 | 3.22×10¹⁷ | 0.3535 | −0.0024 | 0.0091 | 0.0214 | −0.0028 | 0.0334 |
| −0.160 | 6.99×10¹⁷ | 0.7659 | −0.0051 | 0.0198 | 0.0463 | −0.0061 | 0.0724 |
| −0.140 | 1.51×10¹⁸ | 1.6584 | −0.0111 | 0.0427 | 0.1003 | −0.0133 | 0.1568 |
| −0.120 | 3.27×10¹⁸ | 3.5867 | −0.0240 | 0.0922 | 0.2169 | −0.0288 | 0.3389 |
| −0.100 | 7.07×10¹⁸ | 7.7370 | −0.0516 | 0.1976 | 0.4678 | −0.0623 | 0.7296 |
| −0.080 | 1.52×10¹⁹ | 16.5972 | −0.1101 | 0.4183 | 1.0031 | −0.1341 | 1.5594 |
| −0.060 | 3.23×10¹⁹ | 35.1953 | −0.2310 | 0.8626 | 2.1254 | −0.2867 | 3.2812 |
| −0.040 | 6.73×10¹⁹ | 72.9350 | −0.4683 | 1.6883 | 4.3973 | −0.6034 | 6.6967 |

Between those rows, the 1.0×10¹⁷ holes per cm³ of a net doping of 10¹⁷ have this σ/τ, in the same unit:

```
    0.109629    -0.000735     0.002831
   -0.000735     0.006631    -0.000879
    0.002831    -0.000879     0.010372
```

Dividing by ne²/mₑ = 0.2818, also in that unit, gives 1/m in 1/mₑ:

```
    0.38904    -0.00261     0.01005
   -0.00261     0.02353    -0.00312
    0.01005    -0.00312     0.03681
```

Its principal masses are 2.6 along [1 0 0], 27 along (−0.03, −0.22, 0.98) and over 30 along (0.00, 0.98, 0.22). The conductivity mass of grains side by side is their harmonic mean, 6.68 mₑ. The Fermi level lies 0.210 eV from the edge, inside the gap, where one parabolic band of free electrons would hold 7.36×10¹⁵ per cm³. The density-of-states mass is therefore (1.00×10¹⁷/7.36×10¹⁵)^(2/3) = 5.69 mₑ.

With four different tenths of the k-points left out of the fit, though never the two at the edges, the conductivity mass is 6.687, 6.728, 6.738 and 6.670. Its largest change, 0.062 mₑ, is taken as the error from the sampling.

For electrons at 300 K, BoltzTraP2 returned these densities and conductivities, with σ/τ in 10¹⁶ S/(m s):

| Fermi level into the band (eV) | Electrons per cm³ | xx | xy | xz | yy | yz | zz |
| --- | --- | --- | --- | --- | --- | --- | --- |
| −0.258 | 1.24×10¹⁶ | 0.0038 | −0.0083 | 0.0000 | 0.0215 | 0.0000 | 0.0000 |
| −0.238 | 2.70×10¹⁶ | 0.0083 | −0.0181 | 0.0000 | 0.0465 | −0.0001 | 0.0000 |
| −0.218 | 5.84×10¹⁶ | 0.0180 | −0.0391 | 0.0001 | 0.1008 | −0.0002 | 0.0001 |
| −0.198 | 1.27×10¹⁷ | 0.0389 | −0.0848 | 0.0002 | 0.2185 | −0.0004 | 0.0001 |
| −0.178 | 2.74×10¹⁷ | 0.0844 | −0.1838 | 0.0004 | 0.4734 | −0.0009 | 0.0003 |
| −0.158 | 5.94×10¹⁷ | 0.1828 | −0.3981 | 0.0009 | 1.0254 | −0.0020 | 0.0007 |
| −0.138 | 1.29×10¹⁸ | 0.3956 | −0.8616 | 0.0019 | 2.2192 | −0.0044 | 0.0015 |
| −0.118 | 2.78×10¹⁸ | 0.8547 | −1.8615 | 0.0042 | 4.7939 | −0.0096 | 0.0032 |
| −0.098 | 5.99×10¹⁸ | 1.8397 | −4.0067 | 0.0090 | 10.3154 | −0.0206 | 0.0068 |
| −0.078 | 1.28×10¹⁹ | 3.9291 | −8.5559 | 0.0192 | 22.0120 | −0.0439 | 0.0144 |
| −0.058 | 2.69×10¹⁹ | 8.2550 | −17.9715 | 0.0400 | 46.1703 | −0.0919 | 0.0294 |
| −0.038 | 5.50×10¹⁹ | 16.7939 | −36.5438 | 0.0805 | 93.6311 | −0.1862 | 0.0567 |

Between those rows, the 1.0×10¹⁷ electrons per cm³ of a net doping of 10¹⁷ have this σ/τ, in the same unit:

```
    0.030748    -0.066972     0.000151
   -0.066972     0.172525    -0.000344
    0.000151    -0.000344     0.000115
```

Dividing by ne²/mₑ = 0.2818, also in that unit, gives 1/m in 1/mₑ:

```
    0.10911    -0.23766     0.00054
   -0.23766     0.61224    -0.00122
    0.00054    -0.00122     0.00041
```

Its principal masses are 1.4 along [0 1 0], over 30 along (0.93, 0.37, 0.00) and over 30 along (0.00, 0.00, 1.00). The conductivity mass of grains side by side is their harmonic mean, 4.16 mₑ. The Fermi level lies 0.204 eV from the edge, inside the gap, where one parabolic band of free electrons would hold 9.47×10¹⁵ per cm³. The density-of-states mass is therefore (1.00×10¹⁷/9.47×10¹⁵)^(2/3) = 4.81 mₑ.

With four different tenths of the k-points left out of the fit, though never the two at the edges, the conductivity mass is 4.173, 4.160, 4.164 and 4.171. Its largest change, 0.016 mₑ, is taken as the error from the sampling. BoltzTraP2's four fits and sums, for both carriers, took 9 s on 4 CPUs (AMD EPYC).

Hotter carriers reach further from the edge, where a band is no longer a parabola and other valleys begin:

| Carriers | T (K) | Lightest | Middle | Heaviest | Conductivity mass | Density-of-states mass |
| --- | --- | --- | --- | --- | --- | --- |
| holes | 300 | 2.57 | 26.9 | over 30 | 6.68 | 5.69 |
| holes | 600 | 3.68 | over 30 | over 30 | 9.71 | 5.40 |
| holes | 900 | 5.03 | over 30 | over 30 | 13.3 | 5.01 |
| electrons | 300 | 1.41 | over 30 | over 30 | 4.16 | 4.81 |
| electrons | 600 | 1.76 | over 30 | over 30 | 5.17 | 3.72 |
| electrons | 900 | 2.19 | over 30 | over 30 | 6.43 | 3.18 |

#### The undoped crystal

A band holds carriers as N = 2(m kT/2πħ²)^(3/2) levels at its edge would, with m the density-of-states mass above. Heat then excites nᵢ = √(N_c N_v) exp(−E_g/2kT) of each kind. The gap is 1.848 eV, as these bands have it, and is kept at its value for atoms at rest.

| T (K) | N_c (per cm³) | N_v (per cm³) | E_g/2kT | nᵢ (per cm³) | Fermi level above the valence top (eV) |
| --- | --- | --- | --- | --- | --- |
| 300 | 2.65×10²⁰ | 3.41×10²⁰ | 35.74 | 90800 | 0.927 |
| 600 | 5.10×10²⁰ | 8.91×10²⁰ | 17.87 | 1.17×10¹³ | 0.938 |
| 900 | 7.40×10²⁰ | 1.46×10²¹ | 11.91 | 6.98×10¹⁵ | 0.950 |

### Ordering F2-15

#### The bands

The cell, in Å, is the one relaxed in r²SCAN+rVV10, with 52 atoms. Tensors below are in its Cartesian frame, directions in square brackets are the nearest short multiples of its vectors, within 8°, and k-points are fractions of its reciprocal vectors.

```
    8.9984    -0.0234     0.0305
   -1.5306    13.3832    -0.0028
   -1.6326    -5.5437    12.4024
```

The density was found in r²SCAN+U without spin–orbit coupling, in VASP, with plane waves to 500 eV on a 3×2×2 mesh. rVV10, which serves the forces, is left out. U − J is 2.3 eV on Cr d, as fixed by matching HSE06's moment in this compound. The moments were started parallel, which needn't be the lowest order, and the cell ended with 12.0 μB. That state is kept at every temperature. That parts the two spins' edges by 46 meV for holes and over 1.2 eV for electrons. Once heat disorders the moments both spins would count alike, which can double a band's effective density of states and add up to (k/e) ln 2 to the size of its Seebeck coefficient.

VASP printed these iterations, with the energy, its change and the residuals:

```
       N       E                     dE             d eps       ncg     rms          rms(c)
DAV:   1     0.525440470259E+04    0.52544E+04   -0.19526E+05 10395   0.146E+03
DAV:   2     0.171364206149E+03   -0.50830E+04   -0.47914E+04 12435   0.585E+02
DAV:   3    -0.761525848615E+03   -0.93289E+03   -0.89809E+03 17820   0.347E+02
DAV:   4    -0.860199101865E+03   -0.98673E+02   -0.95241E+02 18225   0.127E+02
DAV:   5    -0.870274466225E+03   -0.10075E+02   -0.97280E+01 18240   0.436E+01
DAV:   6    -0.871944129038E+03   -0.16697E+01   -0.16203E+01 18240   0.145E+01    0.503E+01
DAV:   7    -0.718701808676E+03    0.15324E+03   -0.13993E+02 15930   0.736E+01    0.229E+01
DAV:   8    -0.720754747112E+03   -0.20529E+01   -0.25349E+01 17640   0.227E+01    0.179E+01
DAV:   9    -0.721365307383E+03   -0.61056E+00   -0.61205E+00 17865   0.134E+01    0.111E+01
DAV:  10    -0.721690344734E+03   -0.32504E+00   -0.31630E+00 17550   0.968E+00    0.497E+00
DAV:  11    -0.721978905945E+03   -0.28856E+00   -0.10631E+00 17490   0.474E+00    0.224E+00
DAV:  12    -0.721992730199E+03   -0.13824E-01   -0.17080E-01 17265   0.203E+00    0.223E+00
DAV:  13    -0.721992507177E+03    0.22302E-03   -0.23665E-02 18150   0.773E-01    0.284E+00
DAV:  14    -0.721992502552E+03    0.46252E-05   -0.91123E-02 16935   0.275E+00    0.134E+00
DAV:  15    -0.721999122302E+03   -0.66197E-02   -0.67331E-02 17910   0.790E-01    0.137E+00
DAV:  16    -0.721998282390E+03    0.83991E-03   -0.71015E-03 16860   0.322E-01    0.169E+00
DAV:  17    -0.721998411903E+03   -0.12951E-03   -0.19625E-03 14925   0.139E-01    0.185E+00
DAV:  18    -0.721996315116E+03    0.20968E-02   -0.34704E-03 16305   0.517E-01    0.200E+00
DAV:  19    -0.721996257613E+03    0.57502E-04   -0.98674E-03 17025   0.580E-01    0.201E+00
DAV:  20    -0.721996135061E+03    0.12255E-03   -0.10721E-03 14505   0.203E-01    0.197E+00
DAV:  21    -0.721996022775E+03    0.11229E-03   -0.42605E-04 10170   0.117E-01    0.197E+00
DAV:  22    -0.721996027559E+03   -0.47839E-05   -0.15664E-04  8040   0.898E-02    0.200E+00
DAV:  23    -0.721996107320E+03   -0.79761E-04   -0.11625E-04  8145   0.113E-01    0.211E+00
DAV:  24    -0.721996176984E+03   -0.69665E-04   -0.98925E-05  7800   0.914E-02    0.220E+00
DAV:  25    -0.721996266296E+03   -0.89312E-04   -0.80558E-05  7800   0.103E-01    0.235E+00
DAV:  26    -0.721996310541E+03   -0.44245E-04   -0.82571E-05  7800   0.711E-02    0.243E+00
DAV:  27    -0.721996329372E+03   -0.18832E-04   -0.62782E-05  7800   0.791E-02    0.247E+00
DAV:  28    -0.721996317478E+03    0.11894E-04   -0.47625E-05  7800   0.573E-02    0.242E+00
DAV:  29    -0.721996214166E+03    0.10331E-03   -0.38039E-05  7800   0.819E-02    0.220E+00
DAV:  30    -0.721996084587E+03    0.12958E-03   -0.27700E-05  7800   0.653E-02    0.200E+00
DAV:  31    -0.721995588481E+03    0.49611E-03   -0.32646E-04  9345   0.144E-01    0.154E+00
DAV:  32    -0.721995513309E+03    0.75172E-04   -0.16552E-04  8760   0.651E-02    0.148E+00
DAV:  33    -0.721995382042E+03    0.13127E-03   -0.52935E-05  7845   0.715E-02    0.134E+00
DAV:  34    -0.721994908011E+03    0.47403E-03   -0.11768E-04  7980   0.114E-01    0.894E-01
DAV:  35    -0.721994851366E+03    0.56645E-04   -0.10526E-04  7950   0.778E-02    0.834E-01
DAV:  36    -0.721994569167E+03    0.28220E-03   -0.16000E-04  8340   0.937E-02    0.624E-01
DAV:  37    -0.721994444146E+03    0.12502E-03   -0.75033E-05  7950   0.768E-02    0.513E-01
DAV:  38    -0.721994072849E+03    0.37130E-03   -0.99608E-05  7890   0.797E-02    0.221E-01
DAV:  39    -0.721993828877E+03    0.24397E-03   -0.62770E-05  7815   0.753E-02    0.516E-02
DAV:  40    -0.721993773036E+03    0.55841E-04   -0.63720E-05  7800   0.646E-02    0.573E-02
DAV:  41    -0.721993789004E+03   -0.15969E-04   -0.52249E-05  7800   0.716E-02    0.423E-02
DAV:  42    -0.721993792623E+03   -0.36182E-05   -0.43785E-05  7800   0.555E-02
   1 F= -.72199379E+03 E0= -.72199379E+03  d E =-.126071E-55  mag=    12.0001
```

Transport needs the bands' slopes within a few kT of each edge, which a uniform mesh smooths over where a valley is narrow. So the levels were found on a 6×4×4 mesh. No band bends sharply enough near an edge to need a finer spacing there. The mesh has 52 distinct k-points. 57 valence and 8 conduction levels come within 1.2 eV of the edges, and BoltzTraP2 fitted each by a Fourier series that reaches 97 Å in real space. The density, the levels and the fit took 10210 s on 60 CPUs (AMD EPYC).

These are the levels in eV that VASP returned at those k-points, beginning with the nearest to either edge. V1 is the highest valence level and C1 the lowest conduction level.

| k | V3 | V2 | V1 | C1 | C2 | C3 |
| --- | --- | --- | --- | --- | --- | --- |
| (0.5, 0.5, 0) | 0.2669 | 0.2672 | 0.3134 | 2.1664 | 2.2332 | 2.3462 |
| (0.5, 0.5, 0.25) | 0.2631 | 0.2690 | 0.3120 | 2.1668 | 2.2343 | 2.3488 |
| (0, 0, 0) | 0.2363 | 0.2527 | 0.2977 | 2.1605 | 2.2387 | 2.3114 |
| (0, 0, 0.25) | 0.2337 | 0.2419 | 0.2957 | 2.1607 | 2.2382 | 2.3117 |
| (0.5, 0.5, 0.5) | 0.2590 | 0.2713 | 0.3105 | 2.1673 | 2.2355 | 2.3514 |
| (0, 0, 0.5) | 0.2296 | 0.2322 | 0.2954 | 2.1609 | 2.2376 | 2.3121 |
| (0.333, 0.5, −0.25) | 0.2534 | 0.2540 | 0.3088 | 2.1734 | 2.2557 | 2.3304 |
| (0.333, −0.25, −0.25) | 0.2549 | 0.2608 | 0.3087 | 2.2212 | 2.2891 | 2.3342 |
| (0.333, −0.25, 0) | 0.2549 | 0.2616 | 0.3076 | 2.2213 | 2.2901 | 2.3359 |
| (0.167, 0.25, 0.25) | 0.1957 | 0.2335 | 0.2376 | 2.1640 | 2.2427 | 2.3177 |
| (0.167, 0.25, 0) | 0.2009 | 0.2404 | 0.2471 | 2.1646 | 2.2440 | 2.3173 |
| (0.167, −0.25, −0.25) | 0.2428 | 0.2496 | 0.3059 | 2.2316 | 2.2547 | 2.3104 |
| (0.333, 0.5, 0) | 0.2556 | 0.2574 | 0.3055 | 2.1722 | 2.2551 | 2.3287 |
| (0.167, 0.25, 0.5) | 0.2028 | 0.2234 | 0.2349 | 2.1660 | 2.2431 | 2.3193 |
| (0.167, 0.25, −0.25) | 0.2029 | 0.2346 | 0.2441 | 2.1666 | 2.2443 | 2.3189 |
| (0.333, −0.25, 0.5) | 0.2479 | 0.2560 | 0.3043 | 2.2214 | 2.2902 | 2.3344 |
| (0.333, 0.5, 0.5) | 0.2468 | 0.2599 | 0.3041 | 2.1736 | 2.2569 | 2.3329 |
| (0.167, −0.25, 0) | 0.2458 | 0.2571 | 0.3033 | 2.2313 | 2.2543 | 2.3110 |
| (0.333, −0.25, 0.25) | 0.2483 | 0.2562 | 0.3029 | 2.2215 | 2.2911 | 2.3361 |
| (0.167, −0.25, 0.5) | 0.2400 | 0.2424 | 0.3027 | 2.2317 | 2.2549 | 2.3141 |
| (0.333, 0.5, 0.25) | 0.2512 | 0.2628 | 0.2999 | 2.1723 | 2.2563 | 2.3313 |
| (0.167, −0.25, 0.25) | 0.2465 | 0.2480 | 0.2993 | 2.2313 | 2.2544 | 2.3149 |
| (0.333, 0.25, 0.25) | 0.2207 | 0.2250 | 0.2684 | 2.1753 | 2.2345 | 2.3317 |
| (0.5, 0.25, 0) | 0.2427 | 0.2487 | 0.2959 | 2.1957 | 2.2708 | 2.3254 |
| (0.333, 0.25, 0) | 0.2188 | 0.2217 | 0.2748 | 2.1762 | 2.2359 | 2.3318 |
| (0.5, 0.25, 0.25) | 0.2496 | 0.2500 | 0.2945 | 2.1950 | 2.2694 | 2.3242 |
| (0.333, 0.25, 0.5) | 0.2128 | 0.2337 | 0.2633 | 2.1773 | 2.2351 | 2.3343 |
| (0.333, 0.25, −0.25) | 0.2200 | 0.2209 | 0.2719 | 2.1782 | 2.2365 | 2.3344 |
| (0.167, 0, 0) | 0.2311 | 0.2454 | 0.2911 | 2.1815 | 2.2484 | 2.3060 |
| (0.5, 0.25, −0.25) | 0.2405 | 0.2473 | 0.2911 | 2.1966 | 2.2714 | 2.3278 |
| (0.167, 0, 0.25) | 0.2282 | 0.2285 | 0.2869 | 2.1805 | 2.2483 | 2.3055 |
| (0.167, 0, 0.5) | 0.2241 | 0.2266 | 0.2851 | 2.1819 | 2.2458 | 2.3063 |
| (0, 0.25, 0.25) | 0.2163 | 0.2199 | 0.2791 | 2.1821 | 2.2733 | 2.2894 |
| (0, 0.25, 0) | 0.2206 | 0.2325 | 0.2802 | 2.1822 | 2.2735 | 2.2887 |
| (0.5, 0.25, 0.5) | 0.2412 | 0.2551 | 0.2887 | 2.1959 | 2.2700 | 2.3267 |
| (0.167, 0, −0.25) | 0.2300 | 0.2412 | 0.2883 | 2.1828 | 2.2460 | 2.3067 |
| (0, 0.25, 0.5) | 0.2133 | 0.2198 | 0.2740 | 2.1831 | 2.2748 | 2.2900 |
| (0, 0.25, −0.25) | 0.2213 | 0.2297 | 0.2742 | 2.1831 | 2.2751 | 2.2893 |
| (0.167, 0.5, −0.25) | 0.2189 | 0.2247 | 0.2835 | 2.1958 | 2.2864 | 2.3072 |
| (0.167, 0.5, 0) | 0.2246 | 0.2275 | 0.2801 | 2.1943 | 2.2855 | 2.3068 |
| (0.167, 0.5, 0.25) | 0.2259 | 0.2329 | 0.2708 | 2.1946 | 2.2869 | 2.3077 |
| (0.167, 0.5, 0.5) | 0.2151 | 0.2326 | 0.2746 | 2.1962 | 2.2877 | 2.3080 |
| (0.333, 0, 0) | 0.2281 | 0.2294 | 0.2731 | 2.2284 | 2.2820 | 2.2900 |
| (0.333, 0, −0.25) | 0.2173 | 0.2301 | 0.2722 | 2.2289 | 2.2799 | 2.2904 |
| (0.333, 0, 0.25) | 0.2217 | 0.2316 | 0.2633 | 2.2265 | 2.2817 | 2.2887 |
| (0.333, 0, 0.5) | 0.2196 | 0.2209 | 0.2623 | 2.2269 | 2.2796 | 2.2892 |
| (0.5, 0, 0) | 0.2079 | 0.2515 | 0.2529 | 2.2646 | 2.2656 | 2.3484 |
| (0.5, 0, 0.25) | 0.2099 | 0.2395 | 0.2528 | 2.2635 | 2.2645 | 2.3474 |
| (0.5, 0, 0.5) | 0.2069 | 0.2390 | 0.2406 | 2.2623 | 2.2633 | 2.3467 |
| (0, 0.5, 0) | 0.1889 | 0.2368 | 0.2383 | 2.2345 | 2.2354 | 2.3613 |
| (0, 0.5, 0.25) | 0.1944 | 0.2326 | 0.2342 | 2.2351 | 2.2363 | 2.3622 |
| (0, 0.5, 0.5) | 0.1951 | 0.2274 | 0.2292 | 2.2360 | 2.2370 | 2.3641 |

BoltzTraP2 returned 0.3152 eV for the valence band's top and 2.1560 eV for the conduction band's bottom. Their difference is a gap of 1.841 eV, against 1.682 eV in the run that relaxed the cell, which had rVV10 and other settings, and no Hubbard term. The gap is left as it is, with no hybrid's correction.

A series can swing between its points, so 40 further k-points beside the edges were calculated and kept out of the fit:

| k | V1 calculated | V1 fitted | C1 calculated | C1 fitted |
| --- | --- | --- | --- | --- |
| (−0.007, 0.007, −0.018) | 0.2977 | 0.2977 | 2.1606 | 2.1606 |
| (0.019, −0.039, −0.013) | 0.2978 | 0.2983 | 2.1621 | 2.1625 |
| (−0.047, −0.024, 0.048) | 0.2959 | 0.2956 | 2.1616 | 2.1605 |
| (0.038, −0.102, 0.088) | 0.2963 | 0.2983 | 2.1690 | 2.1714 |
| (−0.007, 0.007, 0.232) | 0.2960 | 0.2960 | 2.1608 | 2.1609 |
| (0.019, −0.039, 0.237) | 0.2953 | 0.2959 | 2.1621 | 2.1627 |
| (−0.047, −0.024, 0.298) | 0.2929 | 0.2928 | 2.1621 | 2.1611 |
| (0.038, −0.102, 0.338) | 0.2937 | 0.2960 | 2.1692 | 2.1716 |
| (−0.007, 0.007, 0.482) | 0.2954 | 0.2955 | 2.1610 | 2.1610 |
| (0.019, −0.039, 0.487) | 0.2954 | 0.2960 | 2.1625 | 2.1629 |
| (−0.047, −0.024, −0.452) | 0.2932 | 0.2930 | 2.1617 | 2.1607 |
| (0.038, −0.102, −0.412) | 0.2959 | 0.2980 | 2.1694 | 2.1717 |
| (0.159, 0.257, −0.018) | 0.2473 | 0.2471 | 2.1650 | 2.1654 |
| (0.185, 0.211, −0.013) | 0.2520 | 0.2505 | 2.1652 | 2.1642 |
| (0.12, 0.226, 0.048) | 0.2606 | 0.2532 | 2.1642 | 2.1630 |
| (0.205, 0.148, 0.088) | 0.2591 | 0.2566 | 2.1699 | 2.1686 |
| (0.159, 0.257, 0.232) | 0.2384 | 0.2381 | 2.1643 | 2.1646 |
| (0.185, 0.211, 0.237) | 0.2427 | 0.2416 | 2.1642 | 2.1632 |
| (0.12, 0.226, 0.298) | 0.2532 | 0.2452 | 2.1642 | 2.1630 |
| (0.205, 0.148, 0.338) | 0.2502 | 0.2482 | 2.1701 | 2.1687 |
| (0.326, −0.493, −0.268) | 0.3088 | 0.3089 | 2.1749 | 2.1753 |
| (0.352, 0.461, −0.263) | 0.3067 | 0.3060 | 2.1695 | 2.1672 |
| (0.286, 0.476, −0.202) | 0.3019 | 0.3019 | 2.1748 | 2.1733 |
| (0.371, 0.398, −0.162) | 0.3017 | 0.3013 | 2.1680 | 2.1635 |
| (0.326, −0.243, −0.268) | 0.3083 | 0.3081 | 2.2245 | 2.2233 |
| (0.352, −0.289, −0.263) | 0.3107 | 0.3112 | 2.2079 | 2.2113 |
| (0.286, −0.274, −0.202) | 0.3114 | 0.3121 | 2.2237 | 2.2252 |
| (0.371, −0.352, −0.162) | 0.3135 | 0.3146 | 2.1907 | 2.1951 |
| (0.493, −0.493, −0.018) | 0.3134 | 0.3134 | 2.1664 | 2.1664 |
| (−0.481, 0.461, −0.013) | 0.3132 | 0.3134 | 2.1676 | 2.1675 |
| (0.453, 0.476, 0.048) | 0.3117 | 0.3120 | 2.1664 | 2.1655 |
| (−0.462, 0.398, 0.088) | 0.3123 | 0.3135 | 2.1737 | 2.1735 |
| (0.493, −0.493, 0.232) | 0.3119 | 0.3120 | 2.1668 | 2.1668 |
| (−0.481, 0.461, 0.237) | 0.3125 | 0.3128 | 2.1679 | 2.1678 |
| (0.453, 0.476, 0.298) | 0.3091 | 0.3093 | 2.1668 | 2.1659 |
| (−0.462, 0.398, 0.338) | 0.3104 | 0.3114 | 2.1743 | 2.1740 |
| (0.493, −0.493, 0.482) | 0.3104 | 0.3105 | 2.1673 | 2.1673 |
| (−0.481, 0.461, 0.487) | 0.3103 | 0.3106 | 2.1685 | 2.1684 |
| (0.453, 0.476, −0.452) | 0.3097 | 0.3098 | 2.1675 | 2.1665 |
| (−0.462, 0.398, −0.412) | 0.3080 | 0.3093 | 2.1747 | 2.1744 |

Over all the bands, weighted by how near each level is to its edge, the root mean square miss is 2.6 meV. The series overshoots the calculated edges by 4 meV at most.

#### Valleys and band edges

A valley is a minimum of a band's distance from the gap. Minima with a barrier of under 15 meV between them count as one valley, which is placed at a point of symmetry if it holds one, and its depth is that of its lowest point. These lie within 0.3 eV of their edge. Copies are those that symmetry makes, less any that are joined in that way, and more copies or bands hold more carriers at the same energy. Each band here holds one electron to a cell, since the two spins are counted apart.

| Carriers | k | Depth (eV) | Copies | Bands |
| --- | --- | --- | --- | --- |
| holes | (0.5, 0.5, 0) | 0.000 | 1 | 1 |
| holes | (0.5, 0.5, 0.5) | 0.044 | 1 | 1 |
| holes | (0.5, 0.5, 0) | 0.047 | 1 | 1 |
| holes | (0.5, 0.5, 0.5) | 0.097 | 1 | 1 |
| holes | (0.5, 0, 0.5) | 0.109 | 1 | 1 |
| holes | (0.5, 0, 0.5) | 0.168 | 1 | 1 |
| electrons | (0, 0, 0) | 0.000 | 1 | 1 |
| electrons | (0.5, 0.5, 0) | 0.077 | 1 | 1 |

The highest valence band is 0.08 eV wide among the calculated points, and the lowest conduction band 0.10 eV.

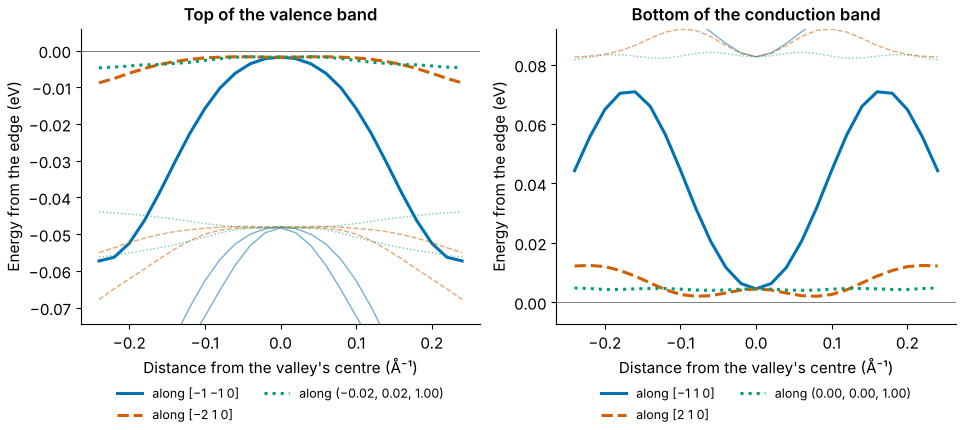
The interpolated bands of ordering F2-15 of AlCrGaAgBr8O (F2) near each edge, in r²SCAN+U, along the three principal axes of that side's conductivity. Thick lines are the band at the edge, and thin ones any of the next three that come into view. The two panels have their own scales.

The band at the holes' edge, in eV from that edge, through k = (0.5, 0.5, 0):

| Distance (Å⁻¹) | Along [−1 −1 0] | Along [−2 1 0] | Along (−0.02, 0.02, 1.00) |
| --- | --- | --- | --- |
| −0.24 | −0.0573 | −0.0088 | −0.0047 |
| −0.22 | −0.0563 | −0.0076 | −0.0045 |
| −0.20 | −0.0525 | −0.0062 | −0.0042 |
| −0.18 | −0.0463 | −0.0049 | −0.0039 |
| −0.16 | −0.0387 | −0.0038 | −0.0038 |
| −0.14 | −0.0305 | −0.0030 | −0.0035 |
| −0.12 | −0.0226 | −0.0024 | −0.0032 |
| −0.10 | −0.0158 | −0.0020 | −0.0027 |
| −0.08 | −0.0102 | −0.0018 | −0.0022 |
| −0.06 | −0.0062 | −0.0017 | −0.0018 |
| −0.04 | −0.0036 | −0.0017 | −0.0017 |
| −0.02 | −0.0022 | −0.0018 | −0.0018 |
| 0.00 | −0.0018 | −0.0018 | −0.0018 |
| 0.02 | −0.0022 | −0.0018 | −0.0018 |
| 0.04 | −0.0036 | −0.0017 | −0.0017 |
| 0.06 | −0.0062 | −0.0017 | −0.0018 |
| 0.08 | −0.0102 | −0.0018 | −0.0022 |
| 0.10 | −0.0158 | −0.0020 | −0.0027 |
| 0.12 | −0.0226 | −0.0024 | −0.0032 |
| 0.14 | −0.0305 | −0.0030 | −0.0035 |
| 0.16 | −0.0387 | −0.0038 | −0.0038 |
| 0.18 | −0.0463 | −0.0049 | −0.0039 |
| 0.20 | −0.0525 | −0.0062 | −0.0042 |
| 0.22 | −0.0563 | −0.0076 | −0.0045 |
| 0.24 | −0.0573 | −0.0088 | −0.0047 |

Its rise is its mean move away from the gap at ±0.04 Å⁻¹, and a parabola has m/mₑ = 3.81 eV Å² × k² over that rise. These masses are the fitted series' at this one point, and the next section's average over all the warm carriers. A rise that is smaller than the fit's miss of 2.6 meV gives only a rough one.

| Along | Rise (meV) | Mass (mₑ) |
| --- | --- | --- |
| [−1 −1 0] | 1.80 | 3.4 |
| [−2 1 0] | −0.10 | flat |
| (−0.02, 0.02, 1.00) | −0.10 | flat |

The band at the electrons' edge, in eV from that edge, through k = (0, 0, 0):

| Distance (Å⁻¹) | Along [−1 1 0] | Along [2 1 0] | Along (0.00, 0.00, 1.00) |
| --- | --- | --- | --- |
| −0.24 | 0.0443 | 0.0122 | 0.0048 |
| −0.22 | 0.0556 | 0.0124 | 0.0046 |
| −0.20 | 0.0649 | 0.0120 | 0.0043 |
| −0.18 | 0.0704 | 0.0107 | 0.0043 |
| −0.16 | 0.0709 | 0.0088 | 0.0045 |
| −0.14 | 0.0660 | 0.0065 | 0.0046 |
| −0.12 | 0.0565 | 0.0042 | 0.0046 |
| −0.10 | 0.0445 | 0.0026 | 0.0044 |
| −0.08 | 0.0318 | 0.0020 | 0.0041 |
| −0.06 | 0.0205 | 0.0022 | 0.0040 |
| −0.04 | 0.0117 | 0.0031 | 0.0041 |
| −0.02 | 0.0063 | 0.0041 | 0.0044 |
| 0.00 | 0.0045 | 0.0045 | 0.0045 |
| 0.02 | 0.0063 | 0.0041 | 0.0044 |
| 0.04 | 0.0117 | 0.0031 | 0.0041 |
| 0.06 | 0.0205 | 0.0022 | 0.0040 |
| 0.08 | 0.0318 | 0.0020 | 0.0041 |
| 0.10 | 0.0445 | 0.0026 | 0.0044 |
| 0.12 | 0.0565 | 0.0042 | 0.0046 |
| 0.14 | 0.0660 | 0.0065 | 0.0046 |
| 0.16 | 0.0709 | 0.0088 | 0.0045 |
| 0.18 | 0.0704 | 0.0107 | 0.0043 |
| 0.20 | 0.0649 | 0.0120 | 0.0043 |
| 0.22 | 0.0556 | 0.0124 | 0.0046 |
| 0.24 | 0.0443 | 0.0122 | 0.0048 |

Its rises and masses are found in the same way.

| Along | Rise (meV) | Mass (mₑ) |
| --- | --- | --- |
| [−1 1 0] | 7.20 | 0.85 |
| [2 1 0] | −1.40 | bends towards the gap |
| (0.00, 0.00, 1.00) | −0.40 | bends towards the gap |

#### Effective masses

The mass that counts for conduction averages over every valley and band that the carriers occupy. With one time τ between collisions, σ = ne²τ/m, so the calculated σ/τ and n give the tensor 1/m without any knowledge of τ.

For holes at 300 K, BoltzTraP2 returned these densities and conductivities, with σ/τ in 10¹⁶ S/(m s):

| Fermi level into the band (eV) | Holes per cm³ | xx | xy | xz | yy | yz | zz |
| --- | --- | --- | --- | --- | --- | --- | --- |
| −0.260 | 1.42×10¹⁶ | 0.0042 | 0.0053 | 0.0000 | 0.0108 | −0.0001 | 0.0004 |
| −0.240 | 3.08×10¹⁶ | 0.0091 | 0.0116 | 0.0000 | 0.0234 | −0.0001 | 0.0009 |
| −0.220 | 6.68×10¹⁶ | 0.0198 | 0.0250 | −0.0001 | 0.0507 | −0.0003 | 0.0019 |
| −0.200 | 1.45×10¹⁷ | 0.0430 | 0.0543 | −0.0001 | 0.1098 | −0.0006 | 0.0041 |
| −0.180 | 3.14×10¹⁷ | 0.0931 | 0.1176 | −0.0003 | 0.2379 | −0.0014 | 0.0088 |
| −0.160 | 6.80×10¹⁷ | 0.2017 | 0.2547 | −0.0006 | 0.5154 | −0.0030 | 0.0192 |
| −0.140 | 1.47×10¹⁸ | 0.4367 | 0.5514 | −0.0013 | 1.1155 | −0.0065 | 0.0415 |
| −0.120 | 3.18×10¹⁸ | 0.9439 | 1.1915 | −0.0027 | 2.4104 | −0.0140 | 0.0897 |
| −0.100 | 6.87×10¹⁸ | 2.0337 | 2.5656 | −0.0057 | 5.1892 | −0.0301 | 0.1933 |
| −0.080 | 1.47×10¹⁹ | 4.3514 | 5.4829 | −0.0114 | 11.0849 | −0.0639 | 0.4144 |
| −0.060 | 3.13×10¹⁹ | 9.1778 | 11.5341 | −0.0207 | 23.2975 | −0.1324 | 0.8772 |
| −0.040 | 6.50×10¹⁹ | 18.8097 | 23.5073 | −0.0291 | 47.4044 | −0.2625 | 1.8138 |

Between those rows, the 1.0×10¹⁷ holes per cm³ of a net doping of 10¹⁷ have this σ/τ, in the same unit:

```
    0.029677     0.037478    -0.000088
    0.037478     0.075834    -0.000443
   -0.000088    -0.000443     0.002817
```

Dividing by ne²/mₑ = 0.2818, also in that unit, gives 1/m in 1/mₑ:

```
    0.10531     0.13300    -0.00031
    0.13300     0.26911    -0.00157
   -0.00031    -0.00157     0.01000
```

Its principal masses are 2.9 along [1 1 0], over 30 along [2 −1 0] and over 30 along (−0.02, 0.02, 1.00). The conductivity mass of grains side by side is their harmonic mean, 7.80 mₑ. The Fermi level lies 0.210 eV from the edge, inside the gap, where one parabolic band of free electrons would hold 7.57×10¹⁵ per cm³. The density-of-states mass is therefore (1.00×10¹⁷/7.57×10¹⁵)^(2/3) = 5.59 mₑ.

With four different tenths of the k-points left out of the fit, though never the two at the edges, the conductivity mass is 7.950, 7.633, 7.554 and 7.711. Its largest change, 0.25 mₑ, is taken as the error from the sampling.

For electrons at 300 K, BoltzTraP2 returned these densities and conductivities, with σ/τ in 10¹⁶ S/(m s):

| Fermi level into the band (eV) | Electrons per cm³ | xx | xy | xz | yy | yz | zz |
| --- | --- | --- | --- | --- | --- | --- | --- |
| −0.251 | 1.41×10¹⁶ | 0.0117 | −0.0126 | 0.0000 | 0.0179 | 0.0000 | 0.0000 |
| −0.231 | 3.06×10¹⁶ | 0.0253 | −0.0274 | 0.0001 | 0.0388 | −0.0001 | 0.0001 |
| −0.211 | 6.64×10¹⁶ | 0.0549 | −0.0593 | 0.0002 | 0.0842 | −0.0002 | 0.0002 |
| −0.191 | 1.44×10¹⁷ | 0.1189 | −0.1285 | 0.0003 | 0.1824 | −0.0004 | 0.0004 |
| −0.171 | 3.12×10¹⁷ | 0.2577 | −0.2784 | 0.0007 | 0.3952 | −0.0009 | 0.0008 |
| −0.151 | 6.75×10¹⁷ | 0.5579 | −0.6028 | 0.0016 | 0.8558 | −0.0018 | 0.0016 |
| −0.131 | 1.46×10¹⁸ | 1.2064 | −1.3035 | 0.0035 | 1.8508 | −0.0040 | 0.0036 |
| −0.111 | 3.16×10¹⁸ | 2.6017 | −2.8108 | 0.0075 | 3.9919 | −0.0086 | 0.0077 |
| −0.091 | 6.79×10¹⁸ | 5.5778 | −6.0253 | 0.0160 | 8.5606 | −0.0184 | 0.0164 |
| −0.071 | 1.45×10¹⁹ | 11.8103 | −12.7536 | 0.0340 | 18.1369 | −0.0389 | 0.0346 |
| −0.051 | 3.03×10¹⁹ | 24.3773 | −26.3030 | 0.0704 | 37.4805 | −0.0799 | 0.0708 |
| −0.031 | 6.11×10¹⁹ | 47.8953 | −51.5650 | 0.1391 | 73.7978 | −0.1556 | 0.1374 |

Between those rows, the 1.0×10¹⁷ electrons per cm³ of a net doping of 10¹⁷ have this σ/τ, in the same unit:

```
    0.082631    -0.089282     0.000237
   -0.089282     0.126751    -0.000273
    0.000237    -0.000273     0.000244
```

Dividing by ne²/mₑ = 0.2818, also in that unit, gives 1/m in 1/mₑ:

```
    0.29323    -0.31683     0.00084
   -0.31683     0.44980    -0.00097
    0.00084    -0.00097     0.00087
```

Its principal masses are 1.4 along [−1 1 0], 22 along [2 1 0] and over 30 along (0.00, 0.00, 1.00). The conductivity mass of grains side by side is their harmonic mean, 4.03 mₑ. The Fermi level lies 0.200 eV from the edge, inside the gap, where one parabolic band of free electrons would hold 1.09×10¹⁶ per cm³. The density-of-states mass is therefore (1.00×10¹⁷/1.09×10¹⁶)^(2/3) = 4.39 mₑ.

With four different tenths of the k-points left out of the fit, though never the two at the edges, the conductivity mass is 4.318, 4.131, 3.983 and 3.962. Its largest change, 0.28 mₑ, is taken as the error from the sampling. BoltzTraP2's four fits and sums, for both carriers, took 8 s on 4 CPUs (AMD EPYC).

Hotter carriers reach further from the edge, where a band is no longer a parabola and other valleys begin:

| Carriers | T (K) | Lightest | Middle | Heaviest | Conductivity mass | Density-of-states mass |
| --- | --- | --- | --- | --- | --- | --- |
| holes | 300 | 2.91 | over 30 | over 30 | 7.80 | 5.59 |
| holes | 600 | 5.79 | over 30 | over 30 | 14.9 | 5.30 |
| holes | 900 | 9.03 | over 30 | over 30 | 22.5 | 4.96 |
| electrons | 300 | 1.43 | 22.1 | over 30 | 4.03 | 4.39 |
| electrons | 600 | 2.66 | 21.6 | over 30 | 7.09 | 3.53 |
| electrons | 900 | 4.04 | 24.2 | over 30 | 10.4 | 3.07 |

#### The undoped crystal

A band holds carriers as N = 2(m kT/2πħ²)^(3/2) levels at its edge would, with m the density-of-states mass above. Heat then excites nᵢ = √(N_c N_v) exp(−E_g/2kT) of each kind. The gap is 1.841 eV, as these bands have it, and is kept at its value for atoms at rest.

| T (K) | N_c (per cm³) | N_v (per cm³) | E_g/2kT | nᵢ (per cm³) | Fermi level above the valence top (eV) |
| --- | --- | --- | --- | --- | --- |
| 300 | 2.31×10²⁰ | 3.32×10²⁰ | 35.60 | 95500 | 0.925 |
| 600 | 4.71×10²⁰ | 8.66×10²⁰ | 17.80 | 1.19×10¹³ | 0.936 |
| 900 | 7.03×10²⁰ | 1.44×10²¹ | 11.87 | 7.06×10¹⁵ | 0.948 |

### Ordering F2-3

#### The bands

The cell, in Å, is the one relaxed in r²SCAN+rVV10, with 52 atoms. Tensors below are in its Cartesian frame, directions in square brackets are the nearest short multiples of its vectors, within 8°, and k-points are fractions of its reciprocal vectors.

```
    8.9968     0.0000     0.0000
   -1.5669    13.3629     0.0000
   -1.5650    -5.5322    12.4067
```

The density was found in r²SCAN+U without spin–orbit coupling, in VASP, with plane waves to 500 eV on a 3×2×2 mesh. rVV10, which serves the forces, is left out. U − J is 2.3 eV on Cr d, as fixed by matching HSE06's moment in this compound. The moments were started parallel, which needn't be the lowest order, and the cell ended with 12.0 μB. That state is kept at every temperature. That parts the two spins' edges by 45 meV for holes and over 1.2 eV for electrons. Once heat disorders the moments both spins would count alike, which can double a band's effective density of states and add up to (k/e) ln 2 to the size of its Seebeck coefficient.

VASP printed these iterations, with the energy, its change and the residuals:

```
       N       E                     dE             d eps       ncg     rms          rms(c)
DAV:   1     0.522623943494E+04    0.52262E+04   -0.19539E+05 10335   0.146E+03
DAV:   2     0.165527632511E+03   -0.50607E+04   -0.47695E+04 12375   0.584E+02
DAV:   3    -0.763255365947E+03   -0.92878E+03   -0.89450E+03 17970   0.347E+02
DAV:   4    -0.860270333460E+03   -0.97015E+02   -0.93484E+02 18180   0.124E+02
DAV:   5    -0.870379583558E+03   -0.10109E+02   -0.97615E+01 18240   0.443E+01
DAV:   6    -0.872039834683E+03   -0.16603E+01   -0.16111E+01 18240   0.142E+01    0.502E+01
DAV:   7    -0.718532789418E+03    0.15351E+03   -0.13555E+02 16290   0.735E+01    0.229E+01
DAV:   8    -0.720709354613E+03   -0.21766E+01   -0.27692E+01 17550   0.235E+01    0.179E+01
DAV:   9    -0.721363544704E+03   -0.65419E+00   -0.59886E+00 17940   0.130E+01    0.113E+01
DAV:  10    -0.721670136911E+03   -0.30659E+00   -0.30705E+00 17130   0.995E+00    0.514E+00
DAV:  11    -0.721986028681E+03   -0.31589E+00   -0.11585E+00 17460   0.481E+00    0.225E+00
DAV:  12    -0.721998705891E+03   -0.12677E-01   -0.18303E-01 17505   0.235E+00    0.219E+00
DAV:  13    -0.721999693968E+03   -0.98808E-03   -0.22909E-02 18120   0.649E-01    0.269E+00
DAV:  14    -0.721995129583E+03    0.45644E-02   -0.60365E-02 16800   0.256E+00    0.176E+00
DAV:  15    -0.722003170221E+03   -0.80406E-02   -0.76033E-02 17550   0.105E+00    0.161E+00
DAV:  16    -0.722001624669E+03    0.15456E-02   -0.10183E-02 17460   0.524E-01    0.187E+00
DAV:  17    -0.721999967966E+03    0.16567E-02   -0.11668E-02 16335   0.801E-01    0.168E+00
DAV:  18    -0.721999942628E+03    0.25338E-04   -0.42014E-03 16215   0.231E-01    0.158E+00
DAV:  19    -0.721999565603E+03    0.37702E-03   -0.99539E-04 10620   0.143E-01    0.144E+00
DAV:  20    -0.721999143733E+03    0.42187E-03   -0.12229E-03 13635   0.177E-01    0.118E+00
DAV:  21    -0.721998947728E+03    0.19600E-03   -0.54147E-04 10680   0.134E-01    0.103E+00
DAV:  22    -0.721998608896E+03    0.33883E-03   -0.32074E-04  9330   0.123E-01    0.793E-01
DAV:  23    -0.721998419695E+03    0.18920E-03   -0.23445E-04  9285   0.105E-01    0.662E-01
DAV:  24    -0.721998077926E+03    0.34177E-03   -0.37123E-04 10425   0.963E-02    0.403E-01
DAV:  25    -0.721998029987E+03    0.47939E-04   -0.13002E-04  8520   0.108E-01    0.381E-01
DAV:  26    -0.721997995330E+03    0.34657E-04   -0.71433E-05  7935   0.663E-02    0.355E-01
DAV:  27    -0.721997977203E+03    0.18128E-04   -0.51395E-05  7800   0.739E-02    0.338E-01
DAV:  28    -0.721997897528E+03    0.79675E-04   -0.46058E-05  7800   0.534E-02    0.268E-01
DAV:  29    -0.721997712309E+03    0.18522E-03   -0.52498E-05  7800   0.769E-02    0.115E-01
DAV:  30    -0.721997740243E+03   -0.27934E-04   -0.45180E-05  7800   0.586E-02    0.137E-01
DAV:  31    -0.721997677219E+03    0.63025E-04   -0.42766E-05  7800   0.622E-02    0.810E-02
DAV:  32    -0.721997674464E+03    0.27542E-05   -0.36452E-05  7800   0.547E-02
   1 F= -.72199767E+03 E0= -.72199767E+03  d E =-.163457E-59  mag=    12.0000
```

Transport needs the bands' slopes within a few kT of each edge, which a uniform mesh smooths over where a valley is narrow. So the levels were found on a 6×4×4 mesh. No band bends sharply enough near an edge to need a finer spacing there. The mesh has 52 distinct k-points. 56 valence and 8 conduction levels come within 1.2 eV of the edges, and BoltzTraP2 fitted each by a Fourier series that reaches 97 Å in real space. The density, the levels and the fit took 16933 s on 60 CPUs (Intel Xeon).

These are the levels in eV that VASP returned at those k-points, beginning with the nearest to either edge. V1 is the highest valence level and C1 the lowest conduction level.

| k | V3 | V2 | V1 | C1 | C2 | C3 |
| --- | --- | --- | --- | --- | --- | --- |
| (0, 0, 0) | 0.2583 | 0.2724 | 0.3175 | 2.1682 | 2.2465 | 2.3390 |
| (0, 0, 0.25) | 0.2582 | 0.2590 | 0.3121 | 2.1683 | 2.2460 | 2.3394 |
| (0, 0, 0.5) | 0.2447 | 0.2569 | 0.3085 | 2.1684 | 2.2453 | 2.3398 |
| (0.5, 0.5, 0) | 0.2851 | 0.2939 | 0.3297 | 2.1752 | 2.2403 | 2.3727 |
| (0.167, 0.25, 0.25) | 0.2192 | 0.2467 | 0.2554 | 2.1716 | 2.2501 | 2.3455 |
| (0.167, 0.25, 0) | 0.2211 | 0.2557 | 0.2673 | 2.1723 | 2.2514 | 2.3452 |
| (0.5, 0.5, 0.25) | 0.2800 | 0.2976 | 0.3265 | 2.1757 | 2.2414 | 2.3759 |
| (0.167, 0.25, 0.5) | 0.2254 | 0.2379 | 0.2485 | 2.1735 | 2.2506 | 2.3473 |
| (0.333, 0.5, −0.25) | 0.2717 | 0.2786 | 0.3253 | 2.1813 | 2.2623 | 2.3590 |
| (0.333, −0.25, 0) | 0.2796 | 0.2801 | 0.3253 | 2.2227 | 2.3120 | 2.3408 |
| (0.333, −0.25, −0.25) | 0.2788 | 0.2808 | 0.3253 | 2.2227 | 2.3109 | 2.3397 |
| (0.167, 0.25, −0.25) | 0.2222 | 0.2501 | 0.2630 | 2.1742 | 2.2519 | 2.3469 |
| (0.5, 0.5, 0.5) | 0.2745 | 0.3023 | 0.3225 | 2.1763 | 2.2425 | 2.3791 |
| (0.333, 0.5, 0) | 0.2758 | 0.2805 | 0.3226 | 2.1800 | 2.2615 | 2.3566 |
| (0.167, −0.25, −0.25) | 0.2669 | 0.2677 | 0.3224 | 2.2223 | 2.2941 | 2.3202 |
| (0.167, −0.25, 0) | 0.2689 | 0.2764 | 0.3221 | 2.2217 | 2.2940 | 2.3206 |
| (0.333, 0.5, 0.25) | 0.2671 | 0.2910 | 0.3137 | 2.1801 | 2.2626 | 2.3595 |
| (0.333, 0.5, 0.5) | 0.2606 | 0.2877 | 0.3178 | 2.1815 | 2.2633 | 2.3617 |
| (0.333, −0.25, 0.25) | 0.2633 | 0.2837 | 0.3175 | 2.2227 | 2.3133 | 2.3417 |
| (0.333, −0.25, 0.5) | 0.2617 | 0.2849 | 0.3174 | 2.2227 | 2.3122 | 2.3407 |
| (0.167, −0.25, 0.5) | 0.2524 | 0.2695 | 0.3164 | 2.2222 | 2.2944 | 2.3231 |
| (0.333, 0.25, 0.25) | 0.2385 | 0.2462 | 0.2858 | 2.1837 | 2.2416 | 2.3589 |
| (0.167, −0.25, 0.25) | 0.2646 | 0.2718 | 0.3152 | 2.2216 | 2.2943 | 2.3236 |
| (0.333, 0.25, 0) | 0.2377 | 0.2405 | 0.2926 | 2.1846 | 2.2431 | 2.3593 |
| (0.5, 0.25, 0) | 0.2660 | 0.2671 | 0.3135 | 2.2032 | 2.2751 | 2.3558 |
| (0.333, 0.25, 0.5) | 0.2295 | 0.2562 | 0.2787 | 2.1858 | 2.2423 | 2.3621 |
| (0.333, 0.25, −0.25) | 0.2354 | 0.2429 | 0.2888 | 2.1866 | 2.2439 | 2.3623 |
| (0, 0.25, 0.25) | 0.2325 | 0.2438 | 0.2948 | 2.1871 | 2.2785 | 2.3216 |
| (0.167, 0, 0.25) | 0.2441 | 0.2533 | 0.3026 | 2.1872 | 2.2556 | 2.3344 |
| (0, 0.25, 0) | 0.2417 | 0.2524 | 0.2996 | 2.1873 | 2.2789 | 2.3208 |
| (0, 0.25, 0.5) | 0.2258 | 0.2463 | 0.2869 | 2.1880 | 2.2798 | 2.3224 |
| (0, 0.25, −0.25) | 0.2442 | 0.2480 | 0.2916 | 2.1880 | 2.2802 | 2.3215 |
| (0.5, 0.25, 0.25) | 0.2678 | 0.2741 | 0.3111 | 2.2025 | 2.2737 | 2.3546 |
| (0.167, 0, 0) | 0.2530 | 0.2649 | 0.3103 | 2.1882 | 2.2559 | 2.3350 |
| (0.167, 0, 0.5) | 0.2368 | 0.2541 | 0.2981 | 2.1886 | 2.2533 | 2.3353 |
| (0.167, 0, −0.25) | 0.2541 | 0.2593 | 0.3054 | 2.1895 | 2.2538 | 2.3359 |
| (0.5, 0.25, −0.25) | 0.2579 | 0.2723 | 0.3066 | 2.2041 | 2.2758 | 2.3586 |
| (0.167, 0.5, 0) | 0.2463 | 0.2465 | 0.2981 | 2.1977 | 2.3023 | 2.3261 |
| (0.5, 0.25, 0.5) | 0.2575 | 0.2832 | 0.3013 | 2.2035 | 2.2745 | 2.3575 |
| (0.167, 0.5, 0.25) | 0.2435 | 0.2566 | 0.2869 | 2.1979 | 2.3031 | 2.3275 |
| (0.167, 0.5, −0.25) | 0.2356 | 0.2474 | 0.2995 | 2.1993 | 2.3030 | 2.3269 |
| (0.167, 0.5, 0.5) | 0.2273 | 0.2581 | 0.2879 | 2.1995 | 2.3038 | 2.3284 |
| (0.333, 0, 0) | 0.2466 | 0.2472 | 0.2916 | 2.2298 | 2.2848 | 2.3283 |
| (0.333, 0, −0.25) | 0.2404 | 0.2485 | 0.2899 | 2.2305 | 2.2828 | 2.3285 |
| (0, 0.5, 0) | 0.2103 | 0.2518 | 0.2592 | 2.2152 | 2.2865 | 2.3483 |
| (0, 0.5, 0.25) | 0.2173 | 0.2461 | 0.2532 | 2.2160 | 2.2872 | 2.3495 |
| (0, 0.5, 0.5) | 0.2237 | 0.2396 | 0.2438 | 2.2167 | 2.2879 | 2.3506 |
| (0.333, 0, 0.25) | 0.2433 | 0.2500 | 0.2779 | 2.2281 | 2.2840 | 2.3269 |
| (0.333, 0, 0.5) | 0.2349 | 0.2483 | 0.2752 | 2.2288 | 2.2821 | 2.3272 |
| (0.5, 0, 0) | 0.2308 | 0.2650 | 0.2744 | 2.2495 | 2.3009 | 2.3504 |
| (0.5, 0, 0.25) | 0.2291 | 0.2549 | 0.2715 | 2.2485 | 2.2995 | 2.3497 |
| (0.5, 0, 0.5) | 0.2290 | 0.2559 | 0.2572 | 2.2476 | 2.2982 | 2.3490 |

BoltzTraP2 returned 0.3322 eV for the valence band's top and 2.1670 eV for the conduction band's bottom. Their difference is a gap of 1.835 eV, against 1.678 eV in the run that relaxed the cell, which had rVV10 and other settings, and no Hubbard term. The gap is left as it is, with no hybrid's correction.

A series can swing between its points, so 40 further k-points beside the edges were calculated and kept out of the fit:

| k | V1 calculated | V1 fitted | C1 calculated | C1 fitted |
| --- | --- | --- | --- | --- |
| (−0.007, 0.007, −0.018) | 0.3174 | 0.3175 | 2.1683 | 2.1683 |
| (0.019, −0.039, −0.013) | 0.3175 | 0.3180 | 2.1697 | 2.1700 |
| (−0.047, −0.024, 0.048) | 0.3155 | 0.3154 | 2.1692 | 2.1689 |
| (0.038, −0.102, 0.088) | 0.3155 | 0.3175 | 2.1760 | 2.1773 |
| (−0.007, 0.007, 0.232) | 0.3127 | 0.3128 | 2.1684 | 2.1685 |
| (0.019, −0.039, 0.237) | 0.3120 | 0.3126 | 2.1696 | 2.1700 |
| (−0.047, −0.024, 0.298) | 0.3085 | 0.3084 | 2.1696 | 2.1694 |
| (0.038, −0.102, 0.338) | 0.3085 | 0.3107 | 2.1761 | 2.1775 |
| (−0.007, 0.007, 0.482) | 0.3086 | 0.3086 | 2.1685 | 2.1685 |
| (0.019, −0.039, 0.487) | 0.3086 | 0.3090 | 2.1699 | 2.1701 |
| (−0.047, −0.024, −0.452) | 0.3064 | 0.3062 | 2.1692 | 2.1689 |
| (0.038, −0.102, −0.412) | 0.3096 | 0.3114 | 2.1762 | 2.1776 |
| (0.159, 0.257, −0.018) | 0.2675 | 0.2674 | 2.1726 | 2.1728 |
| (0.185, 0.211, −0.013) | 0.2717 | 0.2706 | 2.1731 | 2.1729 |
| (0.12, 0.226, 0.048) | 0.2796 | 0.2732 | 2.1717 | 2.1712 |
| (0.205, 0.148, 0.088) | 0.2774 | 0.2754 | 2.1777 | 2.1779 |
| (0.159, 0.257, 0.232) | 0.2562 | 0.2562 | 2.1717 | 2.1719 |
| (0.185, 0.211, 0.237) | 0.2592 | 0.2594 | 2.1721 | 2.1719 |
| (0.12, 0.226, 0.298) | 0.2672 | 0.2616 | 2.1715 | 2.1711 |
| (0.205, 0.148, 0.338) | 0.2633 | 0.2635 | 2.1779 | 2.1780 |
| (0.326, −0.493, −0.268) | 0.3251 | 0.3253 | 2.1826 | 2.1829 |
| (0.352, 0.461, −0.263) | 0.3230 | 0.3222 | 2.1778 | 2.1764 |
| (0.286, 0.476, −0.202) | 0.3188 | 0.3188 | 2.1823 | 2.1821 |
| (0.371, 0.398, −0.162) | 0.3187 | 0.3181 | 2.1766 | 2.1739 |
| (0.326, −0.243, −0.018) | 0.3255 | 0.3255 | 2.2249 | 2.2242 |
| (0.352, −0.289, −0.013) | 0.3272 | 0.3276 | 2.2123 | 2.2145 |
| (0.286, −0.274, 0.048) | 0.3258 | 0.3260 | 2.2226 | 2.2227 |
| (0.371, −0.352, 0.088) | 0.3264 | 0.3266 | 2.1974 | 2.2005 |
| (0.326, −0.243, −0.268) | 0.3246 | 0.3244 | 2.2249 | 2.2242 |
| (0.352, −0.289, −0.263) | 0.3269 | 0.3275 | 2.2124 | 2.2146 |
| (0.286, −0.274, −0.202) | 0.3285 | 0.3294 | 2.2229 | 2.2230 |
| (0.371, −0.352, −0.162) | 0.3303 | 0.3317 | 2.1975 | 2.2006 |
| (0.493, −0.493, −0.018) | 0.3297 | 0.3297 | 2.1753 | 2.1753 |
| (−0.481, 0.461, −0.013) | 0.3295 | 0.3297 | 2.1764 | 2.1765 |
| (0.453, 0.476, 0.048) | 0.3279 | 0.3282 | 2.1752 | 2.1745 |
| (−0.462, 0.398, 0.088) | 0.3288 | 0.3301 | 2.1822 | 2.1828 |
| (0.493, −0.493, 0.232) | 0.3266 | 0.3266 | 2.1757 | 2.1757 |
| (−0.481, 0.461, 0.237) | 0.3275 | 0.3278 | 2.1768 | 2.1768 |
| (0.453, 0.476, 0.298) | 0.3225 | 0.3228 | 2.1757 | 2.1751 |
| (−0.462, 0.398, 0.338) | 0.3244 | 0.3252 | 2.1829 | 2.1834 |

Over all the bands, weighted by how near each level is to its edge, the root mean square miss is 1.9 meV. The series overshoots the calculated edges by 2 meV at most.

#### Valleys and band edges

A valley is a minimum of a band's distance from the gap. Minima with a barrier of under 15 meV between them count as one valley, which is placed at a point of symmetry if it holds one, and its depth is that of its lowest point. These lie within 0.3 eV of their edge. Copies are those that symmetry makes, less any that are joined in that way, and more copies or bands hold more carriers at the same energy. Each band here holds one electron to a cell, since the two spins are counted apart.

| Carriers | k | Depth (eV) | Copies | Bands |
| --- | --- | --- | --- | --- |
| holes | (0.5, 0.5, 0) | 0.000 | 1 | 1 |
| holes | (0.5, 0.5, 0.5) | 0.030 | 1 | 1 |
| holes | (0.5, 0.5, 0) | 0.046 | 1 | 1 |
| holes | (0.5, 0.5, 0.5) | 0.086 | 1 | 1 |
| holes | (0.5, 0, 0.5) | 0.089 | 1 | 1 |
| holes | (0.5, 0, 0.5) | 0.114 | 1 | 1 |
| holes | (0.5, 0, 0.5) | 0.173 | 1 | 1 |
| holes | (0, 0, 0.5) | 0.253 | 1 | 1 |
| electrons | (0, 0, 0) | 0.000 | 1 | 1 |
| electrons | (0.5, 0.5, 0) | 0.073 | 1 | 1 |
| electrons | (0.104, −0.278, −0.056) | 0.149 | 2 | 1 |
| electrons | (0.5, 0, 0.5) | 0.225 | 1 | 1 |

The highest valence band is 0.09 eV wide among the calculated points, and the lowest conduction band 0.08 eV.

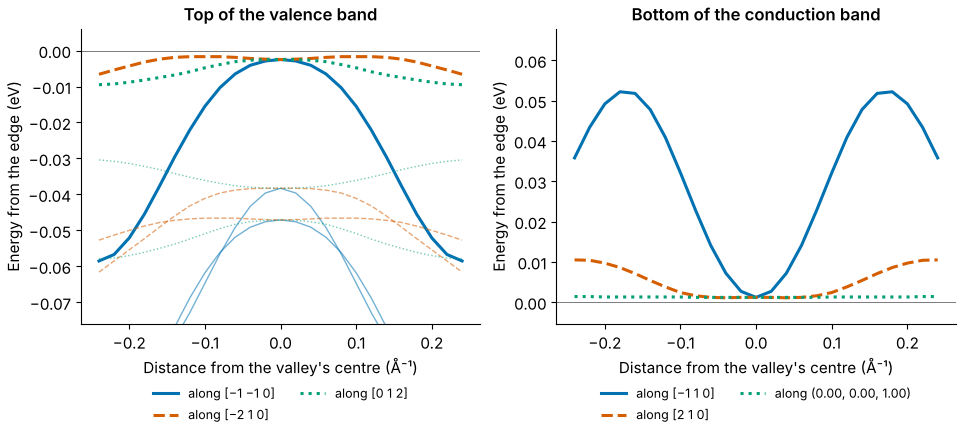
The interpolated bands of ordering F2-3 of AlCrGaAgBr8O (F2) near each edge, in r²SCAN+U, along the three principal axes of that side's conductivity. Thick lines are the band at the edge, and thin ones any of the next three that come into view. The two panels have their own scales.

The band at the holes' edge, in eV from that edge, through k = (0.5, 0.5, 0):

| Distance (Å⁻¹) | Along [−1 −1 0] | Along [−2 1 0] | Along [0 1 2] |
| --- | --- | --- | --- |
| −0.24 | −0.0585 | −0.0066 | −0.0095 |
| −0.22 | −0.0567 | −0.0054 | −0.0093 |
| −0.20 | −0.0521 | −0.0043 | −0.0088 |
| −0.18 | −0.0455 | −0.0032 | −0.0082 |
| −0.16 | −0.0377 | −0.0024 | −0.0075 |
| −0.14 | −0.0296 | −0.0019 | −0.0068 |
| −0.12 | −0.0221 | −0.0017 | −0.0059 |
| −0.10 | −0.0155 | −0.0017 | −0.0048 |
| −0.08 | −0.0103 | −0.0017 | −0.0039 |
| −0.06 | −0.0065 | −0.0019 | −0.0031 |
| −0.04 | −0.0041 | −0.0022 | −0.0027 |
| −0.02 | −0.0029 | −0.0024 | −0.0025 |
| 0.00 | −0.0025 | −0.0025 | −0.0025 |
| 0.02 | −0.0029 | −0.0024 | −0.0025 |
| 0.04 | −0.0041 | −0.0022 | −0.0027 |
| 0.06 | −0.0065 | −0.0019 | −0.0031 |
| 0.08 | −0.0103 | −0.0017 | −0.0039 |
| 0.10 | −0.0155 | −0.0017 | −0.0048 |
| 0.12 | −0.0221 | −0.0017 | −0.0059 |
| 0.14 | −0.0296 | −0.0019 | −0.0068 |
| 0.16 | −0.0377 | −0.0024 | −0.0075 |
| 0.18 | −0.0455 | −0.0032 | −0.0082 |
| 0.20 | −0.0521 | −0.0043 | −0.0088 |
| 0.22 | −0.0567 | −0.0054 | −0.0093 |
| 0.24 | −0.0585 | −0.0066 | −0.0095 |

Its rise is its mean move away from the gap at ±0.04 Å⁻¹, and a parabola has m/mₑ = 3.81 eV Å² × k² over that rise. These masses are the fitted series' at this one point, and the next section's average over all the warm carriers. A rise that is smaller than the fit's miss of 1.9 meV gives only a rough one.

| Along | Rise (meV) | Mass (mₑ) |
| --- | --- | --- |
| [−1 −1 0] | 1.60 | 3.8 |
| [−2 1 0] | −0.30 | bends towards the gap |
| [0 1 2] | 0.20 | flat |

The band at the electrons' edge, in eV from that edge, through k = (0, 0, 0):

| Distance (Å⁻¹) | Along [−1 1 0] | Along [2 1 0] | Along (0.00, 0.00, 1.00) |
| --- | --- | --- | --- |
| −0.24 | 0.0358 | 0.0105 | 0.0014 |
| −0.22 | 0.0434 | 0.0104 | 0.0014 |
| −0.20 | 0.0492 | 0.0097 | 0.0013 |
| −0.18 | 0.0522 | 0.0086 | 0.0013 |
| −0.16 | 0.0518 | 0.0071 | 0.0013 |
| −0.14 | 0.0478 | 0.0054 | 0.0013 |
| −0.12 | 0.0409 | 0.0038 | 0.0013 |
| −0.10 | 0.0321 | 0.0024 | 0.0013 |
| −0.08 | 0.0228 | 0.0016 | 0.0012 |
| −0.06 | 0.0141 | 0.0012 | 0.0012 |
| −0.04 | 0.0072 | 0.0011 | 0.0012 |
| −0.02 | 0.0027 | 0.0012 | 0.0012 |
| 0.00 | 0.0012 | 0.0012 | 0.0012 |
| 0.02 | 0.0027 | 0.0012 | 0.0012 |
| 0.04 | 0.0072 | 0.0011 | 0.0012 |
| 0.06 | 0.0141 | 0.0012 | 0.0012 |
| 0.08 | 0.0228 | 0.0016 | 0.0012 |
| 0.10 | 0.0321 | 0.0024 | 0.0013 |
| 0.12 | 0.0409 | 0.0038 | 0.0013 |
| 0.14 | 0.0478 | 0.0054 | 0.0013 |
| 0.16 | 0.0518 | 0.0071 | 0.0013 |
| 0.18 | 0.0522 | 0.0086 | 0.0013 |
| 0.20 | 0.0492 | 0.0097 | 0.0013 |
| 0.22 | 0.0434 | 0.0104 | 0.0014 |
| 0.24 | 0.0358 | 0.0105 | 0.0014 |

Its rises and masses are found in the same way.

| Along | Rise (meV) | Mass (mₑ) |
| --- | --- | --- |
| [−1 1 0] | 6.00 | 1.0 |
| [2 1 0] | −0.10 | flat |
| (0.00, 0.00, 1.00) | 0.00 | flat |

#### Effective masses

The mass that counts for conduction averages over every valley and band that the carriers occupy. With one time τ between collisions, σ = ne²τ/m, so the calculated σ/τ and n give the tensor 1/m without any knowledge of τ.

For holes at 300 K, BoltzTraP2 returned these densities and conductivities, with σ/τ in 10¹⁶ S/(m s):

| Fermi level into the band (eV) | Holes per cm³ | xx | xy | xz | yy | yz | zz |
| --- | --- | --- | --- | --- | --- | --- | --- |
| −0.260 | 1.45×10¹⁶ | 0.0042 | 0.0052 | −0.0001 | 0.0107 | −0.0002 | 0.0007 |
| −0.240 | 3.14×10¹⁶ | 0.0091 | 0.0113 | −0.0001 | 0.0231 | −0.0005 | 0.0016 |
| −0.220 | 6.81×10¹⁶ | 0.0197 | 0.0246 | −0.0003 | 0.0501 | −0.0011 | 0.0035 |
| −0.200 | 1.48×10¹⁷ | 0.0426 | 0.0533 | −0.0007 | 0.1086 | −0.0023 | 0.0076 |
| −0.180 | 3.20×10¹⁷ | 0.0923 | 0.1154 | −0.0015 | 0.2353 | −0.0051 | 0.0165 |
| −0.160 | 6.93×10¹⁷ | 0.2000 | 0.2501 | −0.0033 | 0.5097 | −0.0110 | 0.0358 |
| −0.140 | 1.50×10¹⁸ | 0.4330 | 0.5414 | −0.0071 | 1.1033 | −0.0237 | 0.0775 |
| −0.120 | 3.25×10¹⁸ | 0.9361 | 1.1701 | −0.0152 | 2.3846 | −0.0513 | 0.1676 |
| −0.100 | 7.01×10¹⁸ | 2.0177 | 2.5207 | −0.0325 | 5.1361 | −0.1101 | 0.3612 |
| −0.080 | 1.51×10¹⁹ | 4.3204 | 5.3918 | −0.0682 | 10.9828 | −0.2343 | 0.7730 |
| −0.060 | 3.20×10¹⁹ | 9.1265 | 11.3637 | −0.1379 | 23.1324 | −0.4883 | 1.6317 |
| −0.040 | 6.66×10¹⁹ | 18.7610 | 23.2467 | −0.2593 | 47.2684 | −0.9778 | 3.3521 |

Between those rows, the 1.0×10¹⁷ holes per cm³ of a net doping of 10¹⁷ have this σ/τ, in the same unit:

```
    0.028858     0.036086    -0.000473
    0.036086     0.073548    -0.001584
   -0.000473    -0.001584     0.005169
```

Dividing by ne²/mₑ = 0.2818, also in that unit, gives 1/m in 1/mₑ:

```
    0.10241     0.12806    -0.00168
    0.12806     0.26100    -0.00562
   -0.00168    -0.00562     0.01834
```

Its principal masses are 3.0 along [1 1 0], over 30 along [2 −1 0] and over 30 along [0 1 2]. The conductivity mass of grains side by side is their harmonic mean, 7.86 mₑ. The Fermi level lies 0.210 eV from the edge, inside the gap, where one parabolic band of free electrons would hold 7.42×10¹⁵ per cm³. The density-of-states mass is therefore (1.00×10¹⁷/7.42×10¹⁵)^(2/3) = 5.66 mₑ.

With four different tenths of the k-points left out of the fit, though never the two at the edges, the conductivity mass is 7.952, 7.722, 7.662 and 7.812. Its largest change, 0.20 mₑ, is taken as the error from the sampling.

For electrons at 300 K, BoltzTraP2 returned these densities and conductivities, with σ/τ in 10¹⁶ S/(m s):

| Fermi level into the band (eV) | Electrons per cm³ | xx | xy | xz | yy | yz | zz |
| --- | --- | --- | --- | --- | --- | --- | --- |
| −0.255 | 1.42×10¹⁶ | 0.0080 | −0.0090 | 0.0000 | 0.0119 | 0.0000 | 0.0000 |
| −0.235 | 3.07×10¹⁶ | 0.0173 | −0.0195 | 0.0000 | 0.0258 | 0.0000 | 0.0000 |
| −0.215 | 6.66×10¹⁶ | 0.0375 | −0.0423 | 0.0000 | 0.0560 | 0.0000 | 0.0001 |
| −0.195 | 1.44×10¹⁷ | 0.0813 | −0.0917 | 0.0000 | 0.1213 | 0.0000 | 0.0002 |
| −0.175 | 3.13×10¹⁷ | 0.1761 | −0.1986 | −0.0001 | 0.2629 | 0.0000 | 0.0004 |
| −0.155 | 6.78×10¹⁷ | 0.3814 | −0.4300 | −0.0002 | 0.5692 | 0.0000 | 0.0009 |
| −0.135 | 1.47×10¹⁸ | 0.8248 | −0.9300 | −0.0004 | 1.2312 | −0.0001 | 0.0020 |
| −0.115 | 3.17×10¹⁸ | 1.7789 | −2.0059 | −0.0009 | 2.6561 | −0.0001 | 0.0044 |
| −0.095 | 6.82×10¹⁸ | 3.8144 | −4.3020 | −0.0020 | 5.6985 | −0.0002 | 0.0094 |
| −0.075 | 1.46×10¹⁹ | 8.0788 | −9.1160 | −0.0042 | 12.0842 | −0.0004 | 0.0198 |
| −0.055 | 3.06×10¹⁹ | 16.6825 | −18.8416 | −0.0086 | 25.0161 | −0.0007 | 0.0403 |
| −0.035 | 6.21×10¹⁹ | 32.7822 | −37.0865 | −0.0166 | 49.3949 | −0.0006 | 0.0771 |

Between those rows, the 1.0×10¹⁷ electrons per cm³ of a net doping of 10¹⁷ have this σ/τ, in the same unit:

```
    0.056319    -0.063493    -0.000029
   -0.063493     0.084047    -0.000004
   -0.000029    -0.000004     0.000140
```

Dividing by ne²/mₑ = 0.2818, also in that unit, gives 1/m in 1/mₑ:

```
    0.19986    -0.22532    -0.00010
   -0.22532     0.29826    -0.00001
   -0.00010    -0.00001     0.00050
```

Its principal masses are 2.1 along [−1 1 0], over 30 along [2 1 0] and over 30 along (0.00, 0.00, 1.00). The conductivity mass of grains side by side is their harmonic mean, 6.02 mₑ. The Fermi level lies 0.204 eV from the edge, inside the gap, where one parabolic band of free electrons would hold 9.28×10¹⁵ per cm³. The density-of-states mass is therefore (1.00×10¹⁷/9.28×10¹⁵)^(2/3) = 4.88 mₑ.

With four different tenths of the k-points left out of the fit, though never the two at the edges, the conductivity mass is 6.321, 6.138, 6.034 and 5.994. Its largest change, 0.30 mₑ, is taken as the error from the sampling. BoltzTraP2's four fits and sums, for both carriers, took 11 s on 4 CPUs (AMD EPYC).

Hotter carriers reach further from the edge, where a band is no longer a parabola and other valleys begin:

| Carriers | T (K) | Lightest | Middle | Heaviest | Conductivity mass | Density-of-states mass |
| --- | --- | --- | --- | --- | --- | --- |
| holes | 300 | 3.01 | over 30 | over 30 | 7.86 | 5.66 |
| holes | 600 | 5.81 | over 30 | over 30 | 14.7 | 5.39 |
| holes | 900 | 8.92 | over 30 | over 30 | 22.0 | 5.02 |
| electrons | 300 | 2.08 | over 30 | over 30 | 6.02 | 4.88 |
| electrons | 600 | 3.62 | over 30 | over 30 | 10.3 | 3.70 |
| electrons | 900 | 5.24 | over 30 | over 30 | 14.8 | 3.13 |

#### The undoped crystal

A band holds carriers as N = 2(m kT/2πħ²)^(3/2) levels at its edge would, with m the density-of-states mass above. Heat then excites nᵢ = √(N_c N_v) exp(−E_g/2kT) of each kind. The gap is 1.835 eV, as these bands have it, and is kept at its value for atoms at rest.

| T (K) | N_c (per cm³) | N_v (per cm³) | E_g/2kT | nᵢ (per cm³) | Fermi level above the valence top (eV) |
| --- | --- | --- | --- | --- | --- |
| 300 | 2.70×10²⁰ | 3.38×10²⁰ | 35.49 | 1.17×10⁵ | 0.920 |
| 600 | 5.05×10²⁰ | 8.88×10²⁰ | 17.74 | 1.32×10¹³ | 0.932 |
| 900 | 7.21×10²⁰ | 1.47×10²¹ | 11.83 | 7.50×10¹⁵ | 0.945 |

### The polymorph's means

Each ordering counts by the share that it stands for at 300 K, among those that have the value.

| Ordering | Share | Holes' mass | Electrons' mass |
| --- | --- | --- | --- |
| F2-1 | 0.031 | 6.68 | 4.16 |
| F2-15 | 0.479 | 7.80 | 4.03 |
| F2-3 | 0.347 | 7.86 | 6.02 |
| Mean | 0.857 | 7.79 | 4.84 |

#### Limits

A mass's error bar is its largest change when a tenth of the k-points is left out of the fit. That covers the sampling alone, and not the functional or the model. Two of the holes' bands meet within 0.1 eV of the edge. The series rounds such a crossing, which can move the mass by more than its error bar. Spin–orbit coupling is left out of F2-1, F2-15 and F2-3, though heavy elements make up much of a band edge in the run that relaxed the cell, so that side's mass is uncertain. U − J is 2.3 eV on Cr d, as fixed by matching HSE06's moment in this compound. For F2-1: The moments were started parallel, as in the lowest of the calculated orders that fit this cell, and the cell ended with 6.0 μB. That state is kept at every temperature. That parts the two spins' edges by 44 meV for holes and over 1.2 eV for electrons. For F2-15: The moments were started parallel, which needn't be the lowest order, and the cell ended with 12.0 μB. That state is kept at every temperature. That parts the two spins' edges by 46 meV for holes and over 1.2 eV for electrons. For F2-3: The moments were started parallel, which needn't be the lowest order, and the cell ended with 12.0 μB. That state is kept at every temperature. That parts the two spins' edges by 45 meV for holes and over 1.2 eV for electrons. Once heat disorders the moments both spins would count alike, which can double a band's effective density of states and add up to (k/e) ln 2 to the size of its Seebeck coefficient. Any open shell's filling is the one in which the run settled, and wasn't compared with others. No Boltzmann mobility is given. Moments that heat has disordered would scatter the carriers and change their bands, which this calculation leaves out. Whether the crystal can be doped is a question for its defects.

## Thermoelectric transport

The bands are VASP's, in r²SCAN, with a Hubbard U where the polymorph has one.

### Thermoelectric transport in AlCrGaAgBr8O (F2)

The values are means over the orderings F2-1 (3%), F2-15 (48%) and F2-3 (35%), by the shares that they stand for at 300 K. The other 14% of the polymorph is left out, and may differ. Each is treated as a perfect crystal, so the scattering by disorder among them is left out. The bands, and any rates of scattering, are those of the calculation of the carriers.

### Ordering F2-1

#### From the bands alone

The Seebeck coefficient S is the mean entropy that a carrier takes with it, over its charge. It depends on how the time between collisions changes with energy, and not on its size, so with few carriers, all of one kind, the bands nearly settle it. Rigid bands are filled to each doping. Two simple models show how much it hangs on the scattering: one time for all carriers, and a rate in proportion to the density of states, as sound waves give. σ/τ is the conductivity for each second of that one time. A mean S is tr(σS)/tr σ, in which each direction counts by its conductivity, so off-diagonal terms can put it outside the three entries shown. The second model's rate can turn the sign of S, which is that model's doing and no prediction. Where heat excites about as many carriers as the doping gives, electrons and holes cancel in S, which then hangs on the gap and on the ratio of their times.

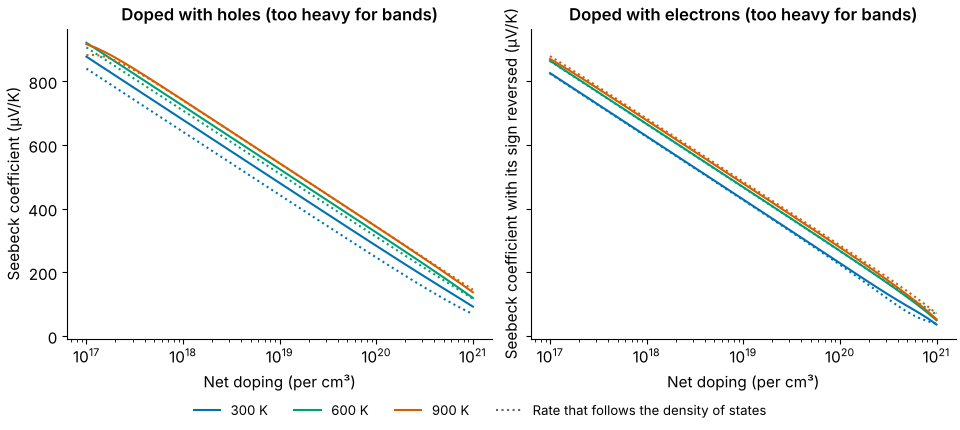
The Seebeck coefficient of ordering F2-1 of AlCrGaAgBr8O (F2) from its bands alone, for grains side by side. Solid lines give every carrier the same time between collisions, and dotted ones a rate of scattering in proportion to the density of states. Where the carriers are too heavy for bands, the values are only formal.

With holes, which are too heavy for band transport, so that these are formal values, BoltzTraP2's sums give the following, with S in μV/K:

| T (K) | Net doping per cm³ | Fermi level into the band (eV) | S xx | S yy | S zz | Mean S | Mean S in the second model | σ/τ (S/(m s)) |
| --- | --- | --- | --- | --- | --- | --- | --- | --- |
| 300 | 10¹⁷ | −0.210 | +881 | +874 | +851 | +878 | +840 | 4.22×10¹⁴ |
| 300 | 3×10¹⁷ | −0.182 | +787 | +779 | +756 | +783 | +746 | 1.27×10¹⁵ |
| 300 | 10¹⁸ | −0.151 | +683 | +675 | +653 | +679 | +642 | 4.22×10¹⁵ |
| 300 | 3×10¹⁸ | −0.122 | +588 | +581 | +558 | +585 | +547 | 1.27×10¹⁶ |
| 300 | 10¹⁹ | −0.091 | +485 | +477 | +455 | +481 | +444 | 4.21×10¹⁶ |
| 300 | 3×10¹⁹ | −0.062 | +390 | +382 | +361 | +387 | +349 | 1.26×10¹⁷ |
| 300 | 10²⁰ | −0.029 | +287 | +279 | +259 | +284 | +247 | 4.13×10¹⁷ |
| 300 | 3×10²⁰ | +0.005 | +194 | +185 | +172 | +192 | +157 | 1.19×10¹⁸ |
| 300 | 10²¹ | +0.055 | +94 | +83 | +80 | +93 | +69 | 3.38×10¹⁸ |
| 600 | 10¹⁷ | −0.470 | +923 | +924 | +907 | +922 | +907 | 2.90×10¹⁴ |
| 600 | 3×10¹⁷ | −0.413 | +828 | +830 | +812 | +827 | +812 | 8.70×10¹⁴ |
| 600 | 10¹⁸ | −0.351 | +724 | +726 | +708 | +723 | +708 | 2.90×10¹⁵ |
| 600 | 3×10¹⁸ | −0.294 | +630 | +631 | +614 | +628 | +614 | 8.70×10¹⁵ |
| 600 | 10¹⁹ | −0.232 | +526 | +527 | +510 | +525 | +510 | 2.90×10¹⁶ |
| 600 | 3×10¹⁹ | −0.175 | +431 | +433 | +415 | +430 | +416 | 8.65×10¹⁶ |
| 600 | 10²⁰ | −0.111 | +327 | +329 | +311 | +326 | +312 | 2.84×10¹⁷ |
| 600 | 3×10²⁰ | −0.050 | +230 | +234 | +216 | +230 | +218 | 8.20×10¹⁷ |
| 600 | 10²¹ | +0.029 | +120 | +130 | +108 | +120 | +118 | 2.35×10¹⁸ |
| 900 | 10¹⁷ | −0.743 | +935 | +659 | +930 | +917 | +883 | 2.15×10¹⁴ |
| 900 | 3×10¹⁷ | −0.659 | +844 | +838 | +835 | +843 | +838 | 6.37×10¹⁴ |
| 900 | 10¹⁸ | −0.565 | +740 | +770 | +732 | +741 | +740 | 2.12×10¹⁵ |
| 900 | 3×10¹⁸ | −0.480 | +646 | +679 | +637 | +647 | +646 | 6.36×10¹⁵ |
| 900 | 10¹⁹ | −0.386 | +542 | +576 | +533 | +543 | +543 | 2.12×10¹⁶ |
| 900 | 3×10¹⁹ | −0.301 | +447 | +481 | +438 | +448 | +448 | 6.33×10¹⁶ |
| 900 | 10²⁰ | −0.206 | +343 | +378 | +334 | +344 | +344 | 2.08×10¹⁷ |
| 900 | 3×10²⁰ | −0.116 | +246 | +284 | +238 | +248 | +250 | 6.02×10¹⁷ |
| 900 | 10²¹ | −0.007 | +135 | +188 | +130 | +138 | +146 | 1.75×10¹⁸ |

With four different tenths of the k-points left out of the fit, the mean S at 300 K and 10¹⁹ holes per cm³ is +481.1, +481.5, +481.7 and +480.9.

With electrons, which are too heavy for band transport, so that these are formal values, BoltzTraP2's sums give the following, with S in μV/K:

| T (K) | Net doping per cm³ | Fermi level into the band (eV) | S xx | S yy | S zz | Mean S | Mean S in the second model | σ/τ (S/(m s)) |
| --- | --- | --- | --- | --- | --- | --- | --- | --- |
| 300 | 10¹⁷ | −0.204 | −834 | −803 | −759 | −826 | −825 | 6.78×10¹⁴ |
| 300 | 3×10¹⁷ | −0.175 | −739 | −709 | −664 | −731 | −730 | 2.03×10¹⁵ |
| 300 | 10¹⁸ | −0.144 | −635 | −605 | −561 | −628 | −626 | 6.78×10¹⁵ |
| 300 | 3×10¹⁸ | −0.116 | −541 | −510 | −466 | −533 | −531 | 2.03×10¹⁶ |
| 300 | 10¹⁹ | −0.084 | −437 | −407 | −362 | −429 | −427 | 6.76×10¹⁶ |
| 300 | 3×10¹⁹ | −0.055 | −341 | −312 | −268 | −334 | −332 | 2.02×10¹⁷ |
| 300 | 10²⁰ | −0.020 | −236 | −210 | −165 | −230 | −224 | 6.62×10¹⁷ |
| 300 | 3×10²⁰ | +0.021 | −138 | −121 | −87 | −135 | −121 | 1.88×10¹⁸ |
| 300 | 10²¹ | +0.100 | −48 | −35 | −72 | −37 | −39 | 4.98×10¹⁸ |
| 600 | 10¹⁷ | −0.441 | −874 | −854 | −842 | −865 | −864 | 5.45×10¹⁴ |
| 600 | 3×10¹⁷ | −0.385 | −779 | −760 | −748 | −770 | −769 | 1.63×10¹⁵ |
| 600 | 10¹⁸ | −0.322 | −675 | −656 | −644 | −666 | −666 | 5.44×10¹⁵ |
| 600 | 3×10¹⁸ | −0.265 | −581 | −561 | −549 | −572 | −571 | 1.63×10¹⁶ |
| 600 | 10¹⁹ | −0.203 | −477 | −457 | −446 | −468 | −467 | 5.43×10¹⁶ |
| 600 | 3×10¹⁹ | −0.145 | −382 | −363 | −352 | −373 | −372 | 1.62×10¹⁷ |
| 600 | 10²⁰ | −0.079 | −277 | −258 | −251 | −268 | −267 | 5.31×10¹⁷ |
| 600 | 3×10²⁰ | −0.011 | −180 | −162 | −165 | −170 | −171 | 1.50×10¹⁸ |
| 600 | 10²¹ | +0.096 | −68 | −46 | −74 | −50 | −68 | 3.84×10¹⁸ |
| 900 | 10¹⁷ | −0.691 | −693 | −869 | −222 | −871 | −880 | 4.41×10¹⁴ |
| 900 | 3×10¹⁷ | −0.606 | −770 | −775 | −693 | −781 | −787 | 1.32×10¹⁵ |
| 900 | 10¹⁸ | −0.512 | −688 | −672 | −680 | −678 | −684 | 4.38×10¹⁵ |
| 900 | 3×10¹⁸ | −0.427 | −595 | −577 | −594 | −583 | −589 | 1.31×10¹⁶ |
| 900 | 10¹⁹ | −0.333 | −492 | −473 | −492 | −479 | −485 | 4.37×10¹⁶ |
| 900 | 3×10¹⁹ | −0.247 | −397 | −378 | −397 | −384 | −390 | 1.30×10¹⁷ |
| 900 | 10²⁰ | −0.150 | −292 | −273 | −295 | −279 | −285 | 4.26×10¹⁷ |
| 900 | 3×10²⁰ | −0.053 | −194 | −174 | −205 | −179 | −188 | 1.20×10¹⁸ |
| 900 | 10²¹ | +0.087 | −75 | −51 | −113 | −53 | −71 | 3.04×10¹⁸ |

With four different tenths of the k-points left out of the fit, the mean S at 300 K and 10¹⁹ electrons per cm³ is −429.4, −429.2, −429.3 and −429.4.

### Ordering F2-15

#### From the bands alone

The Seebeck coefficient S is the mean entropy that a carrier takes with it, over its charge. It depends on how the time between collisions changes with energy, and not on its size, so with few carriers, all of one kind, the bands nearly settle it. Rigid bands are filled to each doping. Two simple models show how much it hangs on the scattering: one time for all carriers, and a rate in proportion to the density of states, as sound waves give. σ/τ is the conductivity for each second of that one time. A mean S is tr(σS)/tr σ, in which each direction counts by its conductivity, so off-diagonal terms can put it outside the three entries shown. The second model's rate can turn the sign of S, which is that model's doing and no prediction. Where heat excites about as many carriers as the doping gives, electrons and holes cancel in S, which then hangs on the gap and on the ratio of their times.

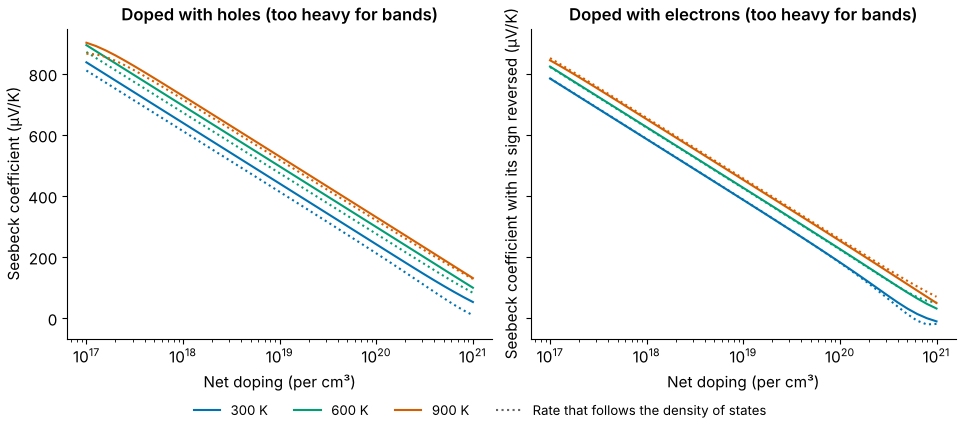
The Seebeck coefficient of ordering F2-15 of AlCrGaAgBr8O (F2) from its bands alone, for grains side by side. Solid lines give every carrier the same time between collisions, and dotted ones a rate of scattering in proportion to the density of states. Where the carriers are too heavy for bands, the values are only formal.

With holes, which are too heavy for band transport, so that these are formal values, BoltzTraP2's sums give the following, with S in μV/K:

| T (K) | Net doping per cm³ | Fermi level into the band (eV) | S xx | S yy | S zz | Mean S | Mean S in the second model | σ/τ (S/(m s)) |
| --- | --- | --- | --- | --- | --- | --- | --- | --- |
| 300 | 10¹⁷ | −0.210 | +873 | +832 | +886 | +837 | +811 | 3.61×10¹⁴ |
| 300 | 3×10¹⁷ | −0.181 | +779 | +737 | +792 | +743 | +716 | 1.08×10¹⁵ |
| 300 | 10¹⁸ | −0.150 | +675 | +633 | +688 | +639 | +612 | 3.61×10¹⁵ |
| 300 | 3×10¹⁸ | −0.122 | +580 | +539 | +593 | +544 | +517 | 1.08×10¹⁶ |
| 300 | 10¹⁹ | −0.090 | +477 | +435 | +490 | +440 | +413 | 3.59×10¹⁶ |
| 300 | 3×10¹⁹ | −0.061 | +382 | +340 | +396 | +346 | +318 | 1.07×10¹⁷ |
| 300 | 10²⁰ | −0.028 | +279 | +237 | +295 | +242 | +212 | 3.42×10¹⁷ |
| 300 | 3×10²⁰ | +0.007 | +185 | +145 | +206 | +147 | +112 | 9.10×10¹⁷ |
| 300 | 10²¹ | +0.058 | +80 | +54 | +105 | +53 | +9 | 1.96×10¹⁸ |
| 600 | 10¹⁷ | −0.469 | +917 | +895 | +937 | +894 | +871 | 1.90×10¹⁴ |
| 600 | 3×10¹⁷ | −0.412 | +822 | +800 | +843 | +799 | +777 | 5.69×10¹⁴ |
| 600 | 10¹⁸ | −0.350 | +718 | +696 | +739 | +695 | +673 | 1.90×10¹⁵ |
| 600 | 3×10¹⁸ | −0.293 | +623 | +602 | +644 | +601 | +578 | 5.68×10¹⁵ |
| 600 | 10¹⁹ | −0.230 | +520 | +498 | +540 | +497 | +474 | 1.89×10¹⁶ |
| 600 | 3×10¹⁹ | −0.173 | +425 | +403 | +446 | +402 | +380 | 5.62×10¹⁶ |
| 600 | 10²⁰ | −0.109 | +321 | +299 | +342 | +298 | +276 | 1.82×10¹⁷ |
| 600 | 3×10²⁰ | −0.048 | +225 | +205 | +246 | +203 | +181 | 5.05×10¹⁷ |
| 600 | 10²¹ | +0.030 | +116 | +102 | +138 | +99 | +83 | 1.28×10¹⁸ |
| 900 | 10¹⁷ | −0.742 | +862 | +866 | +959 | +902 | +866 | 1.27×10¹⁴ |
| 900 | 3×10¹⁷ | −0.657 | +842 | +828 | +865 | +828 | +815 | 3.76×10¹⁴ |
| 900 | 10¹⁸ | −0.564 | +747 | +731 | +762 | +727 | +716 | 1.25×10¹⁵ |
| 900 | 3×10¹⁸ | −0.479 | +653 | +637 | +667 | +633 | +622 | 3.75×10¹⁵ |
| 900 | 10¹⁹ | −0.385 | +550 | +534 | +563 | +529 | +518 | 1.25×10¹⁶ |
| 900 | 3×10¹⁹ | −0.300 | +455 | +439 | +468 | +434 | +423 | 3.72×10¹⁶ |
| 900 | 10²⁰ | −0.205 | +351 | +335 | +364 | +330 | +320 | 1.21×10¹⁷ |
| 900 | 3×10²⁰ | −0.115 | +256 | +241 | +269 | +235 | +226 | 3.44×10¹⁷ |
| 900 | 10²¹ | −0.006 | +151 | +138 | +162 | +131 | +128 | 9.43×10¹⁷ |

With four different tenths of the k-points left out of the fit, the mean S at 300 K and 10¹⁹ holes per cm³ is +436.8, +437.6, +436.3 and +439.3.

With electrons, which are too heavy for band transport, so that these are formal values, BoltzTraP2's sums give the following, with S in μV/K:

| T (K) | Net doping per cm³ | Fermi level into the band (eV) | S xx | S yy | S zz | Mean S | Mean S in the second model | σ/τ (S/(m s)) |
| --- | --- | --- | --- | --- | --- | --- | --- | --- |
| 300 | 10¹⁷ | −0.200 | −812 | −815 | −793 | −784 | −785 | 6.99×10¹⁴ |
| 300 | 3×10¹⁷ | −0.172 | −717 | −720 | −699 | −690 | −690 | 2.10×10¹⁵ |
| 300 | 10¹⁸ | −0.141 | −613 | −616 | −595 | −586 | −587 | 6.98×10¹⁵ |
| 300 | 3×10¹⁸ | −0.112 | −519 | −522 | −500 | −491 | −492 | 2.09×10¹⁶ |
| 300 | 10¹⁹ | −0.081 | −415 | −418 | −397 | −387 | −387 | 6.93×10¹⁶ |
| 300 | 3×10¹⁹ | −0.051 | −321 | −323 | −304 | −291 | −291 | 2.05×10¹⁷ |
| 300 | 10²⁰ | −0.016 | −219 | −218 | −208 | −183 | −181 | 6.40×10¹⁷ |
| 300 | 3×10²⁰ | +0.026 | −129 | −118 | −141 | −78 | −69 | 1.52×10¹⁸ |
| 300 | 10²¹ | +0.104 | −18 | −3 | −48 | +11 | +19 | 1.90×10¹⁸ |
| 600 | 10¹⁷ | −0.437 | −858 | −849 | −865 | −824 | −822 | 3.97×10¹⁴ |
| 600 | 3×10¹⁷ | −0.380 | −763 | −754 | −770 | −729 | −727 | 1.19×10¹⁵ |
| 600 | 10¹⁸ | −0.318 | −660 | −651 | −667 | −625 | −624 | 3.97×10¹⁵ |
| 600 | 3×10¹⁸ | −0.261 | −565 | −556 | −572 | −530 | −529 | 1.19×10¹⁶ |
| 600 | 10¹⁹ | −0.199 | −461 | −452 | −468 | −426 | −425 | 3.94×10¹⁶ |
| 600 | 3×10¹⁹ | −0.141 | −366 | −357 | −374 | −331 | −330 | 1.16×10¹⁷ |
| 600 | 10²⁰ | −0.075 | −261 | −251 | −271 | −226 | −224 | 3.66×10¹⁷ |
| 600 | 3×10²⁰ | −0.007 | −162 | −151 | −177 | −129 | −128 | 9.25×10¹⁷ |
| 600 | 10²¹ | +0.099 | −46 | −38 | −57 | −31 | −50 | 1.69×10¹⁸ |
| 900 | 10¹⁷ | −0.687 | −859 | −848 | −755 | −844 | −851 | 2.74×10¹⁴ |
| 900 | 3×10¹⁷ | −0.602 | −775 | −768 | −774 | −754 | −759 | 8.16×10¹⁴ |
| 900 | 10¹⁸ | −0.508 | −673 | −665 | −684 | −651 | −656 | 2.72×10¹⁵ |
| 900 | 3×10¹⁸ | −0.423 | −578 | −571 | −591 | −556 | −561 | 8.14×10¹⁵ |
| 900 | 10¹⁹ | −0.329 | −474 | −467 | −487 | −453 | −457 | 2.70×10¹⁶ |
| 900 | 3×10¹⁹ | −0.243 | −379 | −372 | −392 | −358 | −362 | 8.01×10¹⁶ |
| 900 | 10²⁰ | −0.146 | −274 | −267 | −288 | −253 | −258 | 2.55×10¹⁷ |
| 900 | 3×10²⁰ | −0.049 | −175 | −168 | −190 | −156 | −164 | 6.73×10¹⁷ |
| 900 | 10²¹ | +0.091 | −55 | −52 | −71 | −49 | −70 | 1.45×10¹⁸ |

With four different tenths of the k-points left out of the fit, the mean S at 300 K and 10¹⁹ electrons per cm³ is −386.5, −386.5, −383.5 and −385.0.

### Ordering F2-3

#### From the bands alone

The Seebeck coefficient S is the mean entropy that a carrier takes with it, over its charge. It depends on how the time between collisions changes with energy, and not on its size, so with few carriers, all of one kind, the bands nearly settle it. Rigid bands are filled to each doping. Two simple models show how much it hangs on the scattering: one time for all carriers, and a rate in proportion to the density of states, as sound waves give. σ/τ is the conductivity for each second of that one time. A mean S is tr(σS)/tr σ, in which each direction counts by its conductivity, so off-diagonal terms can put it outside the three entries shown. The second model's rate can turn the sign of S, which is that model's doing and no prediction. Where heat excites about as many carriers as the doping gives, electrons and holes cancel in S, which then hangs on the gap and on the ratio of their times.

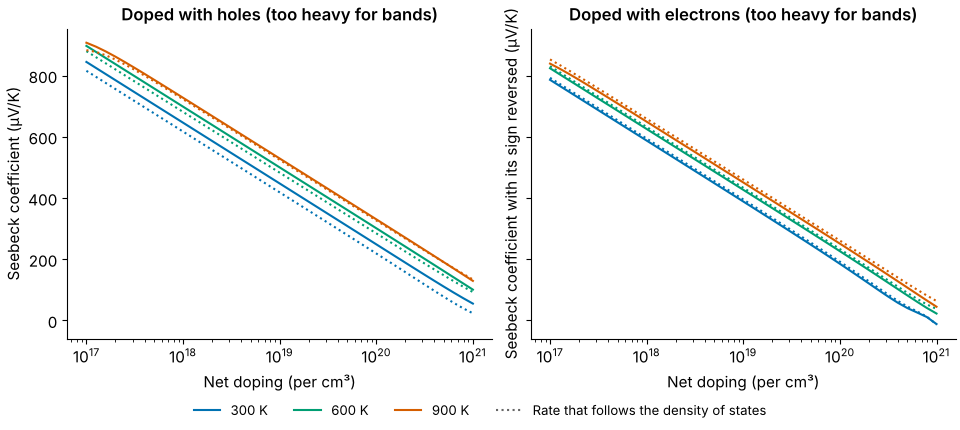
The Seebeck coefficient of ordering F2-3 of AlCrGaAgBr8O (F2) from its bands alone, for grains side by side. Solid lines give every carrier the same time between collisions, and dotted ones a rate of scattering in proportion to the density of states. Where the carriers are too heavy for bands, the values are only formal.

With holes, which are too heavy for band transport, so that these are formal values, BoltzTraP2's sums give the following, with S in μV/K:

| T (K) | Net doping per cm³ | Fermi level into the band (eV) | S xx | S yy | S zz | Mean S | Mean S in the second model | σ/τ (S/(m s)) |
| --- | --- | --- | --- | --- | --- | --- | --- | --- |
| 300 | 10¹⁷ | −0.210 | +874 | +840 | +866 | +845 | +816 | 3.59×10¹⁴ |
| 300 | 3×10¹⁷ | −0.182 | +779 | +745 | +772 | +750 | +721 | 1.08×10¹⁵ |
| 300 | 10¹⁸ | −0.151 | +675 | +642 | +668 | +646 | +617 | 3.58×10¹⁵ |
| 300 | 3×10¹⁸ | −0.122 | +581 | +547 | +573 | +551 | +522 | 1.07×10¹⁶ |
| 300 | 10¹⁹ | −0.091 | +477 | +443 | +470 | +448 | +419 | 3.57×10¹⁶ |
| 300 | 3×10¹⁹ | −0.062 | +382 | +349 | +376 | +353 | +324 | 1.06×10¹⁷ |
| 300 | 10²⁰ | −0.028 | +278 | +245 | +275 | +249 | +219 | 3.41×10¹⁷ |
| 300 | 3×10²⁰ | +0.006 | +183 | +152 | +186 | +154 | +122 | 9.17×10¹⁷ |
| 300 | 10²¹ | +0.056 | +76 | +56 | +87 | +55 | +23 | 2.03×10¹⁸ |
| 600 | 10¹⁷ | −0.470 | +915 | +898 | +918 | +897 | +880 | 1.92×10¹⁴ |
| 600 | 3×10¹⁷ | −0.413 | +820 | +803 | +823 | +802 | +785 | 5.76×10¹⁴ |
| 600 | 10¹⁸ | −0.351 | +717 | +700 | +720 | +699 | +681 | 1.92×10¹⁵ |
| 600 | 3×10¹⁸ | −0.294 | +622 | +605 | +625 | +604 | +587 | 5.76×10¹⁵ |
| 600 | 10¹⁹ | −0.232 | +518 | +501 | +521 | +500 | +483 | 1.91×10¹⁶ |
| 600 | 3×10¹⁹ | −0.175 | +423 | +406 | +427 | +405 | +388 | 5.70×10¹⁶ |
| 600 | 10²⁰ | −0.111 | +319 | +303 | +323 | +301 | +285 | 1.85×10¹⁷ |
| 600 | 3×10²⁰ | −0.049 | +223 | +208 | +227 | +206 | +191 | 5.16×10¹⁷ |
| 600 | 10²¹ | +0.029 | +115 | +104 | +119 | +101 | +93 | 1.33×10¹⁸ |
| 900 | 10¹⁷ | −0.744 | +869 | +873 | +941 | +907 | +883 | 1.30×10¹⁴ |
| 900 | 3×10¹⁷ | −0.659 | +841 | +829 | +847 | +829 | +823 | 3.84×10¹⁴ |
| 900 | 10¹⁸ | −0.565 | +745 | +732 | +743 | +728 | +723 | 1.28×10¹⁵ |
| 900 | 3×10¹⁸ | −0.480 | +651 | +638 | +648 | +633 | +629 | 3.83×10¹⁵ |
| 900 | 10¹⁹ | −0.387 | +548 | +534 | +544 | +529 | +525 | 1.27×10¹⁶ |
| 900 | 3×10¹⁹ | −0.301 | +453 | +439 | +450 | +435 | +430 | 3.80×10¹⁶ |
| 900 | 10²⁰ | −0.206 | +349 | +336 | +346 | +331 | +327 | 1.24×10¹⁷ |
| 900 | 3×10²⁰ | −0.116 | +254 | +241 | +250 | +235 | +233 | 3.53×10¹⁷ |
| 900 | 10²¹ | −0.007 | +149 | +136 | +142 | +129 | +134 | 9.72×10¹⁷ |

With four different tenths of the k-points left out of the fit, the mean S at 300 K and 10¹⁹ holes per cm³ is +444.3, +445.1, +443.9 and +447.0.

With electrons, which are too heavy for band transport, so that these are formal values, BoltzTraP2's sums give the following, with S in μV/K:

| T (K) | Net doping per cm³ | Fermi level into the band (eV) | S xx | S yy | S zz | Mean S | Mean S in the second model | σ/τ (S/(m s)) |
| --- | --- | --- | --- | --- | --- | --- | --- | --- |
| 300 | 10¹⁷ | −0.204 | −780 | −810 | −763 | −786 | −793 | 4.68×10¹⁴ |
| 300 | 3×10¹⁷ | −0.176 | −685 | −715 | −669 | −691 | −698 | 1.40×10¹⁵ |
| 300 | 10¹⁸ | −0.145 | −581 | −611 | −565 | −588 | −594 | 4.68×10¹⁵ |
| 300 | 3×10¹⁸ | −0.116 | −486 | −516 | −470 | −493 | −499 | 1.40×10¹⁶ |
| 300 | 10¹⁹ | −0.085 | −383 | −412 | −366 | −389 | −395 | 4.64×10¹⁶ |
| 300 | 3×10¹⁹ | −0.055 | −288 | −316 | −271 | −293 | −300 | 1.37×10¹⁷ |
| 300 | 10²⁰ | −0.020 | −184 | −208 | −168 | −185 | −192 | 4.24×10¹⁷ |
| 300 | 3×10²⁰ | +0.020 | −93 | −100 | −84 | −83 | −90 | 1.00×10¹⁸ |
| 300 | 10²¹ | +0.106 | −54 | −7 | −62 | +12 | +13 | 1.45×10¹⁸ |
| 600 | 10¹⁷ | −0.441 | −846 | −839 | −839 | −824 | −831 | 2.73×10¹⁴ |
| 600 | 3×10¹⁷ | −0.384 | −752 | −745 | −744 | −729 | −736 | 8.17×10¹⁴ |
| 600 | 10¹⁸ | −0.322 | −648 | −641 | −640 | −625 | −632 | 2.72×10¹⁵ |
| 600 | 3×10¹⁸ | −0.265 | −553 | −546 | −546 | −531 | −537 | 8.16×10¹⁵ |
| 600 | 10¹⁹ | −0.202 | −449 | −442 | −442 | −427 | −434 | 2.70×10¹⁶ |
| 600 | 3×10¹⁹ | −0.144 | −355 | −347 | −348 | −332 | −338 | 7.99×10¹⁶ |
| 600 | 10²⁰ | −0.078 | −252 | −241 | −246 | −226 | −233 | 2.52×10¹⁷ |
| 600 | 3×10²⁰ | −0.009 | −160 | −142 | −159 | −128 | −136 | 6.42×10¹⁷ |
| 600 | 10²¹ | +0.102 | −59 | −34 | −70 | −23 | −38 | 1.17×10¹⁸ |
| 900 | 10¹⁷ | −0.689 | −825 | −800 | −462 | −839 | −853 | 1.92×10¹⁴ |
| 900 | 3×10¹⁷ | −0.604 | −772 | −758 | −726 | −752 | −762 | 5.71×10¹⁴ |
| 900 | 10¹⁸ | −0.510 | −673 | −661 | −672 | −649 | −659 | 1.90×10¹⁵ |
| 900 | 3×10¹⁸ | −0.425 | −579 | −566 | −582 | −555 | −564 | 5.70×10¹⁵ |
| 900 | 10¹⁹ | −0.331 | −475 | −463 | −479 | −451 | −460 | 1.89×10¹⁶ |
| 900 | 3×10¹⁹ | −0.245 | −380 | −367 | −384 | −356 | −365 | 5.61×10¹⁶ |
| 900 | 10²⁰ | −0.147 | −276 | −262 | −281 | −251 | −261 | 1.79×10¹⁷ |
| 900 | 3×10²⁰ | −0.050 | −180 | −164 | −188 | −154 | −165 | 4.73×10¹⁷ |
| 900 | 10²¹ | +0.094 | −65 | −52 | −86 | −45 | −64 | 1.00×10¹⁸ |

With four different tenths of the k-points left out of the fit, the mean S at 300 K and 10¹⁹ electrons per cm³ is −389.6, −388.4, −387.0 and −387.5.

#### Limits

The error bar on a Seebeck coefficient from the bands alone is its largest change when a tenth of the k-points is left out of the fit. That covers the sampling alone, and not the functional or the model. Two of the holes' bands meet within 0.1 eV of the edge. The series rounds such a crossing, which can move the mass by more than its error bar. Spin–orbit coupling is left out of F2-1, F2-15 and F2-3, though heavy elements make up much of a band edge in the run that relaxed the cell, so that side's mass is uncertain. U − J is 2.3 eV on Cr d, as fixed by matching HSE06's moment in this compound. For F2-1: The moments were started parallel, as in the lowest of the calculated orders that fit this cell, and the cell ended with 6.0 μB. That state is kept at every temperature. That parts the two spins' edges by 44 meV for holes and over 1.2 eV for electrons. For F2-15: The moments were started parallel, which needn't be the lowest order, and the cell ended with 12.0 μB. That state is kept at every temperature. That parts the two spins' edges by 46 meV for holes and over 1.2 eV for electrons. For F2-3: The moments were started parallel, which needn't be the lowest order, and the cell ended with 12.0 μB. That state is kept at every temperature. That parts the two spins' edges by 45 meV for holes and over 1.2 eV for electrons. Once heat disorders the moments both spins would count alike, which can double a band's effective density of states and add up to (k/e) ln 2 to the size of its Seebeck coefficient. Any open shell's filling is the one in which the run settled, and wasn't compared with others. No power factor is given. Moments that heat has disordered would scatter the carriers and change their bands, which this calculation leaves out. The holes are so heavy that they may hop, and the Seebeck coefficient of a band then doesn't apply. The electrons are so heavy that they may hop, and the Seebeck coefficient of a band then doesn't apply. The bands are taken as rigid, and as they are at 0 K. Whether the crystal can be doped so far, or survives these temperatures, isn't decided here.
